# Simulated properties of TaBi6SbF40, polymorph F2

The nominal charges in TaBi6SbF40 are Ta +5, Bi +5, Sb +5 and F -1. A structure search gave the polymorphs and their orderings their names. “The learned potential” is the interatomic potential of that search. Our DFT code, like VASP, is a plane-wave DFT code. These logs supplement a report on the compound, whose other calculations supply the inputs that aren't derived here.

F2-1, one ordering of polymorph F2, as relaxed in r²SCAN+rVV10 with no U, in fractional coordinates:
P1; a 7.591, b 9.812, c 10.032, α 70.8, β 83.9, γ 71.2
Ta 0.743 0.064 0.500
Bi 0.310 0.758 0.748
Bi 0.313 0.087 0.254
Bi 0.863 0.782 0.001
Bi 0.311 0.255 0.745
Bi 0.748 0.561 0.502
Bi 0.307 0.584 0.256
Sb 0.880 0.279 0.001
F 0.695 0.267 0.390
F 0.095 0.847 0.881
F 0.695 0.885 0.611
F 0.302 0.054 0.868
F 0.907 0.064 0.621
F 0.906 0.982 0.378
F 0.115 0.174 0.373
F 0.500 0.752 0.871
F 0.116 0.769 0.626
F 0.523 0.078 0.382
F 0.307 0.964 0.629
F 0.521 0.159 0.617
F 0.905 0.655 0.879
F 0.697 0.962 0.868
F 0.310 0.291 0.132
F 0.713 0.196 0.125
F 0.311 0.883 0.373
F 0.912 0.387 0.113
F 0.092 0.109 0.117
F 0.496 0.998 0.129
F 0.710 0.772 0.382
F 0.092 0.341 0.885
F 0.710 0.369 0.621
F 0.306 0.555 0.869
F 0.916 0.565 0.636
F 0.916 0.473 0.368
F 0.112 0.670 0.377
F 0.495 0.252 0.870
F 0.113 0.269 0.625
F 0.515 0.577 0.386
F 0.310 0.461 0.629
F 0.518 0.661 0.619
F 0.908 0.155 0.889
F 0.711 0.445 0.880
F 0.301 0.790 0.135
F 0.692 0.690 0.132
F 0.308 0.379 0.375
F 0.905 0.889 0.123
F 0.095 0.602 0.120
F 0.498 0.495 0.134
Ta has 6 F at 1.83–2.09 Å; Bi has 6 F at 1.96–2.19 Å; Sb has 6 F at 1.86–2.03 Å.
By those neighbours, no two Ta share an anion; the Bi polyhedra share corners with one another and form isolated groups and chains; no two Sb share an anion. All the bonds between cations and anions together form chains.

F2-6, an ordering of polymorph F2, as relaxed in r²SCAN+rVV10 with no U, in fractional coordinates:
P1; a 7.581, b 9.811, c 10.010, α 71.1, β 84.0, γ 71.1
Ta 0.865 0.283 0.999
Bi 0.307 0.760 0.747
Bi 0.748 0.063 0.499
Bi 0.305 0.086 0.252
Bi 0.862 0.784 0.002
Bi 0.304 0.259 0.747
Bi 0.306 0.585 0.256
Sb 0.732 0.564 0.502
F 0.710 0.272 0.377
F 0.097 0.846 0.883
F 0.711 0.872 0.620
F 0.306 0.055 0.867
F 0.916 0.069 0.633
F 0.915 0.975 0.365
F 0.113 0.172 0.376
F 0.503 0.750 0.867
F 0.113 0.772 0.624
F 0.517 0.077 0.382
F 0.316 0.961 0.625
F 0.518 0.166 0.616
F 0.905 0.655 0.880
F 0.695 0.963 0.869
F 0.306 0.290 0.133
F 0.703 0.199 0.121
F 0.308 0.881 0.371
F 0.916 0.385 0.112
F 0.091 0.110 0.116
F 0.498 0.997 0.130
F 0.703 0.763 0.387
F 0.087 0.344 0.880
F 0.704 0.381 0.617
F 0.304 0.558 0.868
F 0.899 0.566 0.624
F 0.900 0.479 0.380
F 0.115 0.674 0.378
F 0.490 0.256 0.872
F 0.114 0.265 0.624
F 0.520 0.575 0.389
F 0.303 0.464 0.630
F 0.520 0.659 0.616
F 0.915 0.154 0.889
F 0.701 0.448 0.879
F 0.305 0.788 0.133
F 0.691 0.690 0.132
F 0.312 0.380 0.377
F 0.905 0.891 0.123
F 0.092 0.602 0.123
F 0.496 0.495 0.134
Ta has 6 F at 1.83–2.10 Å; Bi has 6 F at 1.96–2.18 Å; Sb has 6 F at 1.86–2.02 Å.
By those neighbours, no two Ta share an anion; the Bi polyhedra share corners with one another and form isolated groups; no two Sb share an anion. All the bonds between cations and anions together form chains.

F2-8, an ordering of polymorph F2, as relaxed in r²SCAN+rVV10 with no U, in fractional coordinates:
P1; a 7.552, b 9.830, c 10.011, α 71.0, β 84.4, γ 71.1
Ta 0.869 0.283 0.003
Bi 0.305 0.761 0.745
Bi 0.742 0.063 0.499
Bi 0.859 0.785 0.999
Bi 0.306 0.259 0.749
Bi 0.750 0.561 0.502
Bi 0.305 0.584 0.255
Sb 0.305 0.088 0.253
F 0.704 0.272 0.376
F 0.092 0.847 0.880
F 0.703 0.873 0.619
F 0.308 0.055 0.868
F 0.914 0.069 0.629
F 0.908 0.974 0.365
F 0.124 0.168 0.371
F 0.498 0.751 0.870
F 0.110 0.773 0.621
F 0.508 0.075 0.375
F 0.309 0.964 0.628
F 0.512 0.166 0.614
F 0.898 0.656 0.878
F 0.694 0.965 0.865
F 0.308 0.281 0.142
F 0.708 0.198 0.125
F 0.307 0.893 0.364
F 0.918 0.388 0.113
F 0.099 0.110 0.128
F 0.483 0.004 0.135
F 0.711 0.770 0.382
F 0.093 0.342 0.886
F 0.709 0.371 0.623
F 0.301 0.559 0.866
F 0.915 0.565 0.639
F 0.914 0.470 0.368
F 0.110 0.672 0.376
F 0.496 0.256 0.872
F 0.108 0.271 0.628
F 0.515 0.578 0.385
F 0.309 0.462 0.629
F 0.517 0.663 0.618
F 0.923 0.151 0.897
F 0.703 0.445 0.881
F 0.299 0.788 0.131
F 0.688 0.693 0.130
F 0.308 0.381 0.376
F 0.900 0.893 0.121
F 0.090 0.603 0.119
F 0.495 0.494 0.133
Ta has 6 F at 1.83–2.14 Å; Bi has 6 F at 1.96–2.21 Å; Sb has 6 F at 1.87–2.01 Å.
By those neighbours, no two Ta share an anion; the Bi polyhedra share corners with one another and form isolated groups and chains; no two Sb share an anion. All the bonds between cations and anions together form chains.

A calculation below may use another cell or other axes, or relax the structure again.

## Charges and bonding of TaBi6SbF40 in polymorph F2

Values are weighted means over 2 orderings of this polymorph, ordering F2-1 (P1) (65%) and ordering F2-6 (P1) (20%), which together stand for 85% of its weight at 300 K. Each one's share includes the orderings that it stands for, which have no DFT of their own.

Bader's analysis divides space at the surfaces across which the electron density has no gradient, so that each nucleus has a basin. The basins were found in the density of all electrons, rebuilt from the projector-augmented waves, with the weights of Yu and Trinkle in critic2. The smooth valence density was then added up in them, since a grid can't resolve the cusps at the nuclei.

### Ordering F2-1 (P1)

The cell has 48 atoms, and these vectors in Å, which fix the axes x, y and z and all fractional coordinates: a₁ = (7.5908, -0.0256, 0.0105); a₂ = (3.1988, 9.2755, 0.0479); a₃ = (1.0591, 3.0786, 9.4891). The density is that of r²SCAN+rVV10 in VASP at 600 eV, on a 3×2×2 mesh of k-points, and is tabulated on a grid of 120×144×144 points.

```
       N       E                     dE             d eps       ncg     rms          rms(c)
DAV:   1    -0.641652132119E+03   -0.64165E+03   -0.71628E+00  6392   0.258E+01    0.333E+01
DAV:   2    -0.641591798633E+03    0.60333E-01   -0.92901E-01  7984   0.845E+00    0.282E+01
DAV:   3    -0.641758559967E+03   -0.16676E+00   -0.86115E-01  7832   0.113E+01    0.377E+01
DAV:   4    -0.641587318667E+03    0.17124E+00   -0.51821E-01  8024   0.101E+01    0.413E+00
DAV:   5    -0.641593830116E+03   -0.65114E-02   -0.67229E-02  7184   0.113E+00    0.253E+00
DAV:   6    -0.641594070821E+03   -0.24071E-03   -0.42029E-03  7896   0.724E-01    0.844E-01
DAV:   7    -0.641594236769E+03   -0.16595E-03   -0.78449E-04  7656   0.150E-01    0.206E-01
DAV:   8    -0.641594160652E+03    0.76118E-04   -0.57542E-05  4104   0.137E-01    0.181E-01
DAV:   9    -0.641594140332E+03    0.20320E-04   -0.11179E-04  5056   0.683E-02    0.115E-01
DAV:  10    -0.641594130490E+03    0.98420E-05   -0.17159E-05  2840   0.419E-02
   1 F= -.64159413E+03 E0= -.64159413E+03  d E =-.453032E-12
```

This is critic2's table, with the atoms in order of atomic number. Volumes are in bohr³, each of 0.14818 Å³. The last column has the valence electrons in each basin, and the columns cp, ncp and mult, which label the sites, aren't used. Nor are Pop and Lap, the sums of the whole density and its Laplacian, which the cusps spoil.

```
* Integrated atomic properties
# Integrable properties 1 to 4
# Id   cp   ncp   Name  Z   mult     Volume            Pop             Lap          electrons
  1    1    1      F    9   --   9.78218088E+01  9.60529182E+00  9.35928811E-01  7.62890977E+00
  2    2    2      F    9   --   9.09813868E+01  9.69206568E+00  1.30357185E-01  7.66920750E+00
  3    3    3      F    9   --   9.76602837E+01  9.60932296E+00 -7.46115755E-01  7.63125558E+00
  4    4    4      F    9   --   9.89451401E+01  9.63051594E+00 -4.62396154E+00  7.57132853E+00
  5    5    5      F    9   --   9.93825091E+01  9.57549067E+00 -9.10116033E-01  7.59158559E+00
  6    6    6      F    9   --   9.94742371E+01  9.54432271E+00  9.20082411E-01  7.59042681E+00
  7    7    7      F    9   --   9.97242849E+01  9.60590460E+00 -8.66368569E-01  7.56870041E+00
  8    8    8      F    9   --   1.01707325E+02  9.54313170E+00  1.47327109E+00  7.57520569E+00
  9    9    9      F    9   --   1.00438936E+02  9.59884049E+00 -8.70781177E-01  7.57454202E+00
  10   10   10     F    9   --   8.94625174E+01  9.83883586E+00 -2.81945095E-01  7.70970746E+00
  11   11   11     F    9   --   9.69098367E+01  9.54497492E+00  4.83173116E+00  7.58456531E+00
  12   12   12     F    9   --   8.75935165E+01  9.70850748E+00  3.18261115E-02  7.70589412E+00
  13   13   13     F    9   --   1.00071056E+02  9.49507165E+00 -3.37989037E-01  7.55752374E+00
  14   14   14     F    9   --   9.92350689E+01  9.56398106E+00  1.42542464E+00  7.58925180E+00
  15   15   15     F    9   --   9.97014436E+01  9.73509585E+00 -1.68410926E+00  7.56840340E+00
  16   16   16     F    9   --   1.01104822E+02  9.67529082E+00 -5.38021657E-01  7.66719320E+00
  17   17   17     F    9   --   9.82082604E+01  9.57700235E+00 -3.74845315E+00  7.57910065E+00
  18   18   18     F    9   --   1.00445508E+02  9.61778674E+00 -1.37733084E+00  7.65455270E+00
  19   19   19     F    9   --   8.95526955E+01  9.73129312E+00 -2.71650438E-01  7.70275336E+00
  20   20   20     F    9   --   1.01199444E+02  9.50606906E+00 -4.29797188E-01  7.57112365E+00
  21   21   21     F    9   --   9.77074173E+01  9.65641240E+00  2.65592176E-01  7.56715766E+00
  22   22   22     F    9   --   8.88616341E+01  9.68460887E+00  5.41879612E-02  7.70398842E+00
  23   23   23     F    9   --   9.84741217E+01  9.53614020E+00 -2.53210354E-01  7.56566673E+00
  24   24   24     F    9   --   1.01235465E+02  9.64840967E+00  5.95576687E+00  7.57268012E+00
  25   25   25     F    9   --   1.00503417E+02  9.54200560E+00  4.26903197E-01  7.57849656E+00
  26   26   26     F    9   --   1.00170497E+02  9.81512551E+00  1.01836769E+00  7.57728683E+00
  27   27   27     F    9   --   1.00189321E+02  9.51731367E+00  3.35451385E-01  7.57504314E+00
  28   28   28     F    9   --   1.00703050E+02  9.51191730E+00 -1.15897819E+00  7.56207459E+00
  29   29   29     F    9   --   9.98622755E+01  9.55968518E+00  9.03280852E-01  7.57214881E+00
  30   30   30     F    9   --   8.97975563E+01  9.66219986E+00 -8.88672277E-01  7.68479324E+00
  31   31   31     F    9   --   9.67205306E+01  9.52889982E+00 -5.22316938E+00  7.57913677E+00
  32   32   32     F    9   --   9.04867656E+01  9.67910959E+00 -3.05262818E-01  7.68225882E+00
  33   33   33     F    9   --   1.00760940E+02  9.69499608E+00  2.20304702E+00  7.65539439E+00
  34   34   34     F    9   --   1.00494157E+02  9.64514251E+00 -9.76842842E-02  7.66270196E+00
  35   35   35     F    9   --   1.00346053E+02  9.55090874E+00  3.50865580E+00  7.57626192E+00
  36   36   36     F    9   --   9.93534556E+01  9.59711025E+00 -9.94637889E-03  7.58774938E+00
  37   37   37     F    9   --   9.53033848E+01  9.58644915E+00  2.08988998E+00  7.58441785E+00
  38   38   38     F    9   --   1.00170720E+02  9.55641689E+00  2.78257800E-01  7.56014426E+00
  39   39   39     F    9   --   8.99283555E+01  9.64832315E+00 -7.97864351E-01  7.66731771E+00
  40   40   40     F    9   --   1.00677078E+02  9.52419906E+00 -1.79535138E+00  7.56143986E+00
  41   41   41     Sb   51  --   5.78575759E+01  4.62906471E+01 -1.13812142E-01  1.16645185E+01
  42   42   42     Ta   73  --   6.13473431E+01  7.35543561E+01  4.45339440E-01  9.80507253E+00
  43   43   43     Bi   83  --   8.05220644E+01  8.50613836E+01  2.57406552E-01  1.40241020E+01
  44   44   44     Bi   83  --   8.09988811E+01  7.31163013E+01 -3.87672401E-01  1.40261036E+01
  45   45   45     Bi   83  --   8.19920173E+01  7.56377841E+01 -2.41507918E-01  1.40356886E+01
  46   46   46     Bi   83  --   8.09533739E+01  7.88295869E+01 -1.79824623E-01  1.40270020E+01
  47   47   47     Bi   83  --   8.08602136E+01  7.99267783E+01  3.02897346E-01  1.40233799E+01
  48   48   48     Bi   83  --   8.04214300E+01  8.93852097E+01  3.45930766E-01  1.40267442E+01
------------------------------------------------------------------------------------------------
  Sum                            4.50631918E+03  9.86346216E+02 -1.39203427E-10  4.10000002E+02
```

critic2 took 9.6 s, reading the grids included, with 16 threads (AMD EPYC).

The basins hold 410.000 of the cell's 410 valence electrons, and fill 667.77 of its 667.77 Å³. An atom's charge is the valence count that the calculation gives it, less the electrons N in its basin. Its radius is that of a sphere of the basin's volume.

| Site | Atoms | Fractional position | Valence | N | Charge (e) | Volume (Å³) | Radius (Å) |
| --- | --- | --- | --- | --- | --- | --- | --- |
| Ta | 1 | 0.743 0.064 0.500 | 13 | 9.805 | +3.195 | 9.09 | 1.29 |
| Bi1 | 1 | 0.310 0.758 0.748 | 17 | 14.024 | +2.976 | 11.93 | 1.42 |
| Bi2 | 1 | 0.313 0.087 0.254 | 17 | 14.026 | +2.974 | 12.00 | 1.42 |
| Bi3 | 1 | 0.863 0.782 0.001 | 17 | 14.036 | +2.964 | 12.15 | 1.43 |
| Bi4 | 1 | 0.311 0.255 0.745 | 17 | 14.027 | +2.973 | 12.00 | 1.42 |
| Bi5 | 1 | 0.748 0.561 0.502 | 17 | 14.023 | +2.977 | 11.98 | 1.42 |
| Bi6 | 1 | 0.307 0.584 0.256 | 17 | 14.027 | +2.973 | 11.92 | 1.42 |
| Sb | 1 | 0.880 0.279 0.001 | 15 | 11.665 | +3.335 | 8.57 | 1.27 |
| F1 | 1 | 0.695 0.267 0.390 | 7 | 7.629 | -0.629 | 14.50 | 1.51 |
| F2 | 1 | 0.095 0.847 0.881 | 7 | 7.669 | -0.669 | 13.48 | 1.48 |
| F3 | 1 | 0.695 0.885 0.611 | 7 | 7.631 | -0.631 | 14.47 | 1.51 |
| F4 | 1 | 0.302 0.054 0.868 | 7 | 7.571 | -0.571 | 14.66 | 1.52 |
| F5 | 1 | 0.907 0.064 0.621 | 7 | 7.592 | -0.592 | 14.73 | 1.52 |
| F6 | 1 | 0.906 0.982 0.378 | 7 | 7.590 | -0.590 | 14.74 | 1.52 |
| F7 | 1 | 0.115 0.174 0.373 | 7 | 7.569 | -0.569 | 14.78 | 1.52 |
| F8 | 1 | 0.500 0.752 0.871 | 7 | 7.575 | -0.575 | 15.07 | 1.53 |
| F9 | 1 | 0.116 0.769 0.626 | 7 | 7.574 | -0.574 | 14.88 | 1.53 |
| F10 | 1 | 0.523 0.078 0.382 | 7 | 7.710 | -0.710 | 13.26 | 1.47 |
| F11 | 1 | 0.307 0.964 0.629 | 7 | 7.585 | -0.585 | 14.36 | 1.51 |
| F12 | 1 | 0.521 0.159 0.617 | 7 | 7.706 | -0.706 | 12.98 | 1.46 |
| F13 | 1 | 0.905 0.655 0.879 | 7 | 7.558 | -0.558 | 14.83 | 1.52 |
| F14 | 1 | 0.697 0.962 0.868 | 7 | 7.589 | -0.589 | 14.71 | 1.52 |
| F15 | 1 | 0.310 0.291 0.132 | 7 | 7.568 | -0.568 | 14.77 | 1.52 |
| F16 | 1 | 0.713 0.196 0.125 | 7 | 7.667 | -0.667 | 14.98 | 1.53 |
| F17 | 1 | 0.310 0.883 0.373 | 7 | 7.579 | -0.579 | 14.55 | 1.51 |
| F18 | 1 | 0.912 0.387 0.113 | 7 | 7.655 | -0.655 | 14.88 | 1.53 |
| F19 | 1 | 0.092 0.109 0.117 | 7 | 7.703 | -0.703 | 13.27 | 1.47 |
| F20 | 1 | 0.496 0.998 0.129 | 7 | 7.571 | -0.571 | 15.00 | 1.53 |
| F21 | 1 | 0.710 0.772 0.382 | 7 | 7.567 | -0.567 | 14.48 | 1.51 |
| F22 | 1 | 0.092 0.341 0.885 | 7 | 7.704 | -0.704 | 13.17 | 1.46 |
| F23 | 1 | 0.710 0.369 0.621 | 7 | 7.566 | -0.566 | 14.59 | 1.52 |
| F24 | 1 | 0.306 0.555 0.869 | 7 | 7.573 | -0.573 | 15.00 | 1.53 |
| F25 | 1 | 0.916 0.565 0.636 | 7 | 7.579 | -0.579 | 14.89 | 1.53 |
| F26 | 1 | 0.916 0.473 0.368 | 7 | 7.577 | -0.577 | 14.84 | 1.52 |
| F27 | 1 | 0.112 0.670 0.377 | 7 | 7.575 | -0.575 | 14.85 | 1.52 |
| F28 | 1 | 0.495 0.252 0.870 | 7 | 7.562 | -0.562 | 14.92 | 1.53 |
| F29 | 1 | 0.113 0.269 0.625 | 7 | 7.572 | -0.572 | 14.80 | 1.52 |
| F30 | 1 | 0.515 0.577 0.386 | 7 | 7.685 | -0.685 | 13.31 | 1.47 |
| F31 | 1 | 0.310 0.461 0.629 | 7 | 7.579 | -0.579 | 14.33 | 1.51 |
| F32 | 1 | 0.518 0.661 0.619 | 7 | 7.682 | -0.682 | 13.41 | 1.47 |
| F33 | 1 | 0.908 0.155 0.889 | 7 | 7.655 | -0.655 | 14.93 | 1.53 |
| F34 | 1 | 0.711 0.445 0.879 | 7 | 7.663 | -0.663 | 14.89 | 1.53 |
| F35 | 1 | 0.301 0.790 0.135 | 7 | 7.576 | -0.576 | 14.87 | 1.53 |
| F36 | 1 | 0.692 0.690 0.132 | 7 | 7.588 | -0.588 | 14.72 | 1.52 |
| F37 | 1 | 0.308 0.379 0.375 | 7 | 7.584 | -0.584 | 14.12 | 1.50 |
| F38 | 1 | 0.905 0.889 0.123 | 7 | 7.560 | -0.560 | 14.84 | 1.52 |
| F39 | 1 | 0.095 0.602 0.120 | 7 | 7.667 | -0.667 | 13.33 | 1.47 |
| F40 | 1 | 0.498 0.495 0.134 | 7 | 7.561 | -0.561 | 14.92 | 1.53 |

For an error bar the charges were found again in r²SCAN with lighter settings: 500 eV, a 2×2×2 mesh, a grid of 90×120×120 points and no rVV10.

```
* Integrated atomic properties
# Integrable properties 1 to 4
# Id   cp   ncp   Name  Z   mult     Volume            Pop             Lap          electrons
  1    1    1      F    9   --   9.79779136E+01  9.57013456E+00 -6.70336030E-01  7.62878853E+00
  2    2    2      F    9   --   9.08217355E+01  9.56175883E+00  1.50564000E-01  7.66847759E+00
  3    3    3      F    9   --   9.78583040E+01  9.53000529E+00  1.71035214E+00  7.63113718E+00
  4    4    4      F    9   --   9.90700214E+01  9.53922881E+00 -4.35305142E+00  7.57182705E+00
  5    5    5      F    9   --   9.92215437E+01  9.46945870E+00  2.97023925E-01  7.58920454E+00
  6    6    6      F    9   --   9.93587546E+01  9.48877257E+00  3.37855173E-01  7.58859059E+00
  7    7    7      F    9   --   9.96700379E+01  9.55928677E+00 -1.61983536E-01  7.56756227E+00
  8    8    8      F    9   --   1.01533191E+02  9.56509606E+00 -3.59835693E+00  7.57340762E+00
  9    9    9      F    9   --   1.00255635E+02  9.50226221E+00  5.91063206E-01  7.57271507E+00
  10   10   10     F    9   --   8.91199525E+01  9.75871208E+00 -3.87611732E-01  7.70836169E+00
  11   11   11     F    9   --   9.70043651E+01  9.45322938E+00  4.73922889E+00  7.58492104E+00
  12   12   12     F    9   --   8.74777659E+01  1.01398799E+01 -7.94587121E-02  7.70582403E+00
  13   13   13     F    9   --   1.00210289E+02  9.43701104E+00 -1.99448422E+00  7.55811695E+00
  14   14   14     F    9   --   9.90798925E+01  9.53625252E+00 -4.23908765E-01  7.58809466E+00
  15   15   15     F    9   --   9.98367511E+01  9.76249061E+00 -1.55164288E+00  7.56879448E+00
  16   16   16     F    9   --   1.00830718E+02  9.68214596E+00 -5.43505214E-01  7.66539141E+00
  17   17   17     F    9   --   9.83943311E+01  9.73160487E+00 -1.93058398E-01  7.57955499E+00
  18   18   18     F    9   --   1.00628773E+02  9.58746244E+00 -1.24014498E+00  7.65518053E+00
  19   19   19     F    9   --   8.93864850E+01  9.75585986E+00  1.96352800E-01  7.70198242E+00
  20   20   20     F    9   --   1.01219893E+02  9.45630620E+00 -2.18485383E-01  7.57038090E+00
  21   21   21     F    9   --   9.79067136E+01  9.55585813E+00 -8.33101954E-01  7.56773139E+00
  22   22   22     F    9   --   8.86067647E+01  9.76983068E+00 -8.00902890E-01  7.70283601E+00
  23   23   23     F    9   --   9.85656158E+01  9.52071730E+00  8.62985108E-01  7.56585440E+00
  24   24   24     F    9   --   1.01442847E+02  9.46278858E+00  4.58530191E+00  7.57322565E+00
  25   25   25     F    9   --   1.00349991E+02  9.51954267E+00 -1.21104541E-01  7.57716969E+00
  26   26   26     F    9   --   1.00028151E+02  9.55380889E+00  5.87247105E-01  7.57625837E+00
  27   27   27     F    9   --   1.00012320E+02  9.52146466E+00 -9.11320619E-01  7.57357655E+00
  28   28   28     F    9   --   1.00532197E+02  9.43511849E+00  3.07754469E-01  7.56042411E+00
  29   29   29     F    9   --   9.97359507E+01  9.65530020E+00  2.52503319E-01  7.57037871E+00
  30   30   30     F    9   --   8.94791857E+01  9.57648724E+00 -8.40300131E-01  7.68327918E+00
  31   31   31     F    9   --   9.68648126E+01  9.52771193E+00 -4.80823466E+00  7.57969726E+00
  32   32   32     F    9   --   9.03023516E+01  9.58544875E+00 -7.83668178E-02  7.68170132E+00
  33   33   33     F    9   --   1.00864396E+02  9.56875588E+00  1.49001395E+00  7.65576757E+00
  34   34   34     F    9   --   1.00414506E+02  9.60759870E+00 -4.97475587E-01  7.66197047E+00
  35   35   35     F    9   --   1.00454208E+02  9.77411645E+00  2.80735254E+00  7.57663900E+00
  36   36   36     F    9   --   9.90293047E+01  9.67097010E+00 -9.63867514E-01  7.58586885E+00
  37   37   37     F    9   --   9.54366673E+01  9.55304242E+00  2.10241991E-01  7.58470483E+00
  38   38   38     F    9   --   1.00344565E+02  9.47209523E+00 -7.91807968E+00  7.56058073E+00
  39   39   39     F    9   --   8.97824785E+01  9.55995670E+00 -4.43994349E-01  7.66677928E+00
  40   40   40     F    9   --   1.00611003E+02  9.54694205E+00 -1.14893200E-01  7.56043080E+00
  41   41   41     Sb   51  --   5.80331684E+01  4.63048896E+01 -2.24147345E-01  1.16674103E+01
  42   42   42     Ta   73  --   6.16014908E+01  6.88202366E+01  5.25008439E-01  9.81031501E+00
  43   43   43     Bi   83  --   8.07419382E+01  9.15987194E+01  1.82237220E+00  1.40272119E+01
  44   44   44     Bi   83  --   8.12189190E+01  7.33192201E+01 -3.25698139E-01  1.40289336E+01
  45   45   45     Bi   83  --   8.21365663E+01  8.09196604E+01  1.31410674E+01  1.40375591E+01
  46   46   46     Bi   83  --   8.11596534E+01  7.43902370E+01 -6.50892119E-01  1.40298979E+01
  47   47   47     Bi   83  --   8.10562574E+01  7.29154883E+01  4.84241055E-02  1.40257167E+01
  48   48   48     Bi   83  --   8.06508036E+01  7.42435799E+01  2.85695084E-01  1.40297588E+01
------------------------------------------------------------------------------------------------
  Sum                            4.50631918E+03  9.66036545E+02 -1.10108478E-10  4.09999991E+02
```

critic2 took 4.5 s, reading the grids included, with 16 threads (AMD EPYC).

Then they were found with those settings in the hybrid HSE06.

```
       N       E                     dE             d eps       ncg     rms          rms(c)
DAV:   1    -0.276623453210E+03   -0.27662E+03   -0.47234E+00  6028   0.121E+01    0.575E+01
DAV:   2    -0.276728697354E+03   -0.10524E+00   -0.86730E-01  6904   0.689E+00    0.779E+01
DAV:   3    -0.276733436013E+03   -0.47387E-02   -0.11826E-01  5536   0.196E+00    0.761E+01
DAV:   4    -0.276733781303E+03   -0.34529E-03   -0.32663E-02  5296   0.132E+00    0.688E+01
DAV:   5    -0.276733644272E+03    0.13703E-03   -0.91212E-03  4172   0.723E-01    0.573E+01
DAV:   6    -0.276733559234E+03    0.85038E-04   -0.25199E-03  2340   0.533E-01    0.458E+01
DAV:   7    -0.276733604350E+03   -0.45116E-04   -0.13266E-03  2108   0.480E-01    0.357E+01
DAV:   8    -0.276733696987E+03   -0.92637E-04   -0.97740E-04  1940   0.470E-01    0.277E+01
DAV:   9    -0.276733817075E+03   -0.12009E-03   -0.89939E-04  1932   0.462E-01    0.216E+01
DAV:  10    -0.276733928020E+03   -0.11094E-03   -0.74611E-04  1876   0.468E-01    0.167E+01
DAV:  11    -0.276734030224E+03   -0.10220E-03   -0.68979E-04  1812   0.444E-01    0.128E+01
DAV:  12    -0.276734124094E+03   -0.93870E-04   -0.69757E-04  1804   0.452E-01    0.100E+01
DAV:  13    -0.276734204775E+03   -0.80681E-04   -0.61446E-04  1788   0.410E-01    0.782E+00
DAV:  14    -0.276734278392E+03   -0.73617E-04   -0.59652E-04  1788   0.423E-01
   1 F= -.27673428E+03 E0= -.27673428E+03  d E =-.105939E-59
```

```
* Integrated atomic properties
# Integrable properties 1 to 4
# Id   cp   ncp   Name  Z   mult     Volume            Pop             Lap          electrons
  1    1    1      F    9   --   9.82819401E+01  9.58378617E+00 -6.37728794E-01  7.64251300E+00
  2    2    2      F    9   --   9.10116012E+01  9.57255089E+00  7.39118072E-02  7.67905816E+00
  3    3    3      F    9   --   9.81594310E+01  9.54363380E+00  1.82339470E+00  7.64487060E+00
  4    4    4      F    9   --   9.92397143E+01  9.54687023E+00 -4.32278960E+00  7.57931300E+00
  5    5    5      F    9   --   9.95192117E+01  9.48389318E+00  3.25079389E-01  7.60366247E+00
  6    6    6      F    9   --   9.96525478E+01  9.50328710E+00  3.25519370E-01  7.60311762E+00
  7    7    7      F    9   --   9.97588830E+01  9.56679665E+00 -2.97307664E-01  7.57494472E+00
  8    8    8      F    9   --   1.01722457E+02  9.57320178E+00 -3.65645560E+00  7.58134387E+00
  9    9    9      F    9   --   1.00351407E+02  9.51047450E+00  2.89168671E-02  7.58071871E+00
  10   10   10     F    9   --   8.91560616E+01  9.76734406E+00 -4.43243285E-01  7.71700568E+00
  11   11   11     F    9   --   9.71845034E+01  9.46153267E+00  4.80019576E+00  7.59311667E+00
  12   12   12     F    9   --   8.75204820E+01  1.01486553E+01 -9.71480466E-02  7.71477038E+00
  13   13   13     F    9   --   1.00321307E+02  9.44304266E+00 -2.61877660E+00  7.56400753E+00
  14   14   14     F    9   --   9.92246153E+01  9.54490766E+00 -4.25032742E-01  7.59658454E+00
  15   15   15     F    9   --   9.99920124E+01  9.76973587E+00 -1.37764534E+00  7.57592890E+00
  16   16   16     F    9   --   1.00881266E+02  9.68663817E+00 -5.72243742E-01  7.66956080E+00
  17   17   17     F    9   --   9.85915859E+01  9.73925668E+00  3.32158442E-01  7.58721255E+00
  18   18   18     F    9   --   1.00692366E+02  9.59152052E+00 -1.33441984E+00  7.65886360E+00
  19   19   19     F    9   --   8.95147635E+01  9.76330524E+00  2.02605524E-01  7.70923814E+00
  20   20   20     F    9   --   1.01403637E+02  9.46411268E+00 -1.99578891E-01  7.57803311E+00
  21   21   21     F    9   --   9.80529511E+01  9.56278626E+00 -8.26155558E-01  7.57465846E+00
  22   22   22     F    9   --   8.87510685E+01  9.77722391E+00 -7.71859107E-01  7.71004049E+00
  23   23   23     F    9   --   9.87077112E+01  9.52752470E+00  8.29623619E-01  7.57262164E+00
  24   24   24     F    9   --   1.01617866E+02  9.47068695E+00  4.67405845E+00  7.58092803E+00
  25   25   25     F    9   --   1.00510353E+02  9.52800427E+00 -1.47903451E-01  7.58547794E+00
  26   26   26     F    9   --   1.00205146E+02  9.56233456E+00  5.93124561E-01  7.58465823E+00
  27   27   27     F    9   --   1.00178694E+02  9.52976164E+00 -8.18320588E-01  7.58171195E+00
  28   28   28     F    9   --   1.00688888E+02  9.44280595E+00  3.00020282E-01  7.56790047E+00
  29   29   29     F    9   --   9.98901010E+01  9.66291349E+00  2.61483007E-01  7.57792713E+00
  30   30   30     F    9   --   8.95735186E+01  9.58506239E+00 -8.25546962E-01  7.69174881E+00
  31   31   31     F    9   --   9.70666796E+01  9.53566209E+00 -4.88446653E+00  7.58756310E+00
  32   32   32     F    9   --   9.04074341E+01  9.59384082E+00 -1.13287374E-01  7.69000091E+00
  33   33   33     F    9   --   1.00933076E+02  9.57274965E+00  1.47470866E+00  7.65940882E+00
  34   34   34     F    9   --   1.00521484E+02  9.61219877E+00 -4.83453213E-01  7.66622403E+00
  35   35   35     F    9   --   1.00632226E+02  9.78226815E+00  2.88088038E+00  7.58469900E+00
  36   36   36     F    9   --   9.92214583E+01  9.67948954E+00 -9.68232639E-01  7.59428563E+00
  37   37   37     F    9   --   9.56273377E+01  9.56169510E+00  3.23756501E-01  7.59322900E+00
  38   38   38     F    9   --   1.00466889E+02  9.47821330E+00 -7.95567359E+00  7.56658763E+00
  39   39   39     F    9   --   8.99857704E+01  9.57089141E+00 -4.86492688E-01  7.67748691E+00
  40   40   40     F    9   --   1.00783846E+02  9.55493125E+00 -2.78834735E-01  7.56821259E+00
  41   41   41     Sb   51  --   5.76084028E+01  4.62856501E+01 -1.04631016E-01  1.16486783E+01
  42   42   42     Ta   73  --   6.09959926E+01  6.87578939E+01  4.89821402E-01  9.74845959E+00
  43   43   43     Bi   83  --   7.98801876E+01  9.15576767E+01  1.66702445E+00  1.39868177E+01
  44   44   44     Bi   83  --   8.03421714E+01  7.32777163E+01 -3.47969000E-01  1.39879458E+01
  45   45   45     Bi   83  --   8.12152009E+01  8.08774400E+01  1.37740373E+01  1.39958343E+01
  46   46   46     Bi   83  --   8.02911522E+01  7.43486374E+01 -5.50273763E-01  1.39888136E+01
  47   47   47     Bi   83  --   8.01945625E+01  7.28743000E+01  7.72464628E-02  1.39850606E+01
  48   48   48     Bi   83  --   7.97892178E+01  7.42024501E+01  2.87903451E-01  1.39891463E+01
------------------------------------------------------------------------------------------------
  Sum                            4.50631918E+03  9.66037354E+02 -6.23577301E-11  4.09999991E+02
```

The error bar is the root of the sum of the squares of the two changes in each element's mean. It covers the settings and the choice between these two functionals, and not the choice of how to divide space.

| Element | First run (e) | Lighter settings (e) | HSE06 (e) | ± |
| --- | --- | --- | --- | --- |
| Ta | +3.195 | +3.190 | +3.252 | 0.062 |
| Bi | +2.973 | +2.970 | +3.011 | 0.041 |
| Sb | +3.335 | +3.333 | +3.351 | 0.019 |
| F | -0.609 | -0.609 | -0.617 | 0.008 |

Hirshfeld's rule divides space otherwise. It shares the density at each point among the atoms in proportion to their free, neutral densities, and usually gives smaller charges. Here it was applied to the smooth valence density of the first run.

```
* Integrated atomic properties
# Integrable properties 1 to 4
# Id   cp   ncp   Name  Z   mult     Volume            Pop             Lap          electrons
  1    1    1      F    9   --   7.38569082E+01  9.17178845E+00 -1.70847684E+00  7.18891240E+00
  2    2    2      F    9   --   6.57801463E+01  9.18615680E+00 -2.13104113E+00  7.15912884E+00
  3    3    3      F    9   --   7.36286687E+01  9.17542760E+00 -1.71043437E+00  7.19091334E+00
  4    4    4      F    9   --   7.73885071E+01  9.24338197E+00 -1.55105077E+00  7.17974014E+00
  5    5    5      F    9   --   7.55360683E+01  9.13864241E+00 -1.69153459E+00  7.14725177E+00
  6    6    6      F    9   --   7.56728278E+01  9.10931315E+00 -1.68657836E+00  7.14794937E+00
  7    7    7      F    9   --   7.68041855E+01  9.21109335E+00 -1.57879019E+00  7.16938739E+00
  8    8    8      F    9   --   7.77440719E+01  9.14845323E+00 -1.57206396E+00  7.17602278E+00
  9    9    9      F    9   --   7.72803847E+01  9.20278868E+00 -1.57769310E+00  7.17404356E+00
  10   10   10     F    9   --   6.18621568E+01  9.29384578E+00 -2.30772794E+00  7.15975820E+00
  11   11   11     F    9   --   7.38450192E+01  9.14609377E+00 -1.61212415E+00  7.18130284E+00
  12   12   12     F    9   --   6.13169436E+01  9.16869970E+00 -2.28528966E+00  7.16118557E+00
  13   13   13     F    9   --   7.79280922E+01  9.10614937E+00 -1.53761046E+00  7.16396866E+00
  14   14   14     F    9   --   7.48545558E+01  9.15831834E+00 -1.62739901E+00  7.17907184E+00
  15   15   15     F    9   --   7.78033762E+01  9.34719236E+00 -1.55667675E+00  7.17598855E+00
  16   16   16     F    9   --   7.52445405E+01  9.19524220E+00 -1.79306958E+00  7.18221668E+00
  17   17   17     F    9   --   7.51723914E+01  9.18215591E+00 -1.59221640E+00  7.17983733E+00
  18   18   18     F    9   --   7.68591764E+01  9.14918961E+00 -1.73486283E+00  7.18099411E+00
  19   19   19     F    9   --   6.44203287E+01  9.17959377E+00 -2.25961349E+00  7.14660609E+00
  20   20   20     F    9   --   7.77151707E+01  9.11419566E+00 -1.56442375E+00  7.17472533E+00
  21   21   21     F    9   --   7.51849314E+01  9.26237870E+00 -1.60237822E+00  7.16858803E+00
  22   22   22     F    9   --   6.40229152E+01  9.13165290E+00 -2.25737019E+00  7.14653792E+00
  23   23   23     F    9   --   7.56875799E+01  9.14157399E+00 -1.59224634E+00  7.16654857E+00
  24   24   24     F    9   --   7.88967411E+01  9.26171641E+00 -1.54656930E+00  7.18152571E+00
  25   25   25     F    9   --   7.74609393E+01  9.14625480E+00 -1.54931687E+00  7.17821893E+00
  26   26   26     F    9   --   7.73370391E+01  9.41955678E+00 -1.57353898E+00  7.17717233E+00
  27   27   27     F    9   --   7.74668350E+01  9.12440699E+00 -1.56478736E+00  7.17772181E+00
  28   28   28     F    9   --   7.82386658E+01  9.12503661E+00 -1.52714267E+00  7.17059635E+00
  29   29   29     F    9   --   7.71083690E+01  9.16537437E+00 -1.56759135E+00  7.17337198E+00
  30   30   30     F    9   --   6.33982509E+01  9.14721013E+00 -2.18768713E+00  7.16527182E+00
  31   31   31     F    9   --   7.42718472E+01  9.13419868E+00 -1.58959676E+00  7.18000274E+00
  32   32   32     F    9   --   6.38874691E+01  9.16513553E+00 -2.19755066E+00  7.16368584E+00
  33   33   33     F    9   --   7.71822647E+01  9.22673633E+00 -1.73641737E+00  7.18217619E+00
  34   34   34     F    9   --   7.57265040E+01  9.17107180E+00 -1.76800672E+00  7.18368739E+00
  35   35   35     F    9   --   7.82419263E+01  9.16403073E+00 -1.54079388E+00  7.18496665E+00
  36   36   36     F    9   --   7.53195192E+01  9.19389335E+00 -1.60358258E+00  7.17998648E+00
  37   37   37     F    9   --   7.29127894E+01  9.18776682E+00 -1.61561382E+00  7.18135359E+00
  38   38   38     F    9   --   7.82344479E+01  9.16749038E+00 -1.54140642E+00  7.16661292E+00
  39   39   39     F    9   --   6.52847011E+01  9.14354198E+00 -2.12454748E+00  7.15836048E+00
  40   40   40     F    9   --   7.83317113E+01  9.13876275E+00 -1.53231928E+00  7.17142389E+00
  41   41   41     Sb   51  --   1.77666506E+02  4.87773628E+01  9.35279290E+00  1.41763689E+01
  42   42   42     Ta   73  --   1.92769800E+02  7.59120772E+01  9.46806060E+00  1.21957322E+01
  43   43   43     Bi   83  --   1.97302182E+02  8.71452326E+01  8.44154901E+00  1.61304009E+01
  44   44   44     Bi   83  --   1.97305368E+02  7.51858702E+01  8.40191409E+00  1.61178931E+01
  45   45   45     Bi   83  --   1.99199042E+02  7.77038833E+01  8.33407632E+00  1.61239985E+01
  46   46   46     Bi   83  --   1.95490313E+02  8.09016323E+01  8.40030118E+00  1.61212223E+01
  47   47   47     Bi   83  --   1.96344343E+02  8.20047760E+01  8.45605709E+00  1.61237838E+01
  48   48   48     Bi   83  --   1.95332655E+02  9.14698695E+01  8.44238951E+00  1.61337875E+01
------------------------------------------------------------------------------------------------
  Sum                            4.50631918E+03  9.86346216E+02 -6.07869310E-11  4.10000002E+02
```

critic2 took 12.9 s, reading the grids included, with 16 threads (AMD EPYC).

| Element | Valence | Mean N | Hirshfeld charge (e) | Bader charge (e) |
| --- | --- | --- | --- | --- |
| Ta | 13 | 12.196 | +0.804 | +3.195 |
| Bi | 17 | 16.125 | +0.875 | +2.973 |
| Sb | 15 | 14.176 | +0.824 | +3.335 |
| F | 7 | 7.172 | -0.172 | -0.609 |

The nominal charges are oxidation states that were assumed with the composition, and not calculated, so they need not be this structure's. Against them the mean Bader charges are Ta +3.19 for +5 (64%), Bi +2.97 for +5 (59%), Sb +3.34 for +5 (67%) and F -0.61 for -1 (61%).

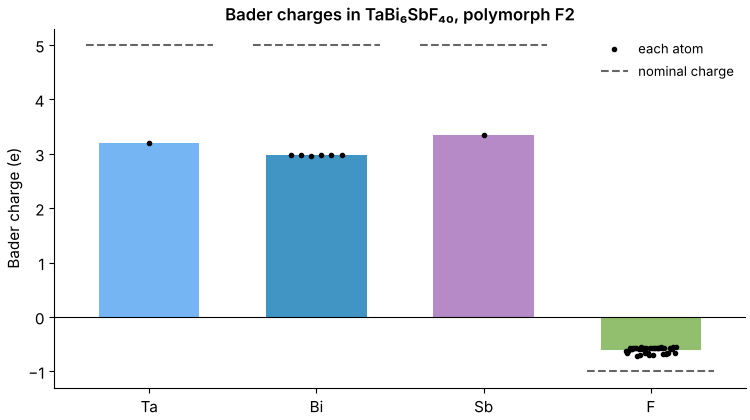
Ordering F2-1 (P1). The Bader charge of each atom (dots) and each element's mean (bars), with the assumed nominal charges (dashed).

Neighbours are pairs with no third atom in the sphere that they span, and within 1.2 times either atom's nearest distance, with each distance scaled by the two covalent radii. A contact with under a fifth of the density of the densest one between the same elements is left out, as is one whose line dips twice. Along each pair's straight line the density of all electrons was interpolated, and its least value found. That lies close to the bond critical point of an unbent bond. It is low where closed shells touch, and higher where electrons are shared. Its place divides the distance into two radii.

| Pair | Distance (Å) | In the cell | Least density (e/Å³) | First radius (Å) | Second radius (Å) |
| --- | --- | --- | --- | --- | --- |
| Ta–F6 | 1.831 | 1 | 1.204 | 0.97 | 0.86 |
| Ta–F5 | 1.831 | 1 | 1.206 | 0.97 | 0.86 |
| Ta–F1 | 1.866 | 1 | 1.102 | 0.99 | 0.88 |
| Ta–F3 | 1.867 | 1 | 1.098 | 0.99 | 0.88 |
| Ta–F10 | 2.091 | 1 | 0.565 | 1.11 | 0.98 |
| Ta–F12 | 2.092 | 1 | 0.563 | 1.11 | 0.98 |
| Sb–F34 | 1.859 | 1 | 1.019 | 0.95 | 0.91 |
| Sb–F33 | 1.861 | 1 | 1.021 | 0.95 | 0.91 |
| Sb–F16 | 1.861 | 1 | 1.014 | 0.95 | 0.91 |
| Sb–F18 | 1.861 | 1 | 1.022 | 0.97 | 0.89 |
| Sb–F22 | 2.025 | 1 | 0.652 | 1.03 | 0.99 |
| Sb–F19 | 2.032 | 1 | 0.642 | 1.04 | 1.00 |
| Bi3–F13 | 1.959 | 1 | 0.941 | 1.06 | 0.90 |
| Bi3–F38 | 1.960 | 1 | 0.939 | 1.06 | 0.90 |
| Bi4–F28 | 1.961 | 1 | 0.938 | 1.06 | 0.90 |
| Bi6–F40 | 1.962 | 1 | 0.936 | 1.06 | 0.90 |
| Bi5–F26 | 1.963 | 1 | 0.925 | 1.06 | 0.90 |
| Bi3–F36 | 1.964 | 1 | 0.921 | 1.06 | 0.90 |
| Bi5–F25 | 1.964 | 1 | 0.924 | 1.06 | 0.90 |
| Bi5–F23 | 1.964 | 1 | 0.930 | 1.06 | 0.90 |
| Bi2–F20 | 1.965 | 1 | 0.928 | 1.06 | 0.90 |
| Bi5–F21 | 1.965 | 1 | 0.928 | 1.06 | 0.90 |
| Bi1–F8 | 1.966 | 1 | 0.925 | 1.06 | 0.90 |
| Bi2–F15 | 1.966 | 1 | 0.930 | 1.06 | 0.90 |
| Bi3–F14 | 1.966 | 1 | 0.917 | 1.06 | 0.90 |
| Bi2–F7 | 1.967 | 1 | 0.926 | 1.06 | 0.90 |
| Bi1–F24 | 1.968 | 1 | 0.922 | 1.06 | 0.91 |
| Bi1–F9 | 1.969 | 1 | 0.921 | 1.06 | 0.91 |
| Bi4–F29 | 1.969 | 1 | 0.922 | 1.06 | 0.91 |
| Bi4–F4 | 1.969 | 1 | 0.921 | 1.06 | 0.91 |
| Bi4–F31 | 1.970 | 1 | 0.917 | 1.06 | 0.91 |
| Bi2–F17 | 1.971 | 1 | 0.916 | 1.06 | 0.91 |
| Bi6–F27 | 1.971 | 1 | 0.917 | 1.06 | 0.91 |
| Bi6–F35 | 1.971 | 1 | 0.917 | 1.06 | 0.91 |
| Bi1–F11 | 1.974 | 1 | 0.910 | 1.07 | 0.91 |
| Bi6–F37 | 1.974 | 1 | 0.910 | 1.07 | 0.91 |
| Bi2–F10 | 2.113 | 1 | 0.610 | 1.12 | 0.99 |
| Bi4–F12 | 2.116 | 1 | 0.605 | 1.12 | 0.99 |
| Bi1–F32 | 2.119 | 1 | 0.598 | 1.14 | 0.97 |
| Bi6–F30 | 2.125 | 1 | 0.590 | 1.15 | 0.98 |
| Bi1–F2 | 2.140 | 1 | 0.583 | 1.13 | 1.01 |
| Bi6–F39 | 2.144 | 1 | 0.577 | 1.14 | 1.01 |
| Bi5–F32 | 2.152 | 1 | 0.553 | 1.16 | 0.99 |
| Bi5–F30 | 2.154 | 1 | 0.553 | 1.16 | 0.99 |
| Bi3–F39 | 2.167 | 1 | 0.549 | 1.15 | 1.02 |
| Bi3–F2 | 2.172 | 1 | 0.543 | 1.15 | 1.02 |
| Bi2–F19 | 2.188 | 1 | 0.515 | 1.16 | 1.03 |
| Bi4–F22 | 2.192 | 1 | 0.508 | 1.16 | 1.03 |

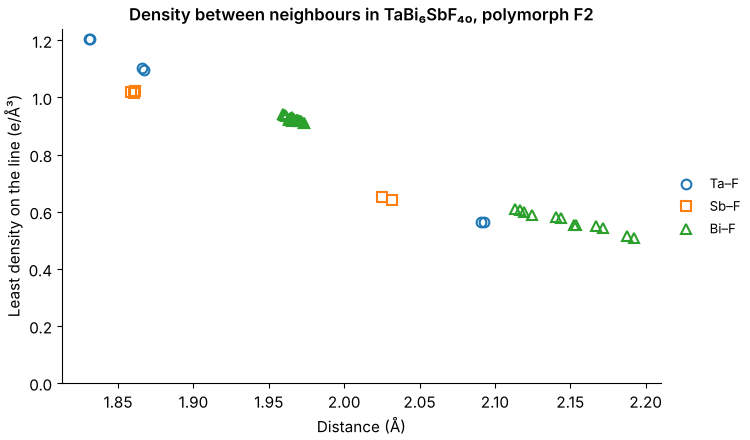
Ordering F2-1 (P1). The least electron density on the straight line between each pair of neighbours, against their distance.

This is the density in e/Å³ along the densest contact of each pair of elements, against the share of the way from the first atom to the second.

| Share | Ta–F, 1.83 Å | Sb–F, 1.86 Å | Bi–F, 1.96 Å |
| --- | --- | --- | --- |
| 0.15 | 128 | 43 | 80.7 |
| 0.20 | 39.5 | 27.3 | 28.3 |
| 0.25 | 15.5 | 16.2 | 15.5 |
| 0.30 | 8 | 8.1 | 8.15 |
| 0.35 | 4.53 | 3.9 | 4.16 |
| 0.40 | 2.65 | 2.03 | 2.23 |
| 0.45 | 1.68 | 1.27 | 1.35 |
| 0.50 | 1.27 | 1.03 | 1 |
| 0.55 | 1.23 | 1.07 | 0.949 |
| 0.60 | 1.48 | 1.35 | 1.11 |
| 0.65 | 2.05 | 1.87 | 1.52 |
| 0.70 | 3.03 | 2.75 | 2.28 |
| 0.75 | 4.64 | 4.19 | 3.57 |
| 0.80 | 7.07 | 6.38 | 5.65 |
| 0.85 | 10.3 | 9.3 | 8.54 |

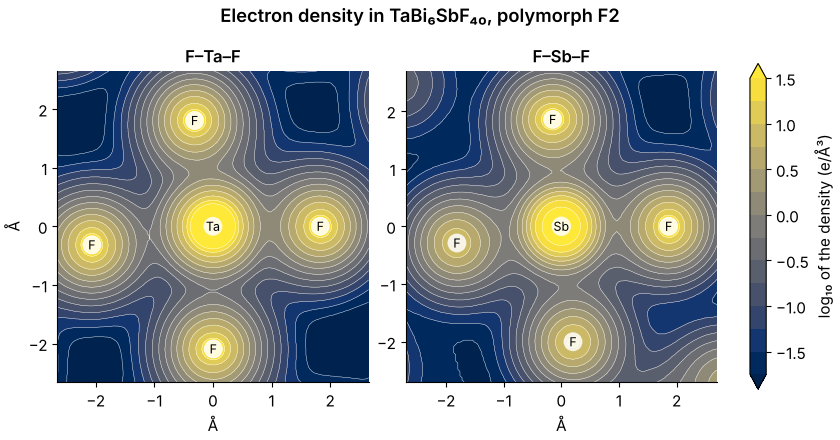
Ordering F2-1 (P1). The density of all electrons in planes through F–Ta–F and F–Sb–F, with contours a quarter of a decade apart. Atoms within 0.35 Å of a plane are labelled.

The electron localisation function, ELF, is near 1 where electrons pair, 0.5 in a uniform gas, and near 0 between closed shells. It was found from the smooth valence orbitals on a grid of 48×60×60 points, so it is only qualitative near a nucleus, and means nothing inside the cores. These are its values along the same lines.

| Share | Ta–F | Sb–F | Bi–F |
| --- | --- | --- | --- |
| 0.25 | 0.84 | 0.03 | 0.24 |
| 0.30 | 0.82 | 0.09 | 0.17 |
| 0.35 | 0.74 | 0.17 | 0.23 |
| 0.40 | 0.55 | 0.24 | 0.30 |
| 0.45 | 0.34 | 0.29 | 0.32 |
| 0.50 | 0.23 | 0.35 | 0.31 |
| 0.55 | 0.31 | 0.46 | 0.34 |
| 0.60 | 0.52 | 0.62 | 0.48 |
| 0.65 | 0.71 | 0.73 | 0.65 |
| 0.70 | 0.79 | 0.77 | 0.74 |
| 0.75 | 0.78 | 0.75 | 0.74 |

| Pair | Mean ELF where the density is least |
| --- | --- |
| Ta–F | 0.21 |
| Sb–F | 0.33 |
| Bi–F | 0.27 |

Its maxima above 0.6 that lie over 0.45 Å from every nucleus mark bonding pairs, lone pairs, or the closed outer shell of an anion or a cation. One this close to a heavy atom can lie inside its core. In a void with almost no density the function is unreliable. Those over 0.5 Å beyond the nearest atom's covalent radius aren't listed. This is the highest beside each site.

| Nearest site | ELF | Fractional position | Distance (Å) | Next nearest | Its distance (Å) |
| --- | --- | --- | --- | --- | --- |
| Ta | 0.87 | 0.792 0.017 0.517 | 0.48 | F6 | 1.63 |
| F7 | 0.87 | 0.104 0.233 0.350 | 0.53 | Bi2 | 2.15 |
| F28 | 0.86 | 0.500 0.200 0.917 | 0.56 | Bi4 | 2.17 |
| F15 | 0.86 | 0.375 0.283 0.100 | 0.56 | Bi2 | 2.19 |
| F21 | 0.86 | 0.750 0.767 0.333 | 0.56 | Bi5 | 2.17 |
| F31 | 0.86 | 0.271 0.467 0.583 | 0.55 | Bi4 | 2.13 |
| F8 | 0.86 | 0.500 0.700 0.917 | 0.56 | Bi1 | 2.15 |
| F40 | 0.86 | 0.521 0.433 0.167 | 0.57 | Bi6 | 2.15 |
| F38 | 0.86 | 0.833 0.917 0.133 | 0.54 | Bi3 | 2.11 |
| F20 | 0.86 | 0.500 0.050 0.083 | 0.57 | Bi2 | 2.16 |
| F13 | 0.86 | 0.833 0.667 0.867 | 0.53 | Bi3 | 2.10 |
| F27 | 0.86 | 0.083 0.733 0.350 | 0.57 | Bi6 | 2.21 |
| F17 | 0.86 | 0.271 0.900 0.417 | 0.55 | Bi2 | 2.11 |
| F9 | 0.86 | 0.104 0.717 0.650 | 0.52 | Bi1 | 2.14 |
| F4 | 0.86 | 0.333 0.050 0.917 | 0.55 | Bi4 | 2.14 |
| F2 | 0.86 | 0.125 0.867 0.917 | 0.55 | Bi3 | 2.36 |
| F24 | 0.86 | 0.375 0.533 0.900 | 0.58 | Bi1 | 2.16 |
| F35 | 0.86 | 0.375 0.783 0.117 | 0.56 | Bi6 | 2.18 |
| F23 | 0.86 | 0.667 0.383 0.667 | 0.57 | Bi5 | 2.18 |
| F22 | 0.86 | 0.083 0.400 0.883 | 0.55 | Sb | 2.25 |
| F29 | 0.86 | 0.104 0.217 0.650 | 0.51 | Bi4 | 2.11 |
| F11 | 0.86 | 0.271 0.967 0.583 | 0.55 | Bi1 | 2.12 |
| F39 | 0.86 | 0.125 0.567 0.083 | 0.56 | Bi3 | 2.36 |
| F26 | 0.86 | 0.958 0.417 0.400 | 0.55 | Bi5 | 2.17 |
| F19 | 0.86 | 0.104 0.050 0.117 | 0.56 | Sb | 2.35 |
| F25 | 0.86 | 0.875 0.617 0.650 | 0.56 | Bi5 | 2.15 |
| F36 | 0.86 | 0.667 0.667 0.100 | 0.54 | Bi3 | 2.13 |
| F37 | 0.86 | 0.250 0.383 0.417 | 0.57 | Bi6 | 2.23 |
| F14 | 0.86 | 0.667 0.000 0.900 | 0.55 | Bi3 | 2.16 |
| F18 | 0.86 | 0.917 0.350 0.167 | 0.54 | Sb | 2.08 |
| F33 | 0.86 | 0.854 0.183 0.850 | 0.54 | Sb | 2.08 |
| F16 | 0.86 | 0.688 0.167 0.100 | 0.53 | Sb | 2.08 |
| F34 | 0.86 | 0.708 0.500 0.883 | 0.55 | Sb | 2.15 |
| F3 | 0.86 | 0.646 0.867 0.650 | 0.54 | Ta | 2.31 |
| F30 | 0.86 | 0.479 0.550 0.433 | 0.55 | Bi6 | 2.20 |
| F1 | 0.86 | 0.646 0.317 0.367 | 0.51 | Ta | 2.31 |
| F6 | 0.86 | 0.938 0.967 0.333 | 0.53 | Ta | 2.35 |
| F5 | 0.86 | 0.938 0.067 0.667 | 0.55 | Ta | 2.36 |
| F32 | 0.86 | 0.479 0.633 0.600 | 0.55 | Bi5 | 2.18 |
| F12 | 0.85 | 0.521 0.217 0.583 | 0.55 | Ta | 2.16 |
| F10 | 0.85 | 0.521 0.133 0.350 | 0.53 | Ta | 2.16 |

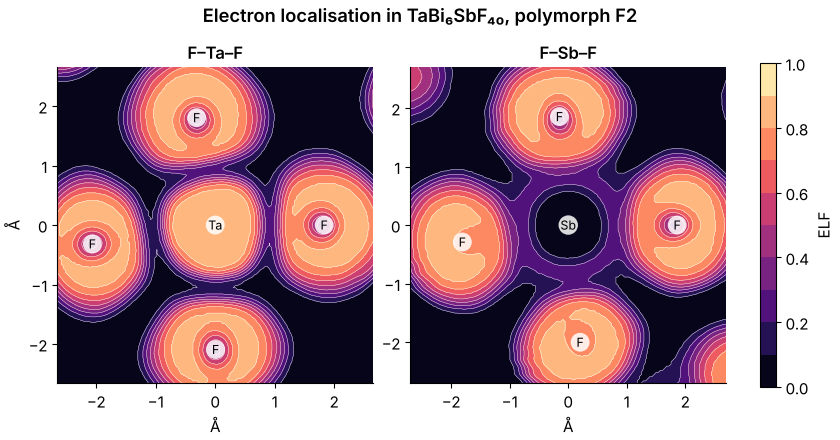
Ordering F2-1 (P1). The electron localisation function of the valence electrons in planes through F–Ta–F and F–Sb–F. Atoms within 0.35 Å of a plane are labelled, and values inside their cores mean nothing. Any specks or ragged edges where the density is low are numerical noise.

VASP averages an electron's electrostatic energy in the smooth density over a small sphere round each nucleus. Between atoms of one element, a lower energy tends to bind the core electrons more tightly. It isn't a core level, which also feels exchange and correlation, and the true shape of the atom's own shells inside its sphere. So calculated core levels can split by more or less. These are VASP's values in eV, with the atoms in order of atomic number.

```
 average (electrostatic) potential at core
       1-121.4022       2-122.4256       3-121.4029       4-121.4376       5-122.0154
       6-122.0112       7-121.4765       8-121.3986       9-121.3769      10-122.4501
      11-121.4655      12-122.4231      13-121.6080      14-121.4426      15-121.4597
      16-121.3358      17-121.5394      18-121.3932      19-122.6430      20-121.4817
      21-121.6435      22-122.6273      23-121.6407      24-121.3593      25-121.4038
      26-121.4221      27-121.4073      28-121.4222      29-121.4991      30-122.3962
      31-121.5096      32-122.4234      33-121.3993      34-121.3198      35-121.3425
      36-121.4408      37-121.4434      38-121.6070      39-122.4245      40-121.3459
      41 -92.8950      42-101.4384      43 -66.8462      44 -66.9552      45 -66.9049
      46 -66.9377      47 -66.9272      48 -66.8351
```

| Site | Energy at the core (eV) | Below the element's mean (eV) | Madelung potential of the Bader charges (V) | Of the nominal charges (V) |
| --- | --- | --- | --- | --- |
| Ta | -101.438 | 0.00 | -28.63 | -45.15 |
| Bi1 | -66.846 | -0.05 | -25.81 | -42.97 |
| Bi2 | -66.955 | +0.05 | -25.66 | -42.86 |
| Bi3 | -66.905 | 0.00 | -25.56 | -42.91 |
| Bi4 | -66.938 | +0.04 | -25.65 | -42.86 |
| Bi5 | -66.927 | +0.03 | -25.86 | -43.13 |
| Bi6 | -66.835 | -0.07 | -25.76 | -42.94 |
| Sb | -92.895 | 0.00 | -29.86 | -45.15 |
| F1 | -121.402 | -0.28 | +8.45 | +13.22 |
| F2 | -122.426 | +0.74 | +10.13 | +16.35 |
| F3 | -121.403 | -0.28 | +8.50 | +13.27 |
| F4 | -121.438 | -0.24 | +6.80 | +11.93 |
| F5 | -122.015 | +0.33 | +8.12 | +12.73 |
| F6 | -122.011 | +0.33 | +8.08 | +12.60 |
| F7 | -121.477 | -0.21 | +6.62 | +11.33 |
| F8 | -121.399 | -0.28 | +6.65 | +11.59 |
| F9 | -121.377 | -0.30 | +6.56 | +11.18 |
| F10 | -122.450 | +0.77 | +10.99 | +16.85 |
| F11 | -121.466 | -0.22 | +7.13 | +12.42 |
| F12 | -122.423 | +0.74 | +10.93 | +16.76 |
| F13 | -121.608 | -0.07 | +6.59 | +11.69 |
| F14 | -121.443 | -0.24 | +6.96 | +11.78 |
| F15 | -121.460 | -0.22 | +6.69 | +11.76 |
| F16 | -121.336 | -0.35 | +8.68 | +12.32 |
| F17 | -121.539 | -0.14 | +7.08 | +12.37 |
| F18 | -121.393 | -0.29 | +8.65 | +12.67 |
| F19 | -122.643 | +0.96 | +11.37 | +16.89 |
| F20 | -121.482 | -0.20 | +6.68 | +11.56 |
| F21 | -121.644 | -0.04 | +6.99 | +12.27 |
| F22 | -122.627 | +0.95 | +11.39 | +16.94 |
| F23 | -121.641 | -0.04 | +6.94 | +12.21 |
| F24 | -121.359 | -0.32 | +6.62 | +11.63 |
| F25 | -121.404 | -0.28 | +6.59 | +11.26 |
| F26 | -121.422 | -0.26 | +6.64 | +11.46 |
| F27 | -121.407 | -0.27 | +6.71 | +11.53 |
| F28 | -121.422 | -0.26 | +6.39 | +11.10 |
| F29 | -121.499 | -0.18 | +6.76 | +11.64 |
| F30 | -122.396 | +0.71 | +10.20 | +16.47 |
| F31 | -121.510 | -0.17 | +7.09 | +12.44 |
| F32 | -122.423 | +0.74 | +10.22 | +16.54 |
| F33 | -121.399 | -0.28 | +8.66 | +12.63 |
| F34 | -121.320 | -0.36 | +8.62 | +12.36 |
| F35 | -121.343 | -0.34 | +6.73 | +11.78 |
| F36 | -121.441 | -0.24 | +6.94 | +11.85 |
| F37 | -121.443 | -0.24 | +7.15 | +12.50 |
| F38 | -121.607 | -0.07 | +6.66 | +11.71 |
| F39 | -122.424 | +0.74 | +10.12 | +16.38 |
| F40 | -121.346 | -0.34 | +6.33 | +11.13 |

The Madelung potentials are Ewald sums over point charges at the other nuclei. A higher one binds electrons more tightly, but it leaves out the atom's own charge and the shapes of its neighbours, so it need not follow small shifts. Their energy, E = ½ Σ qV, is -8.80 eV per atom with the Bader charges and -23.51 with the nominal ones.

### Ordering F2-6 (P1)

The cell has 48 atoms, and these vectors in Å, which fix the axes x, y and z and all fractional coordinates: a₁ = (7.5807, -0.0267, 0.0121); a₂ = (3.2107, 9.2711, 0.0464); a₃ = (1.0443, 3.0209, 9.4859). The density is that of r²SCAN+rVV10 in VASP at 600 eV, on a 3×2×2 mesh of k-points, and is tabulated on a grid of 120×144×144 points.

```
       N       E                     dE             d eps       ncg     rms          rms(c)
DAV:   1    -0.641613256368E+03   -0.64161E+03   -0.71622E+00  6256   0.257E+01    0.324E+01
DAV:   2    -0.641552742386E+03    0.60514E-01   -0.91898E-01  8024   0.841E+00    0.281E+01
DAV:   3    -0.641732610256E+03   -0.17987E+00   -0.90021E-01  7784   0.115E+01    0.402E+01
DAV:   4    -0.641547551873E+03    0.18506E+00   -0.53048E-01  8048   0.102E+01    0.351E+00
DAV:   5    -0.641554571306E+03   -0.70194E-02   -0.73077E-02  7488   0.119E+00    0.243E+00
DAV:   6    -0.641554807328E+03   -0.23602E-03   -0.42437E-03  7760   0.757E-01    0.843E-01
DAV:   7    -0.641554946137E+03   -0.13881E-03   -0.68613E-04  7544   0.155E-01    0.211E-01
DAV:   8    -0.641554853049E+03    0.93088E-04   -0.66876E-05  4280   0.148E-01    0.181E-01
DAV:   9    -0.641554828292E+03    0.24757E-04   -0.10455E-04  5048   0.715E-02    0.112E-01
DAV:  10    -0.641554818668E+03    0.96238E-05   -0.32035E-05  3368   0.451E-02
   1 F= -.64155482E+03 E0= -.64155482E+03  d E =-.468800E-21
```

This is critic2's table, with the atoms in order of atomic number. Volumes are in bohr³, each of 0.14818 Å³. The last column has the valence electrons in each basin, and the columns cp, ncp and mult, which label the sites, aren't used. Nor are Pop and Lap, the sums of the whole density and its Laplacian, which the cusps spoil.

```
* Integrated atomic properties
# Integrable properties 1 to 4
# Id   cp   ncp   Name  Z   mult     Volume            Pop             Lap          electrons
  1    1    1      F    9   --   9.78397121E+01  9.55055873E+00  9.43576315E-01  7.56478805E+00
  2    2    2      F    9   --   9.02673267E+01  9.66424752E+00  2.15711336E-01  7.66790909E+00
  3    3    3      F    9   --   9.72854652E+01  9.53211034E+00 -1.59239042E-01  7.56390889E+00
  4    4    4      F    9   --   9.96075481E+01  9.62345331E+00 -1.86059466E-01  7.57739571E+00
  5    5    5      F    9   --   1.00354177E+02  9.75625955E+00  1.01021240E+00  7.57911228E+00
  6    6    6      F    9   --   9.96894974E+01  9.54264640E+00  2.14234817E-01  7.58047501E+00
  7    7    7      F    9   --   9.98843119E+01  9.57148655E+00  2.94517538E-01  7.57161966E+00
  8    8    8      F    9   --   1.00956439E+02  9.62276540E+00  3.90939627E-01  7.57447177E+00
  9    9    9      F    9   --   9.98037869E+01  9.59004678E+00 -1.97401643E-03  7.56860148E+00
  10   10   10     F    9   --   9.09808482E+01  1.00229039E+01  1.97307284E-02  7.68750404E+00
  11   11   11     F    9   --   9.63010146E+01  9.61833137E+00  3.86715956E-01  7.57561635E+00
  12   12   12     F    9   --   8.93899745E+01  9.72799595E+00 -5.67396802E-01  7.68238894E+00
  13   13   13     F    9   --   1.00138510E+02  9.52403123E+00  2.67322941E+00  7.55892105E+00
  14   14   14     F    9   --   9.88906051E+01  9.57739240E+00 -1.68515772E+00  7.58430273E+00
  15   15   15     F    9   --   9.99588032E+01  9.58439699E+00 -3.35867793E+00  7.57537478E+00
  16   16   16     F    9   --   9.74535475E+01  9.55940670E+00 -1.48305456E-02  7.59821129E+00
  17   17   17     F    9   --   9.60192021E+01  9.59889612E+00  1.82242907E+00  7.58356665E+00
  18   18   18     F    9   --   9.98689736E+01  9.63671537E+00 -3.87257071E+00  7.62596849E+00
  19   19   19     F    9   --   8.88897022E+01  9.72137097E+00 -1.62408671E-01  7.69843245E+00
  20   20   20     F    9   --   1.01040367E+02  9.54306265E+00  2.51614717E-01  7.57826710E+00
  21   21   21     F    9   --   9.80192386E+01  9.66270280E+00 -3.95427945E-01  7.65547632E+00
  22   22   22     F    9   --   8.98919703E+01  9.65991840E+00  5.55381707E-01  7.70009964E+00
  23   23   23     F    9   --   9.88008942E+01  9.66338558E+00 -4.90122729E-01  7.65624345E+00
  24   24   24     F    9   --   1.00412924E+02  9.56621949E+00  8.02071906E-01  7.57006533E+00
  25   25   25     F    9   --   1.01582210E+02  9.65689709E+00  2.84576167E-01  7.66251140E+00
  26   26   26     F    9   --   1.01810855E+02  9.72554555E+00 -2.87337953E-01  7.65942464E+00
  27   27   27     F    9   --   9.89671900E+01  9.53939738E+00  5.34542011E-01  7.55766906E+00
  28   28   28     F    9   --   1.01059852E+02  9.54419424E+00 -3.28262982E-01  7.57687677E+00
  29   29   29     F    9   --   9.91294099E+01  9.63518747E+00 -2.68856592E-01  7.56387449E+00
  30   30   30     F    9   --   8.80692189E+01  9.74177506E+00 -4.62414766E-01  7.71854852E+00
  31   31   31     F    9   --   9.70608233E+01  9.56384811E+00 -8.00452904E-01  7.58470234E+00
  32   32   32     F    9   --   8.83804245E+01  9.67702973E+00  1.49563188E-01  7.71599652E+00
  33   33   33     F    9   --   9.94889667E+01  9.74885271E+00  3.61491673E+00  7.62519564E+00
  34   34   34     F    9   --   9.76160396E+01  9.56018984E+00  3.54930759E-03  7.59542052E+00
  35   35   35     F    9   --   9.99740886E+01  9.53137180E+00 -3.19919831E+00  7.57262709E+00
  36   36   36     F    9   --   9.96615143E+01  9.64217382E+00  9.33179286E-01  7.58656453E+00
  37   37   37     F    9   --   9.70405169E+01  9.53832285E+00  3.48089120E+00  7.57698150E+00
  38   38   38     F    9   --   9.93190692E+01  9.52832711E+00 -1.41479199E+00  7.55751330E+00
  39   39   39     F    9   --   9.13277248E+01  9.66327019E+00 -2.88070137E-01  7.66716890E+00
  40   40   40     F    9   --   1.00208103E+02  9.53397966E+00 -9.60034174E-01  7.56926281E+00
  41   41   41     Sb   51  --   5.73276829E+01  4.61068240E+01 -2.72222409E-01  1.16545363E+01
  42   42   42     Ta   73  --   6.18313355E+01  6.89870106E+01  7.86777021E-01  9.81300611E+00
  43   43   43     Bi   83  --   8.10179213E+01  7.50193913E+01  4.07874941E-02  1.40278836E+01
  44   44   44     Bi   83  --   8.08625333E+01  8.71329010E+01 -8.80668675E-01  1.40250482E+01
  45   45   45     Bi   83  --   8.04042991E+01  7.39416642E+01 -1.25357031E-01  1.40220570E+01
  46   46   46     Bi   83  --   8.20973776E+01  7.79087072E+01  6.61682977E-01  1.40363450E+01
  47   47   47     Bi   83  --   8.04335938E+01  7.36331426E+01 -1.14216576E-01  1.40227274E+01
  48   48   48     Bi   83  --   8.09224833E+01  8.50652802E+01  2.24919176E-01  1.40293423E+01
------------------------------------------------------------------------------------------------
  Sum                            4.49733807E+03  9.72745588E+02 -1.23167587E-10  4.10000005E+02
```

critic2 took 9.4 s, reading the grids included, with 16 threads (AMD EPYC).

The basins hold 410.000 of the cell's 410 valence electrons, and fill 666.44 of its 666.44 Å³. An atom's charge is the valence count that the calculation gives it, less the electrons N in its basin. Its radius is that of a sphere of the basin's volume.

| Site | Atoms | Fractional position | Valence | N | Charge (e) | Volume (Å³) | Radius (Å) |
| --- | --- | --- | --- | --- | --- | --- | --- |
| Ta | 1 | 0.865 0.283 0.999 | 13 | 9.813 | +3.187 | 9.16 | 1.30 |
| Bi1 | 1 | 0.307 0.760 0.747 | 17 | 14.028 | +2.972 | 12.01 | 1.42 |
| Bi2 | 1 | 0.748 0.063 0.499 | 17 | 14.025 | +2.975 | 11.98 | 1.42 |
| Bi3 | 1 | 0.305 0.086 0.252 | 17 | 14.022 | +2.978 | 11.91 | 1.42 |
| Bi4 | 1 | 0.862 0.784 0.002 | 17 | 14.036 | +2.964 | 12.17 | 1.43 |
| Bi5 | 1 | 0.304 0.259 0.747 | 17 | 14.023 | +2.977 | 11.92 | 1.42 |
| Bi6 | 1 | 0.306 0.585 0.256 | 17 | 14.029 | +2.971 | 11.99 | 1.42 |
| Sb | 1 | 0.732 0.565 0.502 | 15 | 11.655 | +3.345 | 8.50 | 1.27 |
| F1 | 1 | 0.710 0.272 0.377 | 7 | 7.565 | -0.565 | 14.50 | 1.51 |
| F2 | 1 | 0.097 0.846 0.883 | 7 | 7.668 | -0.668 | 13.38 | 1.47 |
| F3 | 1 | 0.711 0.872 0.620 | 7 | 7.564 | -0.564 | 14.42 | 1.51 |
| F4 | 1 | 0.306 0.055 0.867 | 7 | 7.577 | -0.577 | 14.76 | 1.52 |
| F5 | 1 | 0.916 0.069 0.633 | 7 | 7.579 | -0.579 | 14.87 | 1.53 |
| F6 | 1 | 0.915 0.975 0.365 | 7 | 7.580 | -0.580 | 14.77 | 1.52 |
| F7 | 1 | 0.113 0.172 0.376 | 7 | 7.572 | -0.572 | 14.80 | 1.52 |
| F8 | 1 | 0.503 0.750 0.867 | 7 | 7.574 | -0.574 | 14.96 | 1.53 |
| F9 | 1 | 0.113 0.772 0.624 | 7 | 7.569 | -0.569 | 14.79 | 1.52 |
| F10 | 1 | 0.517 0.077 0.382 | 7 | 7.688 | -0.688 | 13.48 | 1.48 |
| F11 | 1 | 0.316 0.961 0.625 | 7 | 7.576 | -0.576 | 14.27 | 1.50 |
| F12 | 1 | 0.518 0.166 0.616 | 7 | 7.682 | -0.682 | 13.25 | 1.47 |
| F13 | 1 | 0.905 0.655 0.880 | 7 | 7.559 | -0.559 | 14.84 | 1.52 |
| F14 | 1 | 0.695 0.963 0.869 | 7 | 7.584 | -0.584 | 14.65 | 1.52 |
| F15 | 1 | 0.306 0.290 0.133 | 7 | 7.575 | -0.575 | 14.81 | 1.52 |
| F16 | 1 | 0.703 0.199 0.121 | 7 | 7.598 | -0.598 | 14.44 | 1.51 |
| F17 | 1 | 0.308 0.881 0.371 | 7 | 7.584 | -0.584 | 14.23 | 1.50 |
| F18 | 1 | 0.916 0.385 0.112 | 7 | 7.626 | -0.626 | 14.80 | 1.52 |
| F19 | 1 | 0.091 0.110 0.116 | 7 | 7.698 | -0.698 | 13.17 | 1.47 |
| F20 | 1 | 0.498 0.997 0.130 | 7 | 7.578 | -0.578 | 14.97 | 1.53 |
| F21 | 1 | 0.703 0.763 0.387 | 7 | 7.655 | -0.655 | 14.52 | 1.51 |
| F22 | 1 | 0.087 0.344 0.880 | 7 | 7.700 | -0.700 | 13.32 | 1.47 |
| F23 | 1 | 0.704 0.381 0.617 | 7 | 7.656 | -0.656 | 14.64 | 1.52 |
| F24 | 1 | 0.304 0.558 0.868 | 7 | 7.570 | -0.570 | 14.88 | 1.53 |
| F25 | 1 | 0.899 0.566 0.624 | 7 | 7.662 | -0.662 | 15.05 | 1.53 |
| F26 | 1 | 0.900 0.479 0.380 | 7 | 7.659 | -0.659 | 15.09 | 1.53 |
| F27 | 1 | 0.115 0.674 0.378 | 7 | 7.558 | -0.558 | 14.67 | 1.52 |
| F28 | 1 | 0.490 0.256 0.872 | 7 | 7.577 | -0.577 | 14.98 | 1.53 |
| F29 | 1 | 0.114 0.265 0.624 | 7 | 7.564 | -0.564 | 14.69 | 1.52 |
| F30 | 1 | 0.520 0.575 0.389 | 7 | 7.718 | -0.718 | 13.05 | 1.46 |
| F31 | 1 | 0.303 0.464 0.630 | 7 | 7.585 | -0.585 | 14.38 | 1.51 |
| F32 | 1 | 0.520 0.659 0.616 | 7 | 7.716 | -0.716 | 13.10 | 1.46 |
| F33 | 1 | 0.915 0.154 0.889 | 7 | 7.625 | -0.625 | 14.74 | 1.52 |
| F34 | 1 | 0.701 0.448 0.879 | 7 | 7.595 | -0.595 | 14.47 | 1.51 |
| F35 | 1 | 0.305 0.788 0.133 | 7 | 7.573 | -0.573 | 14.81 | 1.52 |
| F36 | 1 | 0.691 0.690 0.132 | 7 | 7.587 | -0.587 | 14.77 | 1.52 |
| F37 | 1 | 0.312 0.380 0.377 | 7 | 7.577 | -0.577 | 14.38 | 1.51 |
| F38 | 1 | 0.905 0.891 0.123 | 7 | 7.558 | -0.558 | 14.72 | 1.52 |
| F39 | 1 | 0.092 0.602 0.123 | 7 | 7.667 | -0.667 | 13.53 | 1.48 |
| F40 | 1 | 0.496 0.495 0.134 | 7 | 7.569 | -0.569 | 14.85 | 1.52 |

For an error bar the charges were found again in r²SCAN with lighter settings: 500 eV, a 2×2×2 mesh, a grid of 90×120×120 points and no rVV10.

```
* Integrated atomic properties
# Integrable properties 1 to 4
# Id   cp   ncp   Name  Z   mult     Volume            Pop             Lap          electrons
  1    1    1      F    9   --   9.80347857E+01  9.63023414E+00  3.98853621E-01  7.56540009E+00
  2    2    2      F    9   --   9.01270925E+01  9.61986823E+00 -4.44649072E-01  7.66723181E+00
  3    3    3      F    9   --   9.73940582E+01  9.53992800E+00 -7.28348423E-01  7.56420140E+00
  4    4    4      F    9   --   9.97564058E+01  9.50174216E+00  2.34080168E+00  7.57793030E+00
  5    5    5      F    9   --   1.00202240E+02  9.52298909E+00  3.16171779E-01  7.57779014E+00
  6    6    6      F    9   --   9.95421831E+01  9.57160957E+00 -7.59918756E-01  7.57955282E+00
  7    7    7      F    9   --   9.97187668E+01  9.67757456E+00 -5.59951278E-01  7.57027405E+00
  8    8    8      F    9   --   1.00807044E+02  9.70735011E+00 -1.24458113E+00  7.57275485E+00
  9    9    9      F    9   --   9.96570003E+01  9.56800088E+00 -5.79230736E-01  7.56680061E+00
  10   10   10     F    9   --   9.06128891E+01  9.64096365E+00  1.15253219E-01  7.68589965E+00
  11   11   11     F    9   --   9.63853850E+01  9.51908542E+00 -6.45359956E-01  7.57577873E+00
  12   12   12     F    9   --   8.92811563E+01  9.66947056E+00 -5.90653918E-01  7.68208620E+00
  13   13   13     F    9   --   1.00309218E+02  9.42676069E+00 -4.28109741E+00  7.55953116E+00
  14   14   14     F    9   --   9.87055519E+01  9.47108746E+00 -4.34770801E-01  7.58299477E+00
  15   15   15     F    9   --   1.00109116E+02  9.53456074E+00 -3.64717919E-02  7.57590877E+00
  16   16   16     F    9   --   9.71070475E+01  9.53804490E+00 -7.77129371E-01  7.59521837E+00
  17   17   17     F    9   --   9.61514532E+01  9.48050662E+00  1.15985787E+00  7.58386351E+00
  18   18   18     F    9   --   1.00058483E+02  9.50990209E+00  1.81328411E+01  7.62592110E+00
  19   19   19     F    9   --   8.87331354E+01  9.85370060E+00 -5.93059547E-02  7.69809540E+00
  20   20   20     F    9   --   1.01058526E+02  9.48937775E+00 -5.62133016E-01  7.57752693E+00
  21   21   21     F    9   --   9.83149555E+01  9.55286525E+00  9.15133499E-01  7.65652426E+00
  22   22   22     F    9   --   8.96833313E+01  9.69637545E+00 -2.16082608E+00  7.69949431E+00
  23   23   23     F    9   --   9.89707829E+01  9.69948482E+00 -1.18724702E-01  7.65701982E+00
  24   24   24     F    9   --   1.00547861E+02  9.56883136E+00  1.02738011E+00  7.57030369E+00
  25   25   25     F    9   --   1.01415213E+02  1.01615941E+01 -6.81325064E-01  7.66092599E+00
  26   26   26     F    9   --   1.01806575E+02  9.59277896E+00 -3.39865360E-01  7.65874130E+00
  27   27   27     F    9   --   9.88441054E+01  9.48962527E+00 -1.15023351E-01  7.55637194E+00
  28   28   28     F    9   --   1.00959885E+02  9.53899185E+00 -9.91723661E-01  7.57550058E+00
  29   29   29     F    9   --   9.89520678E+01  9.64931113E+00 -2.39922854E-01  7.56214244E+00
  30   30   30     F    9   --   8.77420189E+01  9.78077955E+00 -1.69142564E-01  7.71703427E+00
  31   31   31     F    9   --   9.71973494E+01  9.49497975E+00  2.69146076E-01  7.58517421E+00
  32   32   32     F    9   --   8.82215149E+01  9.96395272E+00 -7.99337201E-02  7.71556136E+00
  33   33   33     F    9   --   9.95441269E+01  9.52407983E+00 -4.06705900E+00  7.62499833E+00
  34   34   34     F    9   --   9.74757265E+01  9.54804610E+00  1.29036700E+00  7.59326253E+00
  35   35   35     F    9   --   1.00080710E+02  9.50828435E+00  7.99593445E-01  7.57296738E+00
  36   36   36     F    9   --   9.92997568E+01  9.62646348E+00 -6.48737403E-01  7.58446060E+00
  37   37   37     F    9   --   9.71718365E+01  9.59922732E+00  3.04901246E-01  7.57718913E+00
  38   38   38     F    9   --   9.94503448E+01  9.53501023E+00 -1.19649466E+00  7.55778031E+00
  39   39   39     F    9   --   9.11727481E+01  9.63972713E+00 -1.71656252E-01  7.66658989E+00
  40   40   40     F    9   --   1.00182432E+02  9.54319352E+00 -1.49110126E-01  7.56838667E+00
  41   41   41     Sb   51  --   5.75434226E+01  4.76510324E+01  3.65053529E-01  1.16573989E+01
  42   42   42     Ta   73  --   6.20193973E+01  8.62400890E+01 -6.49724615E+00  9.81784628E+00
  43   43   43     Bi   83  --   8.12082796E+01  7.45946984E+01  1.30800110E-01  1.40307251E+01
  44   44   44     Bi   83  --   8.10854645E+01  7.55959719E+01 -4.78007122E-01  1.40274536E+01
  45   45   45     Bi   83  --   8.06265382E+01  7.29454479E+01  3.22277454E-02  1.40249627E+01
  46   46   46     Bi   83  --   8.22524192E+01  7.45096266E+01  2.19327100E+00  1.40384170E+01
  47   47   47     Bi   83  --   8.06746371E+01  7.38766141E+01 -7.87281892E-02  1.40259463E+01
  48   48   48     Bi   83  --   8.11430329E+01  7.38932459E+01  9.54748571E-02  1.40320609E+01
------------------------------------------------------------------------------------------------
  Sum                            4.49733807E+03  9.63493086E+02 -8.03266065E-11  4.10000000E+02
```

critic2 took 4.6 s, reading the grids included, with 16 threads (AMD EPYC).

Then they were found with those settings in the hybrid HSE06.

```
       N       E                     dE             d eps       ncg     rms          rms(c)
DAV:   1    -0.276546445021E+03   -0.27655E+03   -0.46888E+00  5832   0.120E+01    0.554E+01
DAV:   2    -0.276655252481E+03   -0.10881E+00   -0.90947E-01  6868   0.718E+00    0.771E+01
DAV:   3    -0.276661098676E+03   -0.58462E-02   -0.12667E-01  5808   0.204E+00    0.765E+01
DAV:   4    -0.276661607341E+03   -0.50867E-03   -0.33425E-02  5296   0.129E+00    0.695E+01
DAV:   5    -0.276661515651E+03    0.91690E-04   -0.93937E-03  4124   0.701E-01    0.589E+01
DAV:   6    -0.276661440162E+03    0.75489E-04   -0.21812E-03  2268   0.536E-01    0.466E+01
DAV:   7    -0.276661486689E+03   -0.46527E-04   -0.12985E-03  1988   0.470E-01    0.364E+01
DAV:   8    -0.276661585535E+03   -0.98846E-04   -0.91373E-04  1992   0.480E-01    0.281E+01
DAV:   9    -0.276661696259E+03   -0.11072E-03   -0.77149E-04  1928   0.459E-01    0.215E+01
DAV:  10    -0.276661802903E+03   -0.10664E-03   -0.70574E-04  1852   0.478E-01    0.165E+01
DAV:  11    -0.276661903963E+03   -0.10106E-03   -0.71163E-04  1812   0.444E-01    0.128E+01
DAV:  12    -0.276661991018E+03   -0.87054E-04   -0.62592E-04  1772   0.458E-01    0.985E+00
DAV:  13    -0.276662079490E+03   -0.88472E-04   -0.69476E-04  1768   0.409E-01    0.800E+00
DAV:  14    -0.276662151909E+03   -0.72419E-04   -0.57048E-04  1764   0.425E-01
   1 F= -.27666215E+03 E0= -.27666215E+03  d E =-.684942E-52
```

```
* Integrated atomic properties
# Integrable properties 1 to 4
# Id   cp   ncp   Name  Z   mult     Volume            Pop             Lap          electrons
  1    1    1      F    9   --   9.81848554E+01  9.63686158E+00  4.13493473E-01  7.57199582E+00
  2    2    2      F    9   --   9.03254656E+01  9.63037297E+00 -4.34711448E-01  7.67766843E+00
  3    3    3      F    9   --   9.75724724E+01  9.54670733E+00 -7.91030965E-01  7.57094892E+00
  4    4    4      F    9   --   9.99221735E+01  9.50994523E+00  2.38158800E+00  7.58593596E+00
  5    5    5      F    9   --   1.00381123E+02  9.53146610E+00  3.30272572E-01  7.58613684E+00
  6    6    6      F    9   --   9.96995513E+01  9.58031462E+00 -8.36189626E-01  7.58814513E+00
  7    7    7      F    9   --   9.98774112E+01  9.68556765E+00 -5.66031932E-01  7.57817122E+00
  8    8    8      F    9   --   1.00975377E+02  9.71521273E+00 -1.15612238E+00  7.58057756E+00
  9    9    9      F    9   --   9.98320364E+01  9.57601084E+00 -6.60839377E-01  7.57471923E+00
  10   10   10     F    9   --   9.07123177E+01  9.64933065E+00  1.15818778E-01  7.69420844E+00
  11   11   11     F    9   --   9.66018720E+01  9.52719078E+00 -6.18465910E-01  7.58383217E+00
  12   12   12     F    9   --   8.93849523E+01  9.67813635E+00 -5.74441981E-01  7.69065317E+00
  13   13   13     F    9   --   1.00399172E+02  9.43294989E+00 -4.19218986E+00  7.56566835E+00
  14   14   14     F    9   --   9.88977325E+01  9.47967170E+00 -4.95502562E-01  7.59150287E+00
  15   15   15     F    9   --   1.00230668E+02  9.54203153E+00 -5.70004860E-02  7.58323048E+00
  16   16   16     F    9   --   9.74094916E+01  9.55240399E+00 -8.07483805E-01  7.60957421E+00
  17   17   17     F    9   --   9.63543501E+01  9.48844466E+00  1.30790835E+00  7.59169369E+00
  18   18   18     F    9   --   1.00310563E+02  9.52375660E+00  1.87184816E+01  7.63971470E+00
  19   19   19     F    9   --   8.88349563E+01  9.86338920E+00 -6.24939844E-02  7.70779632E+00
  20   20   20     F    9   --   1.01228449E+02  9.49709793E+00 -5.06970088E-01  7.58513426E+00
  21   21   21     F    9   --   9.84585668E+01  9.55706303E+00  9.71362668E-01  7.66051661E+00
  22   22   22     F    9   --   8.97826682E+01  9.70610970E+00 -2.11227667E+00  7.70912978E+00
  23   23   23     F    9   --   9.90819593E+01  9.70363486E+00  4.63897446E-02  7.66093903E+00
  24   24   24     F    9   --   1.00713938E+02  9.57643795E+00  1.13635326E+00  7.57783242E+00
  25   25   25     F    9   --   1.01482516E+02  1.01660036E+01 -7.15359675E-01  7.66525717E+00
  26   26   26     F    9   --   1.01899407E+02  9.59729386E+00 -4.52273130E-01  7.66294187E+00
  27   27   27     F    9   --   9.89967710E+01  9.49747230E+00 -5.88951837E-02  7.56402925E+00
  28   28   28     F    9   --   1.01060738E+02  9.54673555E+00 -9.56741393E-01  7.58306117E+00
  29   29   29     F    9   --   9.90763772E+01  9.65704592E+00 -2.92175437E-01  7.56970476E+00
  30   30   30     F    9   --   8.77989150E+01  9.78647208E+00 -1.08956517E-01  7.72262602E+00
  31   31   31     F    9   --   9.73961205E+01  9.50312150E+00  2.44388119E-01  7.59311835E+00
  32   32   32     F    9   --   8.82853309E+01  9.96944528E+00 -8.51588335E-02  7.72108100E+00
  33   33   33     F    9   --   9.97903046E+01  9.53789252E+00 -3.36387858E+00  7.63874802E+00
  34   34   34     F    9   --   9.77726308E+01  9.56236635E+00  1.31707300E+00  7.60756133E+00
  35   35   35     F    9   --   1.00281031E+02  9.51654223E+00  6.42835109E-01  7.58108942E+00
  36   36   36     F    9   --   9.94733711E+01  9.63472460E+00 -5.84620069E-01  7.59267710E+00
  37   37   37     F    9   --   9.73868975E+01  9.60760729E+00  2.96805280E-01  7.58542612E+00
  38   38   38     F    9   --   9.95327529E+01  9.54110447E+00 -8.52236751E-01  7.56385287E+00
  39   39   39     F    9   --   9.13704059E+01  9.65026185E+00 -1.68605831E-01  7.67701915E+00
  40   40   40     F    9   --   1.00296764E+02  9.55126085E+00 -2.50313994E-01  7.57629096E+00
  41   41   41     Sb   51  --   5.71444476E+01  4.76328232E+01  3.73845756E-01  1.16393858E+01
  42   42   42     Ta   73  --   6.13921660E+01  8.61777240E+01 -8.35063965E+00  9.75589676E+00
  43   43   43     Bi   83  --   8.03289082E+01  7.45531756E+01  7.52471961E-02  1.39897340E+01
  44   44   44     Bi   83  --   8.02206945E+01  7.55548165E+01 -4.61093619E-01  1.39867371E+01
  45   45   45     Bi   83  --   7.97613334E+01  7.29043195E+01  1.82088036E-02  1.39843179E+01
  46   46   46     Bi   83  --   8.13297275E+01  7.44674486E+01  2.22511176E+00  1.39967199E+01
  47   47   47     Bi   83  --   7.98195591E+01  7.38359251E+01 -1.14240291E-01  1.39856164E+01
  48   48   48     Bi   83  --   8.02687785E+01  7.38521664E+01  7.17565396E-02  1.39913825E+01
------------------------------------------------------------------------------------------------
  Sum                            4.49733807E+03  9.63493857E+02 -1.36467324E-10  4.10000000E+02
```

The error bar is the root of the sum of the squares of the two changes in each element's mean. It covers the settings and the choice between these two functionals, and not the choice of how to divide space.

| Element | First run (e) | Lighter settings (e) | HSE06 (e) | ± |
| --- | --- | --- | --- | --- |
| Ta | +3.187 | +3.182 | +3.244 | 0.062 |
| Bi | +2.973 | +2.970 | +3.011 | 0.041 |
| Sb | +3.345 | +3.343 | +3.361 | 0.018 |
| F | -0.609 | -0.609 | -0.617 | 0.008 |

Hirshfeld's rule divides space otherwise. It shares the density at each point among the atoms in proportion to their free, neutral densities, and usually gives smaller charges. Here it was applied to the smooth valence density of the first run.

```
* Integrated atomic properties
# Integrable properties 1 to 4
# Id   cp   ncp   Name  Z   mult     Volume            Pop             Lap          electrons
  1    1    1      F    9   --   7.55483522E+01  9.15907781E+00 -1.58198530E+00  7.16877136E+00
  2    2    2      F    9   --   6.53103611E+01  9.15750696E+00 -2.13031984E+00  7.15697558E+00
  3    3    3      F    9   --   7.55283673E+01  9.14318315E+00 -1.56498696E+00  7.17042077E+00
  4    4    4      F    9   --   7.74272910E+01  9.23382037E+00 -1.56161229E+00  7.18337201E+00
  5    5    5      F    9   --   7.74662848E+01  9.36056360E+00 -1.56340506E+00  7.17890842E+00
  6    6    6      F    9   --   7.66211689E+01  9.14567992E+00 -1.56351875E+00  7.17900646E+00
  7    7    7      F    9   --   7.72593886E+01  9.17827725E+00 -1.56624239E+00  7.17397495E+00
  8    8    8      F    9   --   7.72439253E+01  9.22859932E+00 -1.57629224E+00  7.17581992E+00
  9    9    9      F    9   --   7.72983224E+01  9.19675695E+00 -1.56280278E+00  7.17084258E+00
  10   10   10     F    9   --   6.39633887E+01  9.50815957E+00 -2.21233314E+00  7.16828709E+00
  11   11   11     F    9   --   7.39819890E+01  9.22373065E+00 -1.59714442E+00  7.17654646E+00
  12   12   12     F    9   --   6.34474062E+01  9.21654899E+00 -2.18998672E+00  7.16643769E+00
  13   13   13     F    9   --   7.76884683E+01  9.13127085E+00 -1.55970213E+00  7.16154812E+00
  14   14   14     F    9   --   7.52111292E+01  9.17611456E+00 -1.60570574E+00  7.17846618E+00
  15   15   15     F    9   --   7.74732252E+01  9.19410026E+00 -1.55841958E+00  7.18064393E+00
  16   16   16     F    9   --   7.30020387E+01  9.11809789E+00 -1.72747150E+00  7.14949143E+00
  17   17   17     F    9   --   7.37443785E+01  9.20363500E+00 -1.59800543E+00  7.18388103E+00
  18   18   18     F    9   --   7.59036461E+01  9.20360136E+00 -1.69225760E+00  7.18633306E+00
  19   19   19     F    9   --   6.34458019E+01  9.18795511E+00 -2.23262712E+00  7.16050915E+00
  20   20   20     F    9   --   7.73077228E+01  9.14905104E+00 -1.57682779E+00  7.17979155E+00
  21   21   21     F    9   --   7.48729795E+01  9.19642048E+00 -1.75399504E+00  7.18424762E+00
  22   22   22     F    9   --   6.39680353E+01  9.12446651E+00 -2.23417918E+00  7.16007219E+00
  23   23   23     F    9   --   7.48850823E+01  9.19433613E+00 -1.76982129E+00  7.18226932E+00
  24   24   24     F    9   --   7.81314154E+01  9.17885275E+00 -1.54580173E+00  7.17823433E+00
  25   25   25     F    9   --   7.70128060E+01  9.18244515E+00 -1.74067645E+00  7.18314355E+00
  26   26   26     F    9   --   7.77305793E+01  9.25435436E+00 -1.74138094E+00  7.18329056E+00
  27   27   27     F    9   --   7.74586828E+01  9.15434102E+00 -1.52620050E+00  7.16802778E+00
  28   28   28     F    9   --   7.68698887E+01  9.14686152E+00 -1.58373333E+00  7.17506447E+00
  29   29   29     F    9   --   7.72060468E+01  9.24652534E+00 -1.54066816E+00  7.17066027E+00
  30   30   30     F    9   --   6.17683035E+01  9.17888169E+00 -2.32559275E+00  7.15078349E+00
  31   31   31     F    9   --   7.43661433E+01  9.16846056E+00 -1.59439338E+00  7.18491595E+00
  32   32   32     F    9   --   6.21537385E+01  9.11732746E+00 -2.32165854E+00  7.15142959E+00
  33   33   33     F    9   --   7.53011789E+01  9.31527870E+00 -1.70336397E+00  7.18505714E+00
  34   34   34     F    9   --   7.32554079E+01  9.12090396E+00 -1.72676840E+00  7.14868777E+00
  35   35   35     F    9   --   7.78829423E+01  9.14364105E+00 -1.54408082E+00  7.18046778E+00
  36   36   36     F    9   --   7.54481568E+01  9.23899444E+00 -1.60665480E+00  7.17881003E+00
  37   37   37     F    9   --   7.44533977E+01  9.14359111E+00 -1.59310023E+00  7.17781643E+00
  38   38   38     F    9   --   7.69805525E+01  9.13542712E+00 -1.56054733E+00  7.15997691E+00
  39   39   39     F    9   --   6.59726191E+01  9.15631829E+00 -2.13295303E+00  7.15600920E+00
  40   40   40     F    9   --   7.67512828E+01  9.14000529E+00 -1.57985481E+00  7.17075121E+00
  41   41   41     Sb   51  --   1.75148325E+02  4.86022997E+01  9.44915946E+00  1.41754502E+01
  42   42   42     Ta   73  --   1.94666065E+02  7.13368905E+01  9.40319432E+00  1.21955831E+01
  43   43   43     Bi   83  --   1.96798724E+02  7.70924119E+01  8.40991335E+00  1.61231402E+01
  44   44   44     Bi   83  --   1.96266462E+02  8.92125122E+01  8.46982840E+00  1.61270232E+01
  45   45   45     Bi   83  --   1.95978906E+02  7.60242277E+01  8.44380132E+00  1.61269422E+01
  46   46   46     Bi   83  --   1.98835361E+02  7.99705951E+01  8.32501460E+00  1.61204015E+01
  47   47   47     Bi   83  --   1.95803743E+02  7.57157568E+01  8.44082242E+00  1.61276732E+01
  48   48   48     Bi   83  --   1.96498591E+02  8.71377307E+01  8.40533760E+00  1.61240474E+01
------------------------------------------------------------------------------------------------
  Sum                            4.49733807E+03  9.72745588E+02  3.88713062E-10  4.10000005E+02
```

critic2 took 12.7 s, reading the grids included, with 16 threads (AMD EPYC).

| Element | Valence | Mean N | Hirshfeld charge (e) | Bader charge (e) |
| --- | --- | --- | --- | --- |
| Ta | 13 | 12.196 | +0.804 | +3.187 |
| Bi | 17 | 16.125 | +0.875 | +2.973 |
| Sb | 15 | 14.175 | +0.825 | +3.345 |
| F | 7 | 7.172 | -0.172 | -0.609 |

The nominal charges are oxidation states that were assumed with the composition, and not calculated, so they need not be this structure's. Against them the mean Bader charges are Ta +3.19 for +5 (64%), Bi +2.97 for +5 (59%), Sb +3.35 for +5 (67%) and F -0.61 for -1 (61%).

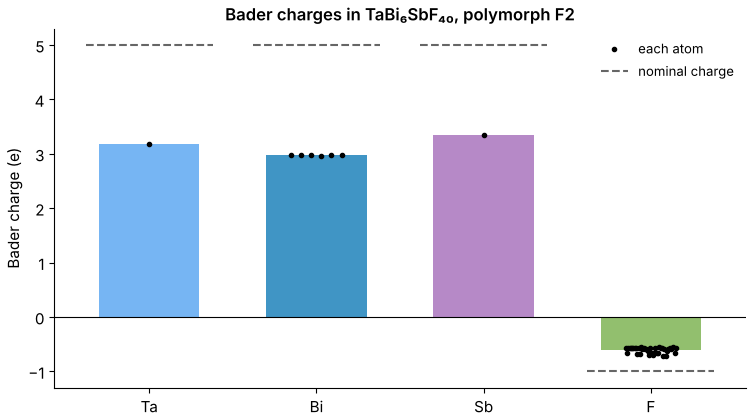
Ordering F2-6 (P1). The Bader charge of each atom (dots) and each element's mean (bars), with the assumed nominal charges (dashed).

Neighbours are pairs with no third atom in the sphere that they span, and within 1.2 times either atom's nearest distance, with each distance scaled by the two covalent radii. A contact with under a fifth of the density of the densest one between the same elements is left out, as is one whose line dips twice. Along each pair's straight line the density of all electrons was interpolated, and its least value found. That lies close to the bond critical point of an unbent bond. It is low where closed shells touch, and higher where electrons are shared. Its place divides the distance into two radii.

| Pair | Distance (Å) | In the cell | Least density (e/Å³) | First radius (Å) | Second radius (Å) |
| --- | --- | --- | --- | --- | --- |
| Ta–F16 | 1.833 | 1 | 1.194 | 0.97 | 0.86 |
| Ta–F34 | 1.833 | 1 | 1.197 | 0.97 | 0.86 |
| Ta–F33 | 1.863 | 1 | 1.112 | 0.99 | 0.88 |
| Ta–F18 | 1.865 | 1 | 1.109 | 0.99 | 0.88 |
| Ta–F22 | 2.093 | 1 | 0.578 | 1.11 | 0.98 |
| Ta–F19 | 2.104 | 1 | 0.561 | 1.12 | 0.99 |
| Sb–F26 | 1.858 | 1 | 1.023 | 0.95 | 0.91 |
| Sb–F25 | 1.860 | 1 | 1.020 | 0.95 | 0.91 |
| Sb–F21 | 1.863 | 1 | 1.016 | 0.97 | 0.89 |
| Sb–F23 | 1.865 | 1 | 1.013 | 0.95 | 0.91 |
| Sb–F30 | 2.016 | 1 | 0.655 | 1.03 | 0.99 |
| Sb–F32 | 2.018 | 1 | 0.642 | 1.03 | 0.99 |
| Bi4–F38 | 1.959 | 1 | 0.942 | 1.06 | 0.90 |
| Bi4–F13 | 1.960 | 1 | 0.940 | 1.06 | 0.90 |
| Bi4–F36 | 1.961 | 1 | 0.925 | 1.06 | 0.90 |
| Bi6–F27 | 1.962 | 1 | 0.938 | 1.06 | 0.90 |
| Bi2–F3 | 1.963 | 1 | 0.932 | 1.06 | 0.90 |
| Bi4–F14 | 1.963 | 1 | 0.923 | 1.06 | 0.90 |
| Bi5–F29 | 1.963 | 1 | 0.935 | 1.06 | 0.90 |
| Bi2–F1 | 1.965 | 1 | 0.929 | 1.06 | 0.90 |
| Bi2–F5 | 1.965 | 1 | 0.921 | 1.06 | 0.90 |
| Bi2–F6 | 1.966 | 1 | 0.920 | 1.06 | 0.90 |
| Bi6–F40 | 1.966 | 1 | 0.927 | 1.06 | 0.90 |
| Bi1–F8 | 1.967 | 1 | 0.925 | 1.06 | 0.90 |
| Bi1–F9 | 1.968 | 1 | 0.926 | 1.06 | 0.91 |
| Bi1–F24 | 1.968 | 1 | 0.924 | 1.06 | 0.91 |
| Bi3–F20 | 1.968 | 1 | 0.921 | 1.06 | 0.91 |
| Bi5–F28 | 1.968 | 1 | 0.923 | 1.06 | 0.91 |
| Bi1–F11 | 1.969 | 1 | 0.920 | 1.06 | 0.91 |
| Bi3–F7 | 1.969 | 1 | 0.921 | 1.06 | 0.91 |
| Bi6–F35 | 1.969 | 1 | 0.920 | 1.06 | 0.91 |
| Bi3–F15 | 1.970 | 1 | 0.919 | 1.06 | 0.91 |
| Bi6–F37 | 1.970 | 1 | 0.918 | 1.06 | 0.91 |
| Bi3–F17 | 1.971 | 1 | 0.915 | 1.06 | 0.91 |
| Bi5–F31 | 1.972 | 1 | 0.913 | 1.06 | 0.91 |
| Bi5–F4 | 1.972 | 1 | 0.915 | 1.06 | 0.91 |
| Bi3–F10 | 2.129 | 1 | 0.583 | 1.15 | 0.98 |
| Bi1–F2 | 2.130 | 1 | 0.597 | 1.13 | 1.00 |
| Bi5–F12 | 2.130 | 1 | 0.582 | 1.15 | 0.98 |
| Bi3–F19 | 2.133 | 1 | 0.595 | 1.13 | 1.00 |
| Bi6–F39 | 2.135 | 1 | 0.590 | 1.13 | 1.00 |
| Bi5–F22 | 2.138 | 1 | 0.587 | 1.13 | 1.00 |
| Bi2–F12 | 2.151 | 1 | 0.557 | 1.16 | 0.99 |
| Bi2–F10 | 2.155 | 1 | 0.551 | 1.16 | 0.99 |
| Bi1–F32 | 2.164 | 1 | 0.528 | 1.17 | 1.00 |
| Bi6–F30 | 2.167 | 1 | 0.524 | 1.17 | 1.00 |
| Bi4–F39 | 2.172 | 1 | 0.541 | 1.15 | 1.02 |
| Bi4–F2 | 2.180 | 1 | 0.531 | 1.16 | 1.02 |

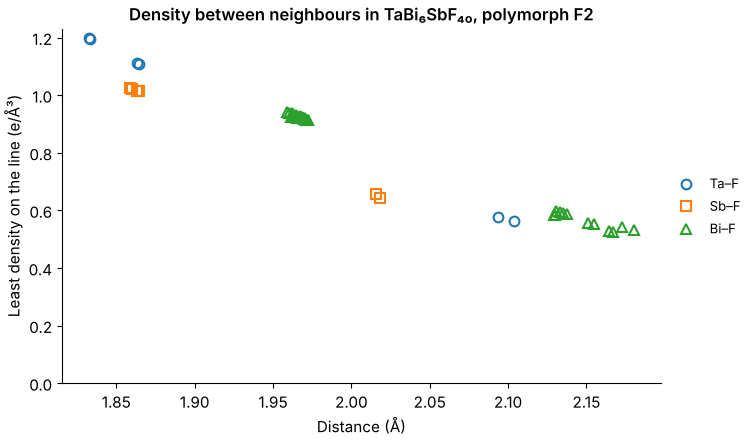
Ordering F2-6 (P1). The least electron density on the straight line between each pair of neighbours, against their distance.

This is the density in e/Å³ along the densest contact of each pair of elements, against the share of the way from the first atom to the second.

| Share | Ta–F, 1.83 Å | Sb–F, 1.86 Å | Bi–F, 1.96 Å |
| --- | --- | --- | --- |
| 0.15 | 127 | 42.6 | 80.6 |
| 0.20 | 39.3 | 27.3 | 28.4 |
| 0.25 | 15.4 | 16.2 | 15.5 |
| 0.30 | 7.97 | 8.14 | 8.15 |
| 0.35 | 4.51 | 3.92 | 4.16 |
| 0.40 | 2.63 | 2.03 | 2.23 |
| 0.45 | 1.67 | 1.27 | 1.35 |
| 0.50 | 1.26 | 1.03 | 1 |
| 0.55 | 1.22 | 1.08 | 0.949 |
| 0.60 | 1.47 | 1.35 | 1.11 |
| 0.65 | 2.04 | 1.88 | 1.52 |
| 0.70 | 3.02 | 2.77 | 2.28 |
| 0.75 | 4.63 | 4.21 | 3.57 |
| 0.80 | 7.06 | 6.41 | 5.65 |
| 0.85 | 10.3 | 9.34 | 8.54 |

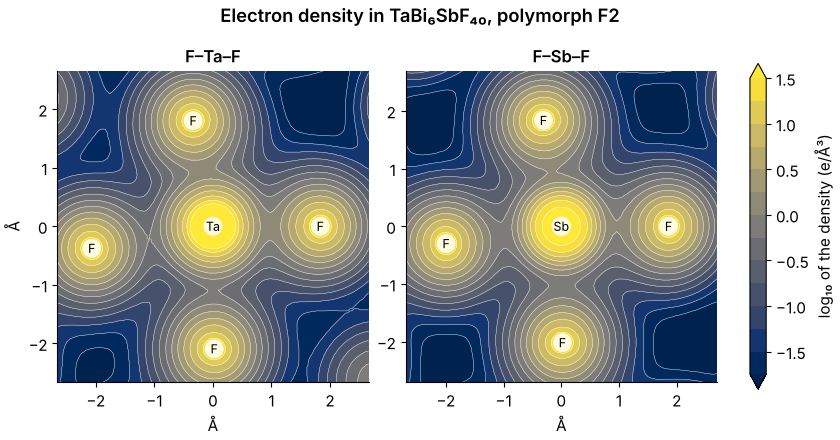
Ordering F2-6 (P1). The density of all electrons in planes through F–Ta–F and F–Sb–F, with contours a quarter of a decade apart. Atoms within 0.35 Å of a plane are labelled.

The electron localisation function, ELF, is near 1 where electrons pair, 0.5 in a uniform gas, and near 0 between closed shells. It was found from the smooth valence orbitals on a grid of 48×60×60 points, so it is only qualitative near a nucleus, and means nothing inside the cores. These are its values along the same lines.

| Share | Ta–F | Sb–F | Bi–F |
| --- | --- | --- | --- |
| 0.25 | 0.85 | 0.03 | 0.24 |
| 0.30 | 0.82 | 0.09 | 0.18 |
| 0.35 | 0.74 | 0.17 | 0.23 |
| 0.40 | 0.56 | 0.24 | 0.29 |
| 0.45 | 0.33 | 0.29 | 0.32 |
| 0.50 | 0.23 | 0.34 | 0.31 |
| 0.55 | 0.30 | 0.46 | 0.34 |
| 0.60 | 0.52 | 0.61 | 0.48 |
| 0.65 | 0.72 | 0.73 | 0.65 |
| 0.70 | 0.79 | 0.77 | 0.74 |
| 0.75 | 0.78 | 0.75 | 0.74 |

| Pair | Mean ELF where the density is least |
| --- | --- |
| Ta–F | 0.22 |
| Sb–F | 0.32 |
| Bi–F | 0.27 |

Its maxima above 0.6 that lie over 0.45 Å from every nucleus mark bonding pairs, lone pairs, or the closed outer shell of an anion or a cation. One this close to a heavy atom can lie inside its core. In a void with almost no density the function is unreliable. Those over 0.5 Å beyond the nearest atom's covalent radius aren't listed. This is the highest beside each site.

| Nearest site | ELF | Fractional position | Distance (Å) | Next nearest | Its distance (Å) |
| --- | --- | --- | --- | --- | --- |
| Ta | 0.87 | 0.917 0.233 0.033 | 0.55 | F19 | 1.56 |
| F27 | 0.87 | 0.104 0.733 0.350 | 0.54 | Bi6 | 2.12 |
| F9 | 0.87 | 0.104 0.717 0.650 | 0.54 | Bi1 | 2.12 |
| F7 | 0.87 | 0.104 0.233 0.350 | 0.55 | Bi3 | 2.13 |
| F38 | 0.86 | 0.854 0.883 0.167 | 0.55 | Bi4 | 2.16 |
| F11 | 0.86 | 0.271 0.967 0.583 | 0.55 | Bi1 | 2.11 |
| F3 | 0.86 | 0.750 0.867 0.667 | 0.56 | Bi2 | 2.10 |
| F13 | 0.86 | 0.896 0.600 0.917 | 0.57 | Bi4 | 2.17 |
| F40 | 0.86 | 0.521 0.433 0.167 | 0.57 | Bi6 | 2.16 |
| F24 | 0.86 | 0.375 0.533 0.883 | 0.53 | Bi1 | 2.13 |
| F1 | 0.86 | 0.708 0.300 0.417 | 0.55 | Bi2 | 2.13 |
| F35 | 0.86 | 0.375 0.783 0.117 | 0.53 | Bi6 | 2.18 |
| F8 | 0.86 | 0.521 0.800 0.833 | 0.55 | Bi1 | 2.11 |
| F28 | 0.86 | 0.500 0.200 0.917 | 0.57 | Bi5 | 2.18 |
| F6 | 0.86 | 0.917 0.917 0.383 | 0.53 | Bi2 | 2.15 |
| F2 | 0.86 | 0.125 0.867 0.917 | 0.53 | Bi1 | 2.37 |
| F31 | 0.86 | 0.271 0.467 0.583 | 0.54 | Bi5 | 2.12 |
| F29 | 0.86 | 0.104 0.317 0.583 | 0.52 | Bi5 | 2.16 |
| F5 | 0.86 | 0.938 0.117 0.600 | 0.54 | Bi2 | 2.12 |
| F4 | 0.86 | 0.333 0.050 0.917 | 0.54 | Bi5 | 2.16 |
| F15 | 0.86 | 0.375 0.283 0.117 | 0.52 | Bi3 | 2.16 |
| F20 | 0.86 | 0.542 0.033 0.117 | 0.54 | Bi3 | 2.16 |
| F17 | 0.86 | 0.333 0.850 0.333 | 0.54 | Bi3 | 2.14 |
| F37 | 0.86 | 0.271 0.400 0.417 | 0.53 | Bi6 | 2.07 |
| F39 | 0.86 | 0.083 0.550 0.133 | 0.51 | Bi6 | 2.36 |
| F14 | 0.86 | 0.667 0.000 0.900 | 0.53 | Bi4 | 2.15 |
| F36 | 0.86 | 0.667 0.667 0.100 | 0.52 | Bi4 | 2.13 |
| F22 | 0.86 | 0.104 0.383 0.900 | 0.54 | Ta | 2.32 |
| F19 | 0.86 | 0.104 0.050 0.117 | 0.56 | Bi3 | 2.32 |
| F26 | 0.86 | 0.917 0.417 0.400 | 0.56 | Sb | 2.11 |
| F25 | 0.86 | 0.917 0.617 0.600 | 0.53 | Sb | 2.06 |
| F21 | 0.86 | 0.688 0.767 0.333 | 0.55 | Sb | 2.10 |
| F23 | 0.86 | 0.688 0.350 0.583 | 0.57 | Sb | 2.12 |
| F33 | 0.86 | 0.958 0.133 0.850 | 0.53 | Ta | 2.33 |
| F18 | 0.86 | 0.958 0.383 0.150 | 0.52 | Ta | 2.32 |
| F12 | 0.86 | 0.479 0.200 0.567 | 0.55 | Bi2 | 2.22 |
| F10 | 0.86 | 0.479 0.067 0.433 | 0.56 | Bi2 | 2.19 |
| F30 | 0.86 | 0.479 0.550 0.433 | 0.55 | Sb | 2.17 |
| F16 | 0.86 | 0.646 0.183 0.150 | 0.53 | Ta | 2.36 |
| F34 | 0.85 | 0.667 0.483 0.833 | 0.51 | Ta | 2.32 |
| F32 | 0.85 | 0.479 0.700 0.567 | 0.57 | Sb | 2.12 |

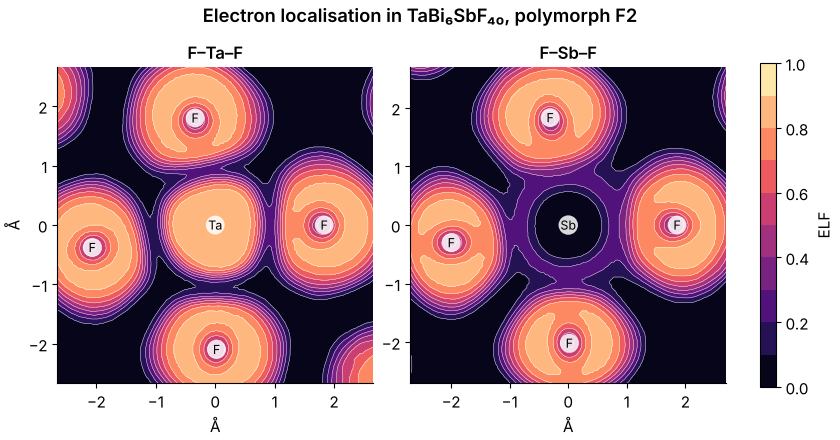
Ordering F2-6 (P1). The electron localisation function of the valence electrons in planes through F–Ta–F and F–Sb–F. Atoms within 0.35 Å of a plane are labelled, and values inside their cores mean nothing. Any specks or ragged edges where the density is low are numerical noise.

VASP averages an electron's electrostatic energy in the smooth density over a small sphere round each nucleus. Between atoms of one element, a lower energy tends to bind the core electrons more tightly. It isn't a core level, which also feels exchange and correlation, and the true shape of the atom's own shells inside its sphere. So calculated core levels can split by more or less. These are VASP's values in eV, with the atoms in order of atomic number.

```
 average (electrostatic) potential at core
       1-121.5875       2-122.4955       3-121.5905       4-121.2987       5-121.3507
       6-121.3614       7-121.3683       8-121.4899       9-121.5064      10-122.3270
      11-121.5673      12-122.3515      13-121.6608      14-121.4731      15-121.3314
      16-121.9913      17-121.4316      18-121.3595      19-122.3009      20-121.3622
      21-121.4127      22-122.2912      23-121.4261      24-121.4637      25-121.2855
      26-121.2747      27-121.4386      28-121.3373      29-121.3163      30-122.6453
      31-121.3874      32-122.6492      33-121.3641      34-122.0106      35-121.4307
      36-121.4687      37-121.5147      38-121.6697      39-122.4834      40-121.4703
      41 -92.9178      42-101.3551      43 -66.9770      44 -66.8727      45 -66.8113
      46 -66.9514      47 -66.7795      48 -66.9390
```

| Site | Energy at the core (eV) | Below the element's mean (eV) | Madelung potential of the Bader charges (V) | Of the nominal charges (V) |
| --- | --- | --- | --- | --- |
| Ta | -101.355 | 0.00 | -28.43 | -45.02 |
| Bi1 | -66.977 | +0.09 | -25.59 | -42.80 |
| Bi2 | -66.873 | -0.02 | -25.87 | -43.19 |
| Bi3 | -66.811 | -0.08 | -25.84 | -42.94 |
| Bi4 | -66.951 | +0.06 | -25.52 | -42.92 |
| Bi5 | -66.779 | -0.11 | -25.89 | -43.06 |
| Bi6 | -66.939 | +0.05 | -25.65 | -42.93 |
| Sb | -92.918 | 0.00 | -30.12 | -45.31 |
| F1 | -121.588 | -0.08 | +6.92 | +12.16 |
| F2 | -122.496 | +0.83 | +10.19 | +16.46 |
| F3 | -121.591 | -0.07 | +6.92 | +12.16 |
| F4 | -121.299 | -0.36 | +6.70 | +11.77 |
| F5 | -121.351 | -0.31 | +6.58 | +11.32 |
| F6 | -121.361 | -0.30 | +6.58 | +11.19 |
| F7 | -121.368 | -0.30 | +6.59 | +11.46 |
| F8 | -121.490 | -0.17 | +6.73 | +11.52 |
| F9 | -121.506 | -0.16 | +6.68 | +11.56 |
| F10 | -122.327 | +0.66 | +10.21 | +16.39 |
| F11 | -121.567 | -0.10 | +7.17 | +12.61 |
| F12 | -122.352 | +0.69 | +10.17 | +16.42 |
| F13 | -121.661 | 0.00 | +6.62 | +11.66 |
| F14 | -121.473 | -0.19 | +6.95 | +11.88 |
| F15 | -121.331 | -0.33 | +6.63 | +11.61 |
| F16 | -121.991 | +0.33 | +8.27 | +12.89 |
| F17 | -121.432 | -0.23 | +7.18 | +12.48 |
| F18 | -121.359 | -0.30 | +8.17 | +12.71 |
| F19 | -122.301 | +0.64 | +10.83 | +16.61 |
| F20 | -121.362 | -0.30 | +6.70 | +11.58 |
| F21 | -121.413 | -0.25 | +8.90 | +13.15 |
| F22 | -122.291 | +0.63 | +10.82 | +16.59 |
| F23 | -121.426 | -0.24 | +8.91 | +13.15 |
| F24 | -121.464 | -0.20 | +6.71 | +11.73 |
| F25 | -121.285 | -0.38 | +8.48 | +12.02 |
| F26 | -121.275 | -0.39 | +8.48 | +12.18 |
| F27 | -121.439 | -0.23 | +6.39 | +11.15 |
| F28 | -121.337 | -0.33 | +6.57 | +11.26 |
| F29 | -121.316 | -0.35 | +6.34 | +11.09 |
| F30 | -122.645 | +0.98 | +11.52 | +17.12 |
| F31 | -121.387 | -0.28 | +7.09 | +12.33 |
| F32 | -122.649 | +0.99 | +11.53 | +17.13 |
| F33 | -121.364 | -0.30 | +8.16 | +12.75 |
| F34 | -122.011 | +0.35 | +8.27 | +12.87 |
| F35 | -121.431 | -0.23 | +6.77 | +11.87 |
| F36 | -121.469 | -0.19 | +6.96 | +11.80 |
| F37 | -121.515 | -0.15 | +7.07 | +12.45 |
| F38 | -121.670 | +0.01 | +6.61 | +11.70 |
| F39 | -122.483 | +0.82 | +10.13 | +16.37 |
| F40 | -121.470 | -0.19 | +6.57 | +11.22 |

The Madelung potentials are Ewald sums over point charges at the other nuclei. A higher one binds electrons more tightly, but it leaves out the atom's own charge and the shapes of its neighbours, so it need not follow small shifts. Their energy, E = ½ Σ qV, is -8.81 eV per atom with the Bader charges and -23.51 with the nominal ones.

### Means over the orderings

The weights are scaled to add to one: 0.766 and 0.234. The spread is the weighted standard deviation.

| Element | Bader charge (e) | Spread between orderings (e) | Volume (Å³) |
| --- | --- | --- | --- |
| Ta | +3.193 | 0.003 | 9.11 |
| Bi | +2.973 | 0.000 | 12.00 |
| Sb | +3.338 | 0.004 | 8.56 |
| F | -0.609 | 0.000 | 14.45 |

| Pair | Distance (Å) | Least density (e/Å³) | Orderings that have it |
| --- | --- | --- | --- |
| Ta–F | 1.930 | 0.957 | F2-1 (P1) and F2-6 (P1) |
| Sb–F | 1.916 | 0.895 | F2-1 (P1) and F2-6 (P1) |
| Bi–F | 2.027 | 0.805 | F2-1 (P1) and F2-6 (P1) |

## Thermal expansion and heat capacity of polymorph F2

The phonons here are calculated in the learned interatomic potential that was used for the structure search.

A harmonic crystal doesn't expand. A real one does because its frequencies change with strain, so that straining it can lower the phonons' free energy at the cost of some elastic energy. Two routes are taken. The first expands to first order about the static structure, which gives every direction. The second finds the least of the free energy over several volumes, which also gives the bulk modulus against temperature, but it keeps the static shape of the cell at each volume. Neither includes the change of frequency that the phonons' own amplitudes bring.

Polymorph F2 is an ensemble of orderings. The values are for ordering F2-1 (P1, 48 atoms), ordering F2-6 (P1, 48 atoms) and ordering F2-8 (P1, 48 atoms), which stand for 65%, 20% and 15% of its weight at 300 K, each for itself and for any uncalculated orderings that are assigned to it. Its values are their averages with those weights, scaled to add up to one, at every temperature, and a spread is their weighted standard deviation. Each is a periodic ordering, so disorder within a crystal isn't included.

### Ordering F2-1

The ordering (P1, 48 atoms) was taken from DFT and relaxed again in the learned potential, since phonons need a structure at rest in the forces that are used. Its volume went from 13.912 to 14.270 Å³ per atom, a change of 2.6%, and the furthest that an atom moved within the cell was 0.107 Å. The conventional cell is then a = 7.625, b = 9.950 and c = 10.098 Å, with α = 71.1°, β = 83.9° and γ = 70.9°.

The force constants come from moving each of the 48 atoms of the primitive cell by ±0.02 Å along three axes, in a supercell of 2880 atoms whose shortest repeat is 37.1 Å. On a mesh of 8×6×6 wave vectors, which avoids Γ, the frequencies reach 23.03 THz and average 8.55 THz. As interpolated, the lowest is imaginary, at 0.17i THz, and the 0.00% of the modes that are imaginary or under 0.1 THz are left out of every sum.

The softest interpolated modes were calculated again in supercells that hold their wave vectors, which are given in the conventional cell's reciprocal axes.

| q | Atoms in the supercell | Lowest mode as interpolated (THz) | Calculated directly (THz) |
| --- | --- | --- | --- |
| (−1/18, 1/9, 1/9) | 864 | 0.17i | 0.25 |
| (0, 0, 1/8) | 384 | 0.07i | 0.16 |

The mesh's modes are spread as follows, per atom of the crystal. Each mode is divided among the elements by their shares of its kinetic energy.

| Frequency (THz) | All | F | Sb | Ta | Bi |
| --- | --- | --- | --- | --- | --- |
| 0.00 to 0.77 | 0.0250 | 0.0082 | 0.0011 | 0.0020 | 0.0137 |
| 0.77 to 1.54 | 0.2269 | 0.0737 | 0.0095 | 0.0156 | 0.1281 |
| 1.54 to 2.30 | 0.1441 | 0.0684 | 0.0094 | 0.0081 | 0.0582 |
| 2.30 to 3.07 | 0.2435 | 0.2123 | 0.0069 | 0.0044 | 0.0199 |
| 3.07 to 3.84 | 0.2299 | 0.1987 | 0.0024 | 0.0075 | 0.0213 |
| 3.84 to 4.61 | 0.2040 | 0.1724 | 0.0039 | 0.0054 | 0.0224 |
| 4.61 to 5.37 | 0.1752 | 0.1601 | 0.0019 | 0.0015 | 0.0117 |
| 5.37 to 6.14 | 0.2245 | 0.2035 | 0.0011 | 0.0019 | 0.0181 |
| 6.14 to 6.91 | 0.2082 | 0.1871 | 0.0009 | 0.0037 | 0.0165 |
| 6.91 to 7.68 | 0.2261 | 0.2060 | 0.0006 | 0.0042 | 0.0154 |
| 7.68 to 8.45 | 0.1001 | 0.0936 | 0.0034 | 0.0003 | 0.0028 |
| 8.45 to 9.21 | 0.0757 | 0.0655 | 0.0081 | 0.0001 | 0.0020 |
| 9.21 to 9.98 | 0.0417 | 0.0385 | 0.0000 | 0.0000 | 0.0032 |
| 9.98 to 10.75 | 0.0417 | 0.0384 | 0.0019 | 0.0000 | 0.0013 |
| 12.28 to 13.05 | 0.0208 | 0.0204 | 0.0000 | 0.0000 | 0.0004 |
| 13.05 to 13.82 | 0.0341 | 0.0336 | 0.0001 | 0.0000 | 0.0005 |
| 13.82 to 14.59 | 0.0286 | 0.0282 | 0.0001 | 0.0000 | 0.0004 |
| 14.59 to 15.35 | 0.0385 | 0.0377 | 0.0003 | 0.0001 | 0.0004 |
| 15.35 to 16.12 | 0.0354 | 0.0347 | 0.0001 | 0.0001 | 0.0005 |
| 16.12 to 16.89 | 0.0091 | 0.0089 | 0.0000 | 0.0001 | 0.0001 |
| 16.89 to 17.66 | 0.0810 | 0.0809 | 0.0000 | 0.0000 | 0.0001 |
| 17.66 to 18.43 | 0.1040 | 0.1030 | 0.0000 | 0.0000 | 0.0010 |
| 18.43 to 19.19 | 0.1956 | 0.1760 | 0.0000 | 0.0001 | 0.0195 |
| 19.19 to 19.96 | 0.1194 | 0.1023 | 0.0000 | 0.0002 | 0.0168 |
| 19.96 to 20.73 | 0.0417 | 0.0376 | 0.0006 | 0.0031 | 0.0005 |
| 20.73 to 21.50 | 0.0577 | 0.0518 | 0.0044 | 0.0013 | 0.0002 |
| 21.50 to 22.26 | 0.0362 | 0.0305 | 0.0035 | 0.0020 | 0.0001 |
| 22.26 to 23.03 | 0.0311 | 0.0281 | 0.0021 | 0.0008 | 0.0001 |

#### Heat capacity and entropy

With x = hν/kT, a mode adds k·x²eˣ/(eˣ − 1)² to the heat capacity, k[x/(eˣ − 1) − ln(1 − e⁻ˣ)] to the entropy, and hν/2 + kT ln(1 − e⁻ˣ) to the free energy. These are averaged over the mesh, and given per atom. The mean square frequency is 116.21 THz², which corresponds to a Debye temperature of (h/k)·√(5⟨ν²⟩/3) = 668 K.

| T (K) | Free energy (meV) | Energy (meV) | Entropy (k) | Cv (k) | Cv (J/(g K)) |
| --- | --- | --- | --- | --- | --- |
| 0 | 53.06 | 53.06 | 0.0000 | 0.0000 | 0.0000 |
| 30 | 52.90 | 53.41 | 0.1995 | 0.3716 | 0.0640 |
| 40 | 52.67 | 53.81 | 0.3313 | 0.5539 | 0.0954 |
| 50 | 52.32 | 54.37 | 0.4743 | 0.7328 | 0.1263 |
| 75 | 50.90 | 56.39 | 0.8491 | 1.1275 | 0.1942 |
| 100 | 48.67 | 59.16 | 1.2167 | 1.4272 | 0.2459 |
| 125 | 45.67 | 62.48 | 1.5606 | 1.6543 | 0.2850 |
| 150 | 41.97 | 66.25 | 1.8788 | 1.8358 | 0.3163 |
| 200 | 32.62 | 74.80 | 2.4474 | 2.1156 | 0.3645 |
| 250 | 20.98 | 84.37 | 2.9426 | 2.3193 | 0.3996 |
| 300 | 7.34 | 94.70 | 3.3793 | 2.4681 | 0.4252 |
| 350 | −8.07 | 105.58 | 3.7684 | 2.5771 | 0.4440 |
| 400 | −25.07 | 116.87 | 4.1180 | 2.6580 | 0.4579 |
| 450 | −43.51 | 128.46 | 4.4348 | 2.7190 | 0.4684 |
| 500 | −63.25 | 140.28 | 4.7238 | 2.7656 | 0.4765 |
| 600 | −106.21 | 164.42 | 5.2342 | 2.8307 | 0.4877 |
| 700 | −153.26 | 189.00 | 5.6740 | 2.8725 | 0.4949 |
| 800 | −203.85 | 213.88 | 6.0595 | 2.9008 | 0.4998 |
| 900 | −257.57 | 238.97 | 6.4024 | 2.9207 | 0.5032 |
| 1000 | −314.09 | 264.21 | 6.7109 | 2.9352 | 0.5057 |

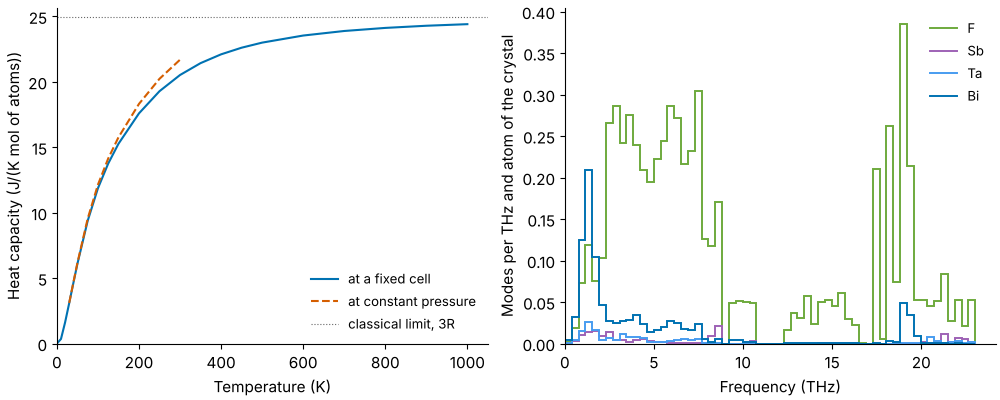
The lattice's heat capacity in ordering F2-1 (left), and the density of the phonons from which it comes, divided among the elements by their shares of each mode's kinetic energy (right). The curve at constant pressure ends before the strain from warming passes 1.7% in the mean or 3% in one direction.

#### Stiffness

The cell was strained by ±0.6% in each of the six Voigt directions, with shears as engineering strains, and its atoms were relaxed each time. x, y and z are the Cartesian axes in which the conventional cell's unit vectors are a = (1.000, 0.000, 0.000), b = (0.326, 0.945, 0.001), c = (0.106, 0.306, 0.946). Stresses are in GPa, and positive in tension.

| Strain | xx | yy | zz | yz | xz | xy | Energy (meV/atom) | Largest shift (Å) |
| --- | --- | --- | --- | --- | --- | --- | --- | --- |
| +xx | 0.201 | 0.040 | 0.042 | 0.004 | 0.006 | −0.015 | 0.054 | 0.020 |
| −xx | −0.223 | −0.044 | −0.048 | −0.004 | −0.007 | 0.016 | 0.058 | 0.019 |
| +yy | 0.041 | 0.155 | 0.016 | 0.010 | −0.002 | −0.003 | 0.042 | 0.012 |
| −yy | −0.044 | −0.173 | −0.019 | −0.011 | 0.003 | 0.004 | 0.045 | 0.012 |
| +zz | 0.042 | 0.016 | 0.182 | 0.003 | 0.000 | −0.010 | 0.049 | 0.015 |
| −zz | −0.048 | −0.019 | −0.202 | −0.002 | 0.000 | 0.011 | 0.053 | 0.015 |
| +yz | 0.003 | 0.010 | 0.001 | 0.056 | −0.015 | −0.001 | 0.014 | 0.010 |
| −yz | −0.004 | −0.011 | −0.004 | −0.056 | 0.015 | 0.001 | 0.015 | 0.010 |
| +xz | 0.005 | −0.003 | −0.003 | −0.016 | 0.096 | 0.007 | 0.025 | 0.014 |
| −xz | −0.008 | 0.002 | −0.004 | 0.015 | −0.096 | −0.007 | 0.025 | 0.014 |
| +xy | −0.017 | −0.005 | −0.012 | −0.001 | 0.007 | 0.070 | 0.018 | 0.011 |
| −xy | 0.014 | 0.002 | 0.010 | 0.001 | −0.007 | −0.071 | 0.018 | 0.011 |

Each column of the stiffness is the difference between two such stresses over 0.012. So C₁₁ = (0.201 − (−0.223))/0.012 = 35.3 GPa. Making the matrix symmetric and giving it the relaxed structure's symmetry changes no entry by more than 0.1 GPa.

| C (GPa) | xx | yy | zz | yz | xz | xy |
| --- | --- | --- | --- | --- | --- | --- |
| xx | 35.3 | 7.0 | 7.5 | 0.6 | 1.1 | −2.6 |
| yy | 7.0 | 27.4 | 2.9 | 1.7 | −0.4 | −0.5 |
| zz | 7.5 | 2.9 | 32.0 | 0.4 | 0.1 | −1.8 |
| yz | 0.6 | 1.7 | 0.4 | 9.4 | −2.6 | −0.2 |
| xz | 1.1 | −0.4 | 0.1 | −2.6 | 16.0 | 1.2 |
| xy | −2.6 | −0.5 | −1.8 | −0.2 | 1.2 | 11.8 |

Its least eigenvalue is 8.4 GPa, so it resists every strain. Its inverse is the compliance S, and one over the sum of S's upper left nine entries is the static bulk modulus under even pressure, 13.7 GPa.

#### Grüneisen parameters

The force constants were calculated again in each of the twelve strained cells. A mode with eigenvector e and angular frequency ω then has γᵢ = −⟨e|∂D/∂εᵢ|e⟩/(2ω²) = −∂ln ω/∂εᵢ, where D is the dynamical matrix, and its volume parameter is the mean of γ along x, y and z. The optical modes at Γ are these. Modes within 0.005 THz share their mean. No separate long-range electric term is added to the phonons, so the splitting of longitudinal from transverse optical modes is missing at Γ and rough near it.

| Mode | THz | Mostly | γ xx | γ yy | γ zz | γ volume |
| --- | --- | --- | --- | --- | --- | --- |
| 4 | 1.03 | Bi 54% | 3.80 | 2.14 | 8.09 | 4.67 |
| 5 | 1.10 | Bi 56% | 3.27 | 3.68 | 2.55 | 3.17 |
| 6 | 1.19 | Bi 53% | 2.55 | 3.00 | 3.78 | 3.11 |
| 7 | 1.24 | Bi 49% | 2.06 | 2.15 | 3.05 | 2.42 |
| 8 | 1.25 | Bi 64% | 2.06 | 2.15 | 3.05 | 2.42 |
| 9 | 1.34 | Bi 60% | 4.37 | 2.89 | 2.05 | 3.11 |
| 10 | 1.48 | Bi 63% | 2.00 | 5.73 | 1.28 | 3.00 |
| 11 | 1.54 | F 38% | 2.46 | 4.32 | 2.36 | 3.05 |
| 12 | 1.57 | Bi 49% | 2.87 | 2.99 | 1.93 | 2.60 |
| 13 | 1.58 | Bi 65% | 1.39 | 5.04 | 1.45 | 2.63 |
| 14 | 1.69 | Bi 55% | 2.49 | 2.57 | 1.85 | 2.30 |
| 15 | 1.74 | Bi 62% | 1.51 | 1.47 | 3.83 | 2.27 |
| 16 | 1.81 | Bi 45% | 2.24 | 2.43 | 2.71 | 2.46 |
| 17 | 2.08 | F 93% | −0.33 | 1.49 | 5.21 | 2.12 |
| 18 | 2.19 | F 59% | 1.85 | 1.73 | 2.47 | 2.01 |
| 19 | 2.25 | F 54% | 0.88 | 1.33 | 1.98 | 1.40 |
| 20 | 2.31 | F 68% | 1.66 | 2.20 | 2.78 | 2.21 |
| 21 | 2.36 | F 84% | 1.31 | 2.62 | 3.08 | 2.34 |
| 22 | 2.38 | F 84% | 1.77 | 1.98 | 2.60 | 2.12 |
| 23 | 2.46 | F 73% | 2.13 | 2.44 | 2.64 | 2.40 |
| 24 | 2.46 | F 92% | 2.13 | 2.44 | 2.64 | 2.40 |
| 25 | 2.72 | F 92% | 2.32 | 1.76 | 2.33 | 2.14 |
| 26 | 2.76 | F 87% | 2.47 | 2.60 | 1.14 | 2.07 |
| 27 | 2.80 | F 89% | 1.70 | 1.86 | 1.42 | 1.66 |
| 28 | 2.88 | F 90% | 2.17 | 2.04 | 1.58 | 1.93 |
| 29 | 2.91 | F 89% | 2.21 | 2.04 | 1.36 | 1.87 |
| 30 | 3.00 | F 85% | 1.68 | 2.21 | 1.58 | 1.83 |
| 31 | 3.11 | F 87% | 2.37 | 2.33 | 1.20 | 1.97 |
| 32 | 3.18 | F 96% | 2.53 | 2.92 | 1.49 | 2.31 |
| 33 | 3.21 | F 80% | 1.98 | 1.24 | 1.62 | 1.61 |
| 34 | 3.33 | F 90% | 0.69 | 1.71 | 0.54 | 0.98 |
| 35 | 3.36 | F 90% | 1.59 | 1.90 | 1.19 | 1.56 |
| 36 | 3.40 | F 63% | 1.51 | 0.95 | 0.92 | 1.12 |
| 37 | 3.44 | F 91% | 1.63 | 1.27 | 1.66 | 1.52 |
| 38 | 3.57 | F 95% | 1.35 | 2.03 | 1.43 | 1.60 |
| 39 | 3.65 | F 96% | 1.75 | 1.36 | 1.45 | 1.52 |
| 40 | 3.68 | F 96% | 1.79 | 1.49 | 1.24 | 1.51 |
| 41 | 3.73 | F 89% | 1.25 | 1.18 | 1.53 | 1.32 |
| 42 | 3.79 | F 89% | 1.08 | 0.94 | 0.61 | 0.88 |
| 43 | 3.93 | F 77% | 1.18 | 1.01 | 0.91 | 1.03 |
| 44 | 3.99 | F 76% | 1.19 | 1.06 | 1.00 | 1.08 |
| 45 | 4.01 | F 79% | 1.50 | 0.86 | 0.97 | 1.11 |
| 46 | 4.11 | F 90% | 1.76 | 0.69 | 1.29 | 1.25 |
| 47 | 4.19 | F 91% | 1.68 | 0.86 | 1.29 | 1.28 |
| 48 | 4.22 | F 90% | 1.26 | 0.77 | 0.87 | 0.97 |
| 49 | 4.25 | F 65% | 0.99 | 0.58 | 0.86 | 0.81 |
| 50 | 4.41 | F 87% | 0.88 | 0.44 | 0.79 | 0.71 |
| 51 | 4.52 | F 88% | 0.93 | 0.95 | 0.82 | 0.90 |
| 52 | 4.57 | F 90% | 0.75 | 0.73 | 0.53 | 0.67 |
| 53 | 4.63 | F 77% | 0.88 | 0.30 | 0.66 | 0.61 |
| 54 | 4.73 | F 84% | 0.33 | 0.41 | 0.34 | 0.36 |
| 55 | 4.82 | F 95% | 1.03 | 0.62 | 0.68 | 0.78 |
| 56 | 5.02 | F 93% | 0.74 | 0.49 | 0.71 | 0.65 |
| 57 | 5.04 | F 92% | 0.44 | 0.28 | 0.60 | 0.44 |
| 58 | 5.17 | F 96% | 0.97 | 0.71 | 0.47 | 0.71 |
| 59 | 5.25 | F 85% | 0.76 | 0.67 | 0.37 | 0.60 |
| 60 | 5.32 | F 92% | 0.63 | 0.51 | 0.19 | 0.44 |
| 61 | 5.37 | F 93% | 0.27 | 0.40 | 0.61 | 0.43 |
| 62 | 5.44 | F 90% | 0.59 | 0.56 | 0.19 | 0.45 |
| 63 | 5.55 | F 93% | 0.44 | 0.63 | 0.41 | 0.49 |
| 64 | 5.67 | F 87% | 0.32 | 0.33 | 0.33 | 0.33 |
| 65 | 5.69 | F 93% | 0.38 | 0.32 | 0.41 | 0.37 |
| 66 | 5.72 | F 89% | 0.23 | 0.28 | 0.36 | 0.29 |
| 67 | 5.87 | F 92% | 0.56 | 0.34 | 0.47 | 0.46 |
| 68 | 5.88 | F 93% | 0.39 | 0.36 | 0.59 | 0.45 |
| 69 | 5.95 | F 87% | 0.26 | 0.28 | 0.03 | 0.19 |
| 70 | 6.01 | F 88% | 0.32 | 0.24 | 0.40 | 0.32 |
| 71 | 6.02 | F 88% | 0.35 | 0.44 | 0.50 | 0.43 |
| 72 | 6.13 | F 91% | 0.53 | 0.32 | 0.44 | 0.43 |
| 73 | 6.16 | F 91% | 0.32 | 0.42 | −0.02 | 0.24 |
| 74 | 6.29 | F 91% | 0.30 | 0.54 | 0.21 | 0.35 |
| 75 | 6.33 | F 91% | 0.36 | 0.47 | 0.32 | 0.39 |
| 76 | 6.45 | F 92% | 0.42 | 0.39 | 0.25 | 0.35 |
| 77 | 6.49 | F 88% | 0.43 | 0.31 | 0.50 | 0.41 |
| 78 | 6.68 | F 90% | 0.43 | 0.41 | 0.19 | 0.34 |
| 79 | 6.71 | F 89% | 0.27 | 0.45 | 0.20 | 0.31 |
| 80 | 6.79 | F 90% | 0.44 | 0.61 | 0.49 | 0.51 |
| 81 | 6.88 | F 86% | 0.00 | 0.30 | 0.38 | 0.23 |
| 82 | 6.93 | F 94% | 0.13 | 0.35 | 0.05 | 0.18 |
| 83 | 6.99 | F 92% | 0.50 | 0.30 | 0.24 | 0.35 |
| 84 | 7.06 | F 95% | 0.35 | 0.38 | 0.24 | 0.32 |
| 85 | 7.10 | F 93% | 0.31 | 0.36 | 0.33 | 0.33 |
| 86 | 7.17 | F 87% | 0.31 | 0.34 | 0.35 | 0.33 |
| 87 | 7.37 | F 93% | 0.33 | 0.32 | 0.36 | 0.33 |
| 88 | 7.43 | F 85% | 0.53 | 0.26 | 0.53 | 0.44 |
| 89 | 7.46 | F 94% | 0.45 | 0.37 | 0.38 | 0.40 |
| 90 | 7.53 | F 95% | 0.33 | 0.29 | 0.29 | 0.30 |
| 91 | 7.59 | F 97% | 0.41 | 0.56 | 0.11 | 0.36 |
| 92 | 7.67 | F 89% | 0.43 | 0.39 | 0.58 | 0.47 |
| 93 | 7.75 | F 96% | 0.58 | 0.42 | 0.48 | 0.49 |
| 94 | 7.91 | F 98% | 0.52 | 0.56 | 0.61 | 0.56 |
| 95 | 8.18 | F 90% | 0.11 | 0.25 | 0.20 | 0.18 |
| 96 | 8.21 | F 94% | 0.17 | 0.19 | 0.44 | 0.26 |
| 97 | 8.45 | F 85% | 0.21 | 0.31 | 0.25 | 0.26 |
| 98 | 8.46 | F 97% | 0.34 | 0.34 | 0.22 | 0.30 |
| 99 | 8.58 | F 84% | 0.23 | 0.22 | 0.26 | 0.24 |
| 100 | 8.59 | F 80% | 0.21 | 0.15 | 0.33 | 0.23 |
| 101 | 9.59 | F 92% | 0.44 | 0.38 | 0.25 | 0.36 |
| 102 | 9.68 | F 93% | 0.35 | 0.31 | 0.16 | 0.28 |
| 103 | 10.21 | F 93% | 0.34 | 0.26 | 0.23 | 0.28 |
| 104 | 10.62 | F 91% | 0.29 | 0.20 | 0.18 | 0.22 |
| 105 | 12.62 | F 98% | 0.76 | 0.15 | 0.34 | 0.42 |
| 106 | 13.31 | F 99% | 0.45 | 0.04 | 0.18 | 0.22 |
| 107 | 13.83 | F 97% | 0.48 | 0.02 | 0.28 | 0.26 |
| 108 | 14.12 | F 100% | 0.61 | 0.14 | 0.31 | 0.35 |
| 109 | 14.79 | F 97% | 0.26 | 0.03 | 0.16 | 0.15 |
| 110 | 14.96 | F 99% | 0.46 | 0.07 | 0.24 | 0.26 |
| 111 | 15.34 | F 99% | 0.44 | 0.18 | 0.41 | 0.34 |
| 112 | 15.86 | F 98% | 0.34 | 0.09 | 0.36 | 0.26 |
| 113 | 17.30 | F 100% | 0.04 | 0.03 | 0.09 | 0.05 |
| 114 | 17.35 | F 100% | 0.03 | 0.03 | 0.08 | 0.05 |
| 115 | 17.49 | F 100% | 0.03 | 0.10 | 0.05 | 0.06 |
| 116 | 17.57 | F 100% | 0.01 | 0.10 | 0.09 | 0.06 |
| 117 | 18.16 | F 98% | 0.05 | 0.10 | 0.06 | 0.07 |
| 118 | 18.29 | F 98% | 0.07 | 0.09 | 0.08 | 0.08 |
| 119 | 18.33 | F 100% | 0.08 | 0.09 | 0.09 | 0.09 |
| 120 | 18.41 | F 100% | 0.11 | 0.08 | 0.10 | 0.10 |
| 121 | 18.42 | F 99% | 0.13 | 0.10 | 0.12 | 0.12 |
| 122 | 18.46 | F 100% | 0.12 | 0.12 | 0.12 | 0.12 |
| 123 | 18.80 | F 87% | 0.08 | 0.05 | 0.05 | 0.06 |
| 124 | 18.84 | F 90% | 0.10 | 0.05 | 0.10 | 0.09 |
| 125 | 18.86 | F 94% | 0.12 | 0.09 | 0.10 | 0.10 |
| 126 | 18.94 | F 90% | 0.13 | 0.08 | 0.10 | 0.10 |
| 127 | 18.96 | F 88% | 0.12 | 0.06 | 0.09 | 0.09 |
| 128 | 19.03 | F 86% | 0.07 | 0.04 | 0.06 | 0.05 |
| 129 | 19.09 | F 86% | 0.04 | 0.10 | 0.07 | 0.07 |
| 130 | 19.13 | F 88% | 0.14 | 0.06 | 0.08 | 0.09 |
| 131 | 19.17 | F 87% | 0.12 | 0.09 | 0.04 | 0.08 |
| 132 | 19.22 | F 86% | 0.07 | 0.07 | 0.07 | 0.07 |
| 133 | 19.31 | F 86% | 0.05 | 0.07 | 0.12 | 0.08 |
| 134 | 19.36 | F 86% | 0.06 | 0.06 | 0.04 | 0.05 |
| 135 | 19.49 | F 85% | 0.06 | 0.10 | 0.08 | 0.08 |
| 136 | 19.63 | F 85% | 0.07 | 0.07 | 0.07 | 0.07 |
| 137 | 20.10 | F 97% | 0.07 | 0.07 | 0.06 | 0.07 |
| 138 | 20.43 | F 83% | 0.01 | 0.01 | −0.02 | 0.00 |
| 139 | 20.80 | F 94% | 0.02 | 0.03 | 0.00 | 0.01 |
| 140 | 21.21 | F 90% | 0.08 | 0.04 | 0.07 | 0.06 |
| 141 | 21.44 | F 85% | 0.14 | 0.05 | 0.02 | 0.07 |
| 142 | 21.87 | F 87% | 0.09 | 0.06 | 0.03 | 0.06 |
| 143 | 22.23 | F 78% | 0.07 | 0.04 | 0.06 | 0.06 |
| 144 | 22.98 | F 97% | 0.04 | 0.05 | 0.03 | 0.04 |

Over the whole mesh, with the branches numbered by frequency at each wave vector:

| Branch | Range (THz) | Mean γ | Its standard deviation | Heat capacity at 300 K (k) | Mostly |
| --- | --- | --- | --- | --- | --- |
| 1 | 0.17i to 0.98 | 3.52 | 1.66 | 0.992 | Bi 55% |
| 2 | 0.21 to 1.04 | 3.24 | 0.50 | 0.999 | Bi 56% |
| 3 | 0.28 to 1.12 | 3.45 | 0.58 | 0.998 | Bi 56% |
| 4 | 0.84 to 1.19 | 3.24 | 0.39 | 0.998 | Bi 56% |
| 5 | 0.95 to 1.22 | 3.17 | 0.38 | 0.997 | Bi 55% |
| 6 | 0.97 to 1.26 | 3.16 | 0.37 | 0.997 | Bi 56% |
| 7 | 1.07 to 1.33 | 2.91 | 0.35 | 0.997 | Bi 58% |
| 8 | 1.20 to 1.38 | 2.92 | 0.30 | 0.996 | Bi 59% |
| 9 | 1.25 to 1.44 | 2.76 | 0.32 | 0.996 | Bi 59% |
| 10 | 1.34 to 1.48 | 2.73 | 0.29 | 0.996 | Bi 57% |
| 11 | 1.37 to 1.53 | 2.72 | 0.29 | 0.995 | Bi 55% |
| 12 | 1.44 to 1.57 | 2.69 | 0.36 | 0.995 | Bi 54% |
| 13 | 1.47 to 1.62 | 2.60 | 0.26 | 0.995 | Bi 53% |
| 14 | 1.51 to 1.69 | 2.48 | 0.28 | 0.994 | Bi 47% |
| 15 | 1.59 to 1.75 | 2.51 | 0.35 | 0.994 | Bi 46% |
| 16 | 1.67 to 1.82 | 2.42 | 0.19 | 0.993 | Bi 51% |
| 17 | 2.03 to 2.20 | 1.79 | 0.23 | 0.990 | F 54% |
| 18 | 2.15 to 2.26 | 2.03 | 0.16 | 0.990 | F 65% |
| 19 | 2.23 to 2.34 | 2.06 | 0.17 | 0.989 | F 70% |
| 20 | 2.29 to 2.41 | 2.16 | 0.23 | 0.988 | F 76% |
| 21 | 2.33 to 2.49 | 2.27 | 0.24 | 0.988 | F 83% |
| 22 | 2.37 to 2.57 | 2.28 | 0.25 | 0.987 | F 84% |
| 23 | 2.42 to 2.61 | 2.32 | 0.16 | 0.987 | F 87% |
| 24 | 2.48 to 2.72 | 2.35 | 0.23 | 0.986 | F 90% |
| 25 | 2.58 to 2.76 | 2.14 | 0.15 | 0.985 | F 91% |
| 26 | 2.66 to 2.82 | 2.11 | 0.14 | 0.984 | F 90% |
| 27 | 2.73 to 2.87 | 2.03 | 0.14 | 0.983 | F 90% |
| 28 | 2.80 to 2.93 | 1.86 | 0.16 | 0.983 | F 88% |
| 29 | 2.87 to 2.98 | 1.95 | 0.18 | 0.982 | F 89% |
| 30 | 2.91 to 3.04 | 1.86 | 0.18 | 0.981 | F 88% |
| 31 | 2.99 to 3.13 | 1.79 | 0.18 | 0.980 | F 89% |
| 32 | 3.07 to 3.19 | 1.69 | 0.16 | 0.979 | F 89% |
| 33 | 3.14 to 3.25 | 1.54 | 0.12 | 0.978 | F 86% |
| 34 | 3.22 to 3.37 | 1.33 | 0.12 | 0.977 | F 84% |
| 35 | 3.29 to 3.42 | 1.32 | 0.11 | 0.976 | F 82% |
| 36 | 3.37 to 3.49 | 1.37 | 0.11 | 0.975 | F 84% |
| 37 | 3.42 to 3.53 | 1.42 | 0.11 | 0.975 | F 86% |
| 38 | 3.48 to 3.59 | 1.45 | 0.09 | 0.974 | F 87% |
| 39 | 3.54 to 3.67 | 1.38 | 0.11 | 0.973 | F 89% |
| 40 | 3.61 to 3.75 | 1.37 | 0.09 | 0.972 | F 89% |
| 41 | 3.70 to 3.84 | 1.32 | 0.10 | 0.971 | F 87% |
| 42 | 3.78 to 3.88 | 1.19 | 0.14 | 0.969 | F 86% |
| 43 | 3.81 to 3.96 | 1.17 | 0.11 | 0.968 | F 83% |
| 44 | 3.87 to 4.01 | 1.16 | 0.10 | 0.967 | F 84% |
| 45 | 3.95 to 4.08 | 1.13 | 0.10 | 0.966 | F 84% |
| 46 | 4.03 to 4.15 | 1.13 | 0.13 | 0.965 | F 85% |
| 47 | 4.08 to 4.26 | 1.01 | 0.14 | 0.964 | F 83% |
| 48 | 4.19 to 4.30 | 0.91 | 0.08 | 0.962 | F 76% |
| 49 | 4.25 to 4.37 | 0.90 | 0.10 | 0.961 | F 85% |
| 50 | 4.34 to 4.47 | 0.83 | 0.09 | 0.959 | F 90% |
| 51 | 4.42 to 4.57 | 0.78 | 0.09 | 0.958 | F 89% |
| 52 | 4.51 to 4.67 | 0.69 | 0.06 | 0.956 | F 87% |
| 53 | 4.61 to 4.78 | 0.68 | 0.07 | 0.954 | F 89% |
| 54 | 4.75 to 4.86 | 0.74 | 0.11 | 0.952 | F 92% |
| 55 | 4.84 to 4.95 | 0.68 | 0.11 | 0.950 | F 92% |
| 56 | 4.93 to 5.05 | 0.60 | 0.05 | 0.949 | F 93% |
| 57 | 5.05 to 5.18 | 0.53 | 0.07 | 0.946 | F 91% |
| 58 | 5.13 to 5.28 | 0.54 | 0.06 | 0.944 | F 91% |
| 59 | 5.22 to 5.36 | 0.50 | 0.06 | 0.943 | F 93% |
| 60 | 5.28 to 5.43 | 0.48 | 0.06 | 0.941 | F 92% |
| 61 | 5.35 to 5.49 | 0.47 | 0.06 | 0.940 | F 90% |
| 62 | 5.42 to 5.53 | 0.49 | 0.06 | 0.938 | F 90% |
| 63 | 5.52 to 5.61 | 0.43 | 0.06 | 0.936 | F 90% |
| 64 | 5.59 to 5.74 | 0.43 | 0.08 | 0.934 | F 93% |
| 65 | 5.68 to 5.80 | 0.35 | 0.08 | 0.933 | F 92% |
| 66 | 5.74 to 5.88 | 0.35 | 0.07 | 0.931 | F 91% |
| 67 | 5.81 to 5.93 | 0.33 | 0.08 | 0.930 | F 90% |
| 68 | 5.87 to 5.98 | 0.31 | 0.07 | 0.928 | F 89% |
| 69 | 5.95 to 6.06 | 0.36 | 0.07 | 0.927 | F 91% |
| 70 | 6.00 to 6.14 | 0.34 | 0.06 | 0.925 | F 89% |
| 71 | 6.06 to 6.17 | 0.34 | 0.05 | 0.924 | F 90% |
| 72 | 6.13 to 6.26 | 0.36 | 0.06 | 0.922 | F 90% |
| 73 | 6.20 to 6.29 | 0.37 | 0.07 | 0.921 | F 90% |
| 74 | 6.25 to 6.37 | 0.38 | 0.06 | 0.919 | F 90% |
| 75 | 6.33 to 6.43 | 0.39 | 0.06 | 0.918 | F 90% |
| 76 | 6.39 to 6.51 | 0.41 | 0.06 | 0.916 | F 90% |
| 77 | 6.49 to 6.64 | 0.38 | 0.06 | 0.913 | F 89% |
| 78 | 6.54 to 6.72 | 0.40 | 0.07 | 0.911 | F 90% |
| 79 | 6.66 to 6.80 | 0.35 | 0.06 | 0.909 | F 90% |
| 80 | 6.75 to 6.88 | 0.35 | 0.09 | 0.906 | F 90% |
| 81 | 6.85 to 6.94 | 0.30 | 0.05 | 0.905 | F 91% |
| 82 | 6.93 to 7.03 | 0.30 | 0.03 | 0.902 | F 92% |
| 83 | 6.97 to 7.12 | 0.31 | 0.05 | 0.900 | F 91% |
| 84 | 7.06 to 7.18 | 0.33 | 0.03 | 0.898 | F 91% |
| 85 | 7.11 to 7.26 | 0.33 | 0.03 | 0.896 | F 91% |
| 86 | 7.17 to 7.38 | 0.31 | 0.03 | 0.894 | F 89% |
| 87 | 7.28 to 7.40 | 0.33 | 0.03 | 0.892 | F 91% |
| 88 | 7.39 to 7.47 | 0.36 | 0.03 | 0.890 | F 90% |
| 89 | 7.46 to 7.53 | 0.37 | 0.03 | 0.888 | F 90% |
| 90 | 7.52 to 7.59 | 0.32 | 0.02 | 0.887 | F 92% |
| 91 | 7.57 to 7.66 | 0.39 | 0.03 | 0.885 | F 93% |
| 92 | 7.66 to 7.70 | 0.44 | 0.02 | 0.883 | F 91% |
| 93 | 7.74 to 7.81 | 0.52 | 0.01 | 0.880 | F 96% |
| 94 | 7.83 to 7.91 | 0.54 | 0.01 | 0.878 | F 98% |
| 95 | 8.15 to 8.22 | 0.20 | 0.02 | 0.869 | F 91% |
| 96 | 8.19 to 8.25 | 0.26 | 0.02 | 0.868 | F 92% |
| 97 | 8.43 to 8.47 | 0.27 | 0.02 | 0.861 | F 93% |
| 98 | 8.46 to 8.50 | 0.29 | 0.02 | 0.860 | F 96% |
| 99 | 8.55 to 8.63 | 0.25 | 0.02 | 0.857 | F 83% |
| 100 | 8.60 to 8.79 | 0.19 | 0.02 | 0.853 | F 76% |
| 101 | 9.58 to 9.60 | 0.36 | 0.00 | 0.825 | F 92% |
| 102 | 9.69 to 9.78 | 0.28 | 0.00 | 0.821 | F 93% |
| 103 | 10.21 to 10.22 | 0.28 | 0.00 | 0.804 | F 93% |
| 104 | 10.62 to 10.69 | 0.22 | 0.00 | 0.790 | F 91% |
| 105 | 12.64 to 12.96 | 0.40 | 0.03 | 0.714 | F 98% |
| 106 | 13.30 to 13.62 | 0.23 | 0.03 | 0.690 | F 99% |
| 107 | 13.61 to 14.06 | 0.30 | 0.03 | 0.677 | F 97% |
| 108 | 14.16 to 14.50 | 0.30 | 0.03 | 0.657 | F 99% |
| 109 | 14.58 to 14.93 | 0.23 | 0.03 | 0.642 | F 98% |
| 110 | 14.99 to 15.42 | 0.24 | 0.04 | 0.623 | F 98% |
| 111 | 15.31 to 15.59 | 0.30 | 0.04 | 0.615 | F 98% |
| 112 | 15.79 to 16.53 | 0.28 | 0.01 | 0.592 | F 98% |
| 113 | 17.30 to 17.34 | 0.05 | 0.00 | 0.547 | F 100% |
| 114 | 17.33 to 17.42 | 0.05 | 0.00 | 0.545 | F 100% |
| 115 | 17.40 to 17.48 | 0.06 | 0.01 | 0.543 | F 100% |
| 116 | 17.51 to 17.67 | 0.07 | 0.01 | 0.537 | F 100% |
| 117 | 18.15 to 18.23 | 0.07 | 0.00 | 0.516 | F 98% |
| 118 | 18.29 to 18.33 | 0.09 | 0.00 | 0.512 | F 99% |
| 119 | 18.33 to 18.37 | 0.10 | 0.00 | 0.510 | F 99% |
| 120 | 18.39 to 18.42 | 0.11 | 0.00 | 0.508 | F 99% |
| 121 | 18.41 to 18.44 | 0.11 | 0.00 | 0.508 | F 100% |
| 122 | 18.44 to 18.47 | 0.11 | 0.00 | 0.507 | F 100% |
| 123 | 18.79 to 18.84 | 0.08 | 0.01 | 0.494 | F 90% |
| 124 | 18.82 to 18.87 | 0.09 | 0.01 | 0.493 | F 92% |
| 125 | 18.86 to 18.94 | 0.09 | 0.01 | 0.491 | F 89% |
| 126 | 18.92 to 19.00 | 0.08 | 0.01 | 0.489 | F 89% |
| 127 | 18.97 to 19.03 | 0.08 | 0.01 | 0.488 | F 88% |
| 128 | 19.03 to 19.10 | 0.09 | 0.01 | 0.486 | F 88% |
| 129 | 19.05 to 19.13 | 0.08 | 0.01 | 0.484 | F 87% |
| 130 | 19.11 to 19.18 | 0.08 | 0.01 | 0.483 | F 87% |
| 131 | 19.17 to 19.27 | 0.07 | 0.01 | 0.480 | F 86% |
| 132 | 19.20 to 19.32 | 0.07 | 0.01 | 0.479 | F 86% |
| 133 | 19.30 to 19.38 | 0.08 | 0.01 | 0.476 | F 86% |
| 134 | 19.37 to 19.47 | 0.08 | 0.01 | 0.473 | F 86% |
| 135 | 19.47 to 19.62 | 0.07 | 0.01 | 0.469 | F 85% |
| 136 | 19.63 to 19.80 | 0.08 | 0.01 | 0.464 | F 85% |
| 137 | 20.10 to 20.16 | 0.07 | 0.00 | 0.450 | F 97% |
| 138 | 20.42 to 20.70 | 0.01 | 0.00 | 0.437 | F 84% |
| 139 | 20.80 to 20.93 | 0.02 | 0.00 | 0.425 | F 94% |
| 140 | 21.21 to 21.35 | 0.06 | 0.00 | 0.412 | F 89% |
| 141 | 21.42 to 21.60 | 0.07 | 0.00 | 0.406 | F 85% |
| 142 | 21.85 to 22.02 | 0.06 | 0.00 | 0.393 | F 88% |
| 143 | 22.21 to 22.39 | 0.06 | 0.00 | 0.381 | F 78% |
| 144 | 22.97 to 23.03 | 0.04 | 0.00 | 0.360 | F 96% |

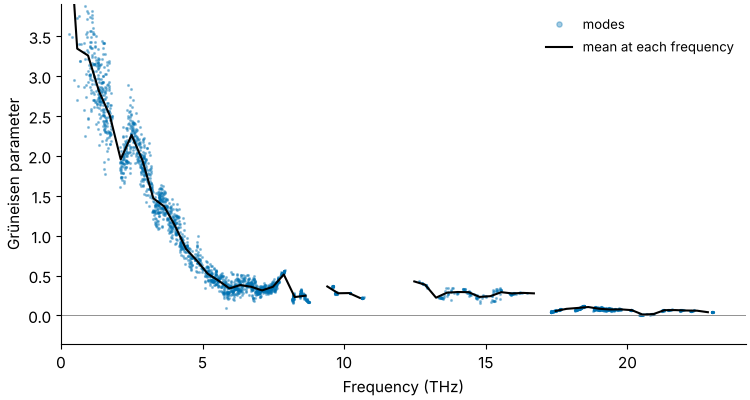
The volume Grüneisen parameters of 2,500 modes of ordering F2-1 picked at random from the mesh, of which 10 lie outside the plot. A positive one softens as the crystal swells. Modes with a negative one hold 0.0% of the heat capacity at 300 K.

#### Expansion to first order

Warming at a fixed cell builds up a thermal pressure, positive in compression, whose slope with temperature is Σ c·γᵢ/V over the modes, where c is a mode's heat capacity. Letting the cell yield turns that into α = S·Σ c·γ/V. At 300 K, Cv = 2.4681 k per atom and V = 14.270 Å³ per atom, so Cv/V = 2.3879 MPa/K.

| Direction | γ, weighted by heat capacity | Thermal pressure's slope (MPa/K) | α (10⁻⁶/K) |
| --- | --- | --- | --- |
| xx | 1.037 | 2.476 | 45.22 |
| yy | 1.061 | 2.534 | 77.33 |
| zz | 0.995 | 2.375 | 58.49 |
| yz | −0.059 | −0.141 | −37.57 |
| xz | −0.025 | −0.059 | −12.95 |
| xy | 0.011 | 0.025 | 25.24 |

The first three add up to a volume coefficient of 181.0×10⁻⁶/K, and the shears are engineering strains. The tensor's principal values are 40.9, 47.1, 93.1×10⁻⁶/K. Zero-point motion alone swells the static cell by 1.53% in volume. The heat capacity at constant pressure adds T·V·α·C·α, which is 0.1407 k per atom at 300 K.

| T (K) | γ = αBV/Cv | α along a (10⁻⁶/K) | along b | along c | α volume | Volume over the static one (%) | Cp (J/(K mol of atoms)) |
| --- | --- | --- | --- | --- | --- | --- | --- |
| 30 | 2.588 | 15.20 | 32.45 | 18.55 | 67.74 | 1.611 | 3.106 |
| 40 | 2.307 | 20.40 | 42.74 | 24.56 | 90.01 | 1.690 | 4.644 |
| 50 | 2.077 | 24.66 | 50.49 | 29.16 | 107.22 | 1.789 | 6.162 |
| 75 | 1.702 | 31.97 | 62.79 | 36.53 | 135.20 | 2.096 | 9.538 |
| 100 | 1.501 | 36.26 | 69.57 | 40.61 | 150.92 | 2.455 | 12.138 |
| 125 | 1.377 | 38.96 | 73.60 | 43.10 | 160.49 | 2.845 | 14.138 |
| 150 | 1.290 | 40.78 | 76.17 | 44.75 | 166.75 | 3.255 | 15.760 |
| 200 | 1.169 | 43.06 | 79.12 | 46.80 | 174.26 | 4.109 | 18.313 |
| 250 | 1.092 | 44.38 | 80.70 | 47.99 | 178.46 | 4.992 | 20.231 |
| 300 | 1.041 | 45.22 | 81.65 | 48.75 | 181.05 | 5.891 | 21.690 |

Under 30 K the mesh is too coarse for the few modes that count. By 350 K the strain from warming has passed 1.7% in the mean or 3% in one direction, and a theory of first order gives no value.

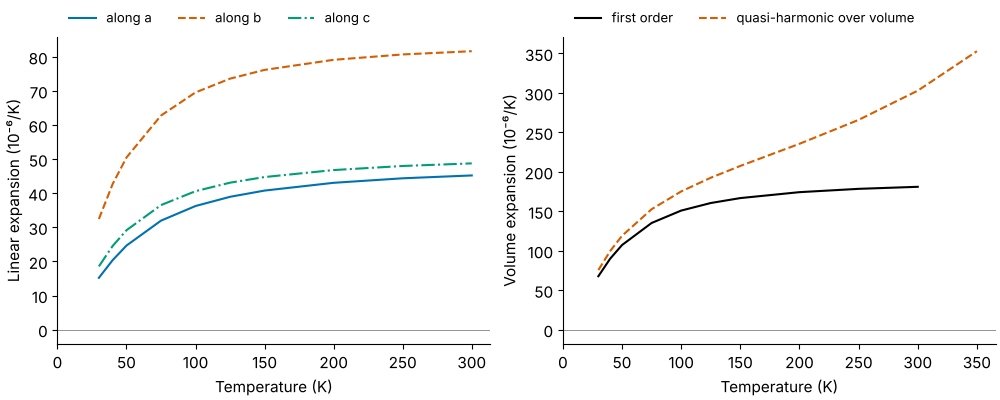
The coefficients of thermal expansion of ordering F2-1, along the conventional cell's axes to first order (left) and of its volume (right). The first-order curves end before the strain from warming passes 1.7% in the mean or 3% in one direction. The quasi-harmonic curve ends where its least free energy leaves the volumes in the fit, or at 1,000 K.

#### The quasi-harmonic approximation over volume

At each of these volumes the cell's shape and the atoms were relaxed in the static potential, and the phonons were calculated again. Energies are in meV per atom, the static one being measured from the static minimum.

| Change (%) | Volume (Å³/atom) | Static energy | Static pressure (GPa) | Lowest mode (THz) | Mean (THz) | Phonons' free energy at 0 K | 300 K | 600 K | 900 K | In the fit |
| --- | --- | --- | --- | --- | --- | --- | --- | --- | --- | --- |
| −3.5 | 13.771 | 0.86 | 0.588 | 0.16i | 8.671 | 53.79 | 9.94 | −101.20 | −250.09 | yes |
| −2.0 | 13.985 | 0.26 | 0.309 | 0.17i | 8.618 | 53.46 | 8.81 | −103.38 | −253.35 | yes |
| −1.0 | 14.127 | 0.06 | 0.146 | 0.17i | 8.585 | 53.26 | 8.08 | −104.79 | −255.45 | yes |
| 0.0 | 14.270 | 0.00 | 0.000 | 0.17i | 8.554 | 53.06 | 7.34 | −106.21 | −257.57 | yes |
| 1.0 | 14.413 | 0.06 | −0.130 | 0.19i | 8.524 | 52.88 | 6.63 | −107.59 | −259.62 | yes |
| 2.0 | 14.556 | 0.23 | −0.245 | 0.19i | 8.497 | 52.71 | 5.94 | −108.94 | −261.64 | yes |
| 3.5 | 14.770 | 0.66 | −0.394 | 0.20i | 8.459 | 52.48 | 4.96 | −110.83 | −264.45 | yes |
| 5.0 | 14.984 | 1.27 | −0.517 | 0.20i | 8.425 | 52.26 | 3.99 | −112.74 | −267.30 | yes |
| 7.0 | 15.269 | 2.31 | −0.647 | 0.21i | 8.384 | 52.01 | 2.74 | −115.18 | −270.94 | yes |
| 9.5 | 15.626 | 3.89 | −0.765 | 0.21i | 8.339 | 51.73 | 1.21 | −118.19 | −275.44 | yes |

Modes that are imaginary or under 0.1 THz are left out of the sums, and take their entropy with them. So the fit uses the longest run of volumes round the static one in which a real lowest mode keeps a third of its frequency, the share that is left out changes by under 0.05%, the cell relaxed, and the results lie on smooth curves.

The static energy is fitted by a third-order Birch–Murnaghan curve, which gives the calculated pressures within 0.01 GPa, and the phonons' free energy by a parabola, which misses it at 300 K by at most 0.021 meV per atom. Their sum F is least at the equilibrium volume. There B = V·∂²F/∂V², α = (∂s/∂V)/B with s the entropy, and Cp = Cv + T·V·B·α².

| T (K) | Volume (Å³/atom) | B (GPa) | α volume (10⁻⁶/K) | The same to first order | Cp (J/(K mol of atoms)) |
| --- | --- | --- | --- | --- | --- |
| 0 | 14.4896 | 12.8 | 0.0 | 0.0 | 0.000 |
| 50 | 14.5318 | 12.4 | 118.9 | 107.2 | 6.325 |
| 75 | 14.5814 | 11.9 | 152.6 | 135.2 | 9.704 |
| 100 | 14.6417 | 11.5 | 175.2 | 150.9 | 12.311 |
| 125 | 14.7094 | 11.0 | 192.5 | 160.5 | 14.327 |
| 150 | 14.7831 | 10.4 | 207.5 | 166.8 | 15.978 |
| 200 | 14.9478 | 9.4 | 235.6 | 174.3 | 18.627 |
| 250 | 15.1361 | 8.3 | 265.9 | 178.5 | 20.706 |
| 300 | 15.3522 | 7.1 | 302.9 | 181.0 | 22.416 |
| 350 | 15.6045 | 6.0 | 352.9 | none | 23.937 |

By 400 K the least free energy has left the volumes in the fit, and no value is given.

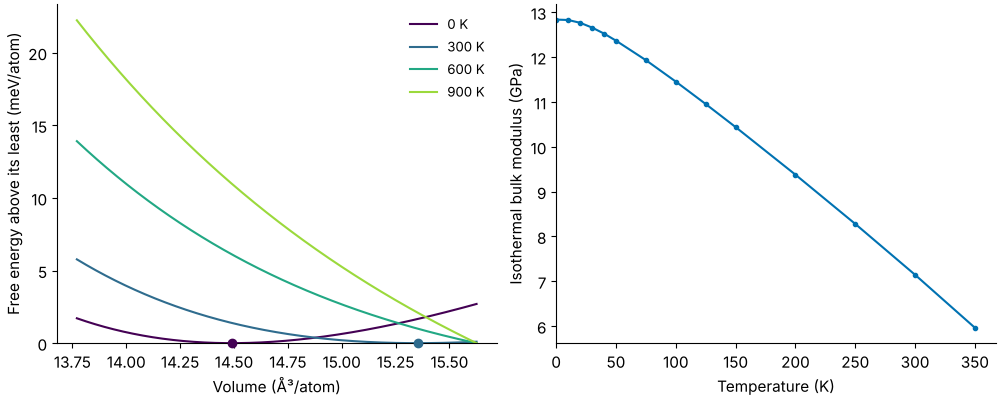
The fitted quasi-harmonic free energy of ordering F2-1 against volume, each curve measured from its own lowest value, with a dot on each minimum that lies inside the range (left). The bulk modulus is the curvature at the minimum (right).

#### Error bars

The first-order calculation was repeated with a supercell of 1248 atoms, a mesh of 6×4×4 and strains of ±1.0%. Its lowest mode is 0.22i THz. At 300 K the two runs give the following.

| Run | α along a (10⁻⁶/K) | along b | along c | α volume | γ = αBV/Cv | Static B (GPa) | Cp (J/(K mol of atoms)) | Entropy (J/(K mol of atoms)) |
| --- | --- | --- | --- | --- | --- | --- | --- | --- |
| Main | 45.22 | 81.65 | 48.75 | 181.05 | 1.04 | 13.74 | 21.69 | 28.10 |
| Repeated | 45.55 | 81.96 | 49.24 | 181.90 | 1.05 | 13.78 | 21.70 | 28.10 |

The fit over volume was repeated without an outer volume.

| Fit | B (GPa) | α volume (10⁻⁶/K) |
| --- | --- | --- |
| All volumes | 7.14 | 302.90 |
| Without the smallest | 7.10 | 305.51 |

| Value | Source | Arithmetic | Change |
| --- | --- | --- | --- |
| Volume expansion, first order (10⁻⁶/K) | supercell, mesh and strain | 181.90 − 181.05 | 0.85 |
| Volume expansion, first order (10⁻⁶/K) | the two theories | 302.90 − 181.05 | 121.85 |
| Volume expansion, quasi-harmonic over volume (10⁻⁶/K) | the two theories | 181.05 − 302.90 | −121.85 |
| Volume expansion, quasi-harmonic over volume (10⁻⁶/K) | the fit's range | 305.51 − 302.90 | 2.61 |
| Grüneisen parameter, αBV/Cv | supercell, mesh and strain | 1.05 − 1.04 | 0.01 |
| Grüneisen parameter, αBV/Cv | the two theories | 121.85 × 0.0058, which is BV/Cv in 10⁶ K | 0.71 |
| Cp (J/(K mol of atoms)) | supercell, mesh and strain | 21.70 − 21.69 | 0.01 |
| Cp (J/(K mol of atoms)) | the expansion's bar | 2 × 121.85/181.05 × 1.17, which is Cp − Cv | 1.57 |
| Vibrational entropy (J/(K mol of atoms)) | supercell, mesh and strain | 28.10 − 28.10 | 0.00 |
| Static bulk modulus (GPa) | supercell, mesh and strain | 13.78 − 13.74 | 0.04 |
| Bulk modulus, quasi-harmonic over volume (GPa) | the fit's range | 7.10 − 7.14 | −0.04 |

A value's bar is the root of the sum of the squares of its changes, and at least one in the last place that is printed.

### Ordering F2-6

The ordering (P1, 48 atoms) was taken from DFT and relaxed again in the learned potential, since phonons need a structure at rest in the forces that are used. Its volume went from 13.884 to 14.270 Å³ per atom, a change of 2.8%, and the furthest that an atom moved within the cell was 0.109 Å. The conventional cell is then a = 7.619, b = 9.958 and c = 10.081 Å, with α = 71.4°, β = 84.0° and γ = 70.9°.

The force constants come from moving each of the 48 atoms of the primitive cell by ±0.02 Å along three axes, in a supercell of 2880 atoms whose shortest repeat is 37.3 Å. On a mesh of 8×6×6 wave vectors, which avoids Γ, the frequencies reach 22.93 THz and average 8.55 THz. As interpolated, the lowest is imaginary, at 0.16i THz, and the 0.00% of the modes that are imaginary or under 0.1 THz are left out of every sum.

The softest interpolated modes were calculated again in supercells that hold their wave vectors, which are given in the conventional cell's reciprocal axes.

| q | Atoms in the supercell | Lowest mode as interpolated (THz) | Calculated directly (THz) |
| --- | --- | --- | --- |
| (−1/19, 2/19, 2/19) | 912 | 0.16i | 0.24 |

The mesh's modes are spread as follows, per atom of the crystal. Each mode is divided among the elements by their shares of its kinetic energy.

| Frequency (THz) | All | F | Sb | Ta | Bi |
| --- | --- | --- | --- | --- | --- |
| 0.00 to 0.76 | 0.0245 | 0.0080 | 0.0012 | 0.0019 | 0.0133 |
| 0.76 to 1.53 | 0.2211 | 0.0718 | 0.0075 | 0.0166 | 0.1252 |
| 1.53 to 2.29 | 0.1612 | 0.0783 | 0.0105 | 0.0116 | 0.0608 |
| 2.29 to 3.06 | 0.2345 | 0.2042 | 0.0030 | 0.0054 | 0.0219 |
| 3.06 to 3.82 | 0.2244 | 0.1970 | 0.0036 | 0.0027 | 0.0211 |
| 3.82 to 4.59 | 0.2114 | 0.1764 | 0.0072 | 0.0045 | 0.0232 |
| 4.59 to 5.35 | 0.1717 | 0.1570 | 0.0009 | 0.0025 | 0.0113 |
| 5.35 to 6.11 | 0.2133 | 0.1969 | 0.0007 | 0.0012 | 0.0144 |
| 6.11 to 6.88 | 0.2073 | 0.1873 | 0.0016 | 0.0015 | 0.0169 |
| 6.88 to 7.64 | 0.2141 | 0.1940 | 0.0013 | 0.0041 | 0.0148 |
| 7.64 to 8.41 | 0.1345 | 0.1196 | 0.0076 | 0.0016 | 0.0058 |
| 8.41 to 9.17 | 0.0652 | 0.0580 | 0.0062 | 0.0001 | 0.0011 |
| 9.17 to 9.94 | 0.0417 | 0.0384 | 0.0001 | 0.0000 | 0.0031 |
| 9.94 to 10.70 | 0.0417 | 0.0395 | 0.0000 | 0.0009 | 0.0013 |
| 12.23 to 12.99 | 0.0133 | 0.0130 | 0.0000 | 0.0000 | 0.0003 |
| 12.99 to 13.76 | 0.0286 | 0.0279 | 0.0000 | 0.0000 | 0.0007 |
| 13.76 to 14.52 | 0.0414 | 0.0404 | 0.0000 | 0.0001 | 0.0009 |
| 14.52 to 15.29 | 0.0404 | 0.0397 | 0.0001 | 0.0002 | 0.0004 |
| 15.29 to 16.05 | 0.0236 | 0.0232 | 0.0000 | 0.0001 | 0.0003 |
| 16.05 to 16.81 | 0.0194 | 0.0190 | 0.0002 | 0.0000 | 0.0001 |
| 16.81 to 17.58 | 0.0738 | 0.0737 | 0.0000 | 0.0000 | 0.0001 |
| 17.58 to 18.34 | 0.0495 | 0.0488 | 0.0000 | 0.0000 | 0.0007 |
| 18.34 to 19.11 | 0.2225 | 0.2067 | 0.0000 | 0.0001 | 0.0157 |
| 19.11 to 19.87 | 0.1542 | 0.1330 | 0.0001 | 0.0002 | 0.0209 |
| 19.87 to 20.64 | 0.0266 | 0.0249 | 0.0006 | 0.0009 | 0.0003 |
| 20.64 to 21.40 | 0.0567 | 0.0508 | 0.0023 | 0.0033 | 0.0003 |
| 21.40 to 22.16 | 0.0586 | 0.0490 | 0.0071 | 0.0023 | 0.0002 |
| 22.16 to 22.93 | 0.0247 | 0.0232 | 0.0008 | 0.0008 | 0.0000 |

#### Heat capacity and entropy

With x = hν/kT, a mode adds k·x²eˣ/(eˣ − 1)² to the heat capacity, k[x/(eˣ − 1) − ln(1 − e⁻ˣ)] to the entropy, and hν/2 + kT ln(1 − e⁻ˣ) to the free energy. These are averaged over the mesh, and given per atom. The mean square frequency is 116.18 THz², which corresponds to a Debye temperature of (h/k)·√(5⟨ν²⟩/3) = 668 K.

| T (K) | Free energy (meV) | Energy (meV) | Entropy (k) | Cv (k) | Cv (J/(g K)) |
| --- | --- | --- | --- | --- | --- |
| 0 | 53.04 | 53.04 | 0.0000 | 0.0000 | 0.0000 |
| 30 | 52.88 | 53.39 | 0.2000 | 0.3734 | 0.0643 |
| 40 | 52.65 | 53.79 | 0.3323 | 0.5557 | 0.0957 |
| 50 | 52.30 | 54.35 | 0.4757 | 0.7344 | 0.1265 |
| 75 | 50.87 | 56.37 | 0.8511 | 1.1285 | 0.1944 |
| 100 | 48.64 | 59.14 | 1.2188 | 1.4280 | 0.2460 |
| 125 | 45.64 | 62.47 | 1.5629 | 1.6550 | 0.2851 |
| 150 | 41.92 | 66.24 | 1.8812 | 1.8364 | 0.3164 |
| 200 | 32.56 | 74.79 | 2.4500 | 2.1161 | 0.3646 |
| 250 | 20.92 | 84.37 | 2.9453 | 2.3196 | 0.3996 |
| 300 | 7.27 | 94.70 | 3.3820 | 2.4682 | 0.4252 |
| 350 | −8.16 | 105.58 | 3.7711 | 2.5773 | 0.4440 |
| 400 | −25.17 | 116.87 | 4.1208 | 2.6581 | 0.4579 |
| 450 | −43.62 | 128.46 | 4.4376 | 2.7190 | 0.4684 |
| 500 | −63.37 | 140.28 | 4.7266 | 2.7657 | 0.4765 |
| 600 | −106.36 | 164.41 | 5.2370 | 2.8308 | 0.4877 |
| 700 | −153.43 | 189.00 | 5.6768 | 2.8726 | 0.4949 |
| 800 | −204.04 | 213.88 | 6.0623 | 2.9008 | 0.4998 |
| 900 | −257.79 | 238.97 | 6.4052 | 2.9207 | 0.5032 |
| 1000 | −314.34 | 264.21 | 6.7137 | 2.9353 | 0.5057 |

#### Stiffness

The cell was strained by ±0.6% in each of the six Voigt directions, with shears as engineering strains, and its atoms were relaxed each time. x, y and z are the Cartesian axes in which the conventional cell's unit vectors are a = (1.000, 0.000, 0.000), b = (0.327, 0.945, 0.001), c = (0.104, 0.301, 0.948). Stresses are in GPa, and positive in tension.

| Strain | xx | yy | zz | yz | xz | xy | Energy (meV/atom) | Largest shift (Å) |
| --- | --- | --- | --- | --- | --- | --- | --- | --- |
| +xx | 0.205 | 0.041 | 0.041 | 0.003 | 0.007 | −0.015 | 0.055 | 0.020 |
| −xx | −0.226 | −0.045 | −0.046 | −0.003 | −0.007 | 0.017 | 0.059 | 0.020 |
| +yy | 0.041 | 0.155 | 0.017 | 0.009 | −0.002 | −0.004 | 0.042 | 0.012 |
| −yy | −0.044 | −0.172 | −0.020 | −0.010 | 0.002 | 0.004 | 0.045 | 0.012 |
| +zz | 0.041 | 0.017 | 0.181 | 0.003 | 0.001 | −0.010 | 0.049 | 0.015 |
| −zz | −0.047 | −0.020 | −0.201 | −0.003 | −0.001 | 0.011 | 0.052 | 0.015 |
| +yz | 0.003 | 0.009 | 0.002 | 0.057 | −0.016 | −0.001 | 0.015 | 0.011 |
| −yz | −0.003 | −0.010 | −0.004 | −0.057 | 0.016 | 0.001 | 0.015 | 0.011 |
| +xz | 0.006 | −0.003 | −0.002 | −0.016 | 0.097 | 0.007 | 0.025 | 0.014 |
| −xz | −0.009 | 0.001 | −0.005 | 0.016 | −0.097 | −0.006 | 0.025 | 0.014 |
| +xy | −0.018 | −0.005 | −0.011 | −0.001 | 0.006 | 0.070 | 0.018 | 0.011 |
| −xy | 0.014 | 0.002 | 0.010 | 0.001 | −0.007 | −0.071 | 0.018 | 0.011 |

Each column of the stiffness is the difference between two such stresses over 0.012. So C₁₁ = (0.205 − (−0.226))/0.012 = 35.9 GPa. Making the matrix symmetric and giving it the relaxed structure's symmetry changes no entry by more than 0.1 GPa.

| C (GPa) | xx | yy | zz | yz | xz | xy |
| --- | --- | --- | --- | --- | --- | --- |
| xx | 35.9 | 7.1 | 7.3 | 0.5 | 1.2 | −2.7 |
| yy | 7.1 | 27.2 | 3.1 | 1.6 | −0.3 | −0.7 |
| zz | 7.3 | 3.1 | 31.8 | 0.5 | 0.2 | −1.7 |
| yz | 0.5 | 1.6 | 0.5 | 9.6 | −2.6 | −0.1 |
| xz | 1.2 | −0.3 | 0.2 | −2.6 | 16.1 | 1.1 |
| xy | −2.7 | −0.7 | −1.7 | −0.1 | 1.1 | 11.7 |

Its least eigenvalue is 8.5 GPa, so it resists every strain. Its inverse is the compliance S, and one over the sum of S's upper left nine entries is the static bulk modulus under even pressure, 13.7 GPa.

#### Grüneisen parameters

The force constants were calculated again in each of the twelve strained cells. A mode with eigenvector e and angular frequency ω then has γᵢ = −⟨e|∂D/∂εᵢ|e⟩/(2ω²) = −∂ln ω/∂εᵢ, where D is the dynamical matrix, and its volume parameter is the mean of γ along x, y and z. The optical modes at Γ are these. Modes within 0.005 THz share their mean. No separate long-range electric term is added to the phonons, so the splitting of longitudinal from transverse optical modes is missing at Γ and rough near it.

| Mode | THz | Mostly | γ xx | γ yy | γ zz | γ volume |
| --- | --- | --- | --- | --- | --- | --- |
| 4 | 1.03 | Bi 54% | 3.76 | 1.96 | 8.40 | 4.71 |
| 5 | 1.10 | Bi 58% | 3.41 | 3.97 | 1.69 | 3.02 |
| 6 | 1.21 | Bi 49% | 2.82 | 2.95 | 3.53 | 3.10 |
| 7 | 1.23 | Bi 48% | 2.35 | 2.55 | 4.13 | 3.01 |
| 8 | 1.25 | Bi 66% | 1.43 | 2.11 | 2.60 | 2.04 |
| 9 | 1.34 | Bi 58% | 4.07 | 2.74 | 1.91 | 2.91 |
| 10 | 1.45 | Bi 52% | 2.47 | 5.77 | 1.04 | 3.09 |
| 11 | 1.53 | Bi 55% | 3.14 | 4.20 | 1.28 | 2.87 |
| 12 | 1.58 | Bi 64% | 1.38 | 3.04 | 2.13 | 2.18 |
| 13 | 1.60 | Bi 56% | 1.90 | 5.04 | 1.76 | 2.90 |
| 14 | 1.73 | F 43% | 2.95 | 2.79 | 2.28 | 2.67 |
| 15 | 1.77 | Bi 58% | 1.65 | 1.57 | 3.66 | 2.29 |
| 16 | 1.78 | Bi 60% | 1.83 | 1.83 | 2.67 | 2.11 |
| 17 | 2.05 | F 91% | 0.11 | 1.53 | 4.98 | 2.20 |
| 18 | 2.17 | F 68% | 1.86 | 1.67 | 2.71 | 2.08 |
| 19 | 2.25 | F 62% | 0.67 | 1.12 | 2.52 | 1.44 |
| 20 | 2.26 | F 54% | 1.46 | 2.03 | 1.83 | 1.77 |
| 21 | 2.29 | F 70% | 1.36 | 2.71 | 2.27 | 2.12 |
| 22 | 2.35 | F 89% | 2.19 | 2.75 | 2.69 | 2.54 |
| 23 | 2.42 | F 81% | 1.91 | 2.39 | 3.58 | 2.63 |
| 24 | 2.47 | F 85% | 2.15 | 2.62 | 2.09 | 2.29 |
| 25 | 2.62 | F 92% | 2.13 | 2.03 | 2.20 | 2.12 |
| 26 | 2.71 | F 88% | 2.43 | 2.76 | 0.94 | 2.05 |
| 27 | 2.81 | F 90% | 1.89 | 2.19 | 1.45 | 1.84 |
| 28 | 2.83 | F 91% | 2.25 | 1.92 | 1.63 | 1.93 |
| 29 | 2.91 | F 84% | 2.41 | 1.87 | 1.60 | 1.96 |
| 30 | 2.98 | F 83% | 1.76 | 1.79 | 1.81 | 1.79 |
| 31 | 3.09 | F 88% | 2.56 | 2.53 | 1.05 | 2.04 |
| 32 | 3.20 | F 89% | 2.20 | 2.30 | 1.46 | 1.99 |
| 33 | 3.23 | F 85% | 1.98 | 1.73 | 1.83 | 1.85 |
| 34 | 3.28 | F 90% | 0.71 | 1.61 | 0.55 | 0.96 |
| 35 | 3.30 | F 86% | 1.45 | 1.52 | 1.01 | 1.33 |
| 36 | 3.37 | F 88% | 1.63 | 1.48 | 1.05 | 1.39 |
| 37 | 3.54 | F 94% | 1.71 | 1.59 | 1.51 | 1.60 |
| 38 | 3.60 | F 90% | 1.62 | 1.29 | 1.35 | 1.42 |
| 39 | 3.63 | F 91% | 1.03 | 1.45 | 1.41 | 1.30 |
| 40 | 3.68 | F 92% | 1.48 | 1.54 | 1.21 | 1.41 |
| 41 | 3.81 | F 93% | 1.61 | 0.92 | 0.79 | 1.11 |
| 42 | 3.82 | F 87% | 1.14 | 1.29 | 1.09 | 1.17 |
| 43 | 3.88 | F 84% | 1.46 | 0.95 | 1.41 | 1.27 |
| 44 | 3.90 | F 86% | 1.37 | 0.80 | 0.88 | 1.02 |
| 45 | 4.08 | F 73% | 1.32 | 0.70 | 1.11 | 1.04 |
| 46 | 4.10 | F 79% | 1.21 | 0.43 | 1.05 | 0.90 |
| 47 | 4.21 | F 81% | 1.18 | 0.71 | 0.73 | 0.87 |
| 48 | 4.29 | F 77% | 1.58 | 0.63 | 1.14 | 1.12 |
| 49 | 4.30 | F 85% | 1.28 | 0.73 | 1.19 | 1.06 |
| 50 | 4.41 | F 81% | 1.06 | 0.54 | 0.94 | 0.84 |
| 51 | 4.49 | F 87% | 0.87 | 0.97 | 0.90 | 0.91 |
| 52 | 4.54 | F 83% | 0.75 | 0.51 | 0.87 | 0.71 |
| 53 | 4.66 | F 93% | 1.07 | 0.84 | 0.66 | 0.86 |
| 54 | 4.69 | F 90% | 1.25 | 0.69 | 0.57 | 0.84 |
| 55 | 4.79 | F 88% | 0.69 | 0.43 | 0.35 | 0.49 |
| 56 | 4.82 | F 89% | 0.23 | 0.32 | 0.67 | 0.41 |
| 57 | 5.06 | F 87% | 0.29 | 0.30 | 0.37 | 0.32 |
| 58 | 5.16 | F 96% | 0.65 | 0.39 | 0.40 | 0.48 |
| 59 | 5.27 | F 85% | 0.82 | 0.78 | 0.47 | 0.69 |
| 60 | 5.28 | F 93% | 0.45 | 0.56 | 0.27 | 0.43 |
| 61 | 5.39 | F 94% | 0.92 | 0.68 | 0.27 | 0.62 |
| 62 | 5.41 | F 93% | 0.31 | 0.32 | 0.47 | 0.36 |
| 63 | 5.48 | F 94% | 0.71 | 0.24 | 0.73 | 0.56 |
| 64 | 5.62 | F 94% | 0.31 | 0.46 | 0.61 | 0.46 |
| 65 | 5.68 | F 96% | 0.50 | 0.61 | 0.25 | 0.45 |
| 66 | 5.78 | F 97% | 0.38 | 0.58 | 0.40 | 0.46 |
| 67 | 5.90 | F 88% | 0.09 | 0.26 | −0.02 | 0.11 |
| 68 | 5.92 | F 90% | 0.41 | 0.42 | 0.18 | 0.34 |
| 69 | 5.97 | F 87% | 0.47 | 0.09 | 0.44 | 0.33 |
| 70 | 6.01 | F 93% | 0.50 | 0.31 | 0.69 | 0.50 |
| 71 | 6.04 | F 91% | 0.30 | 0.50 | 0.20 | 0.33 |
| 72 | 6.13 | F 90% | 0.73 | 0.42 | 0.26 | 0.47 |
| 73 | 6.23 | F 91% | 0.32 | 0.52 | 0.09 | 0.31 |
| 74 | 6.34 | F 89% | 0.21 | 0.49 | 0.51 | 0.40 |
| 75 | 6.38 | F 91% | 0.40 | 0.49 | 0.23 | 0.37 |
| 76 | 6.43 | F 93% | 0.47 | 0.40 | 0.42 | 0.43 |
| 77 | 6.52 | F 87% | 0.15 | 0.28 | 0.13 | 0.19 |
| 78 | 6.63 | F 87% | 0.21 | 0.30 | 0.24 | 0.25 |
| 79 | 6.77 | F 91% | 0.30 | 0.53 | 0.36 | 0.40 |
| 80 | 6.81 | F 93% | 0.40 | 0.42 | 0.36 | 0.39 |
| 81 | 6.87 | F 87% | 0.28 | 0.36 | 0.26 | 0.30 |
| 82 | 6.90 | F 93% | 0.34 | 0.33 | 0.11 | 0.26 |
| 83 | 6.98 | F 87% | 0.31 | 0.22 | 0.22 | 0.25 |
| 84 | 7.09 | F 91% | 0.35 | 0.27 | 0.32 | 0.31 |
| 85 | 7.16 | F 91% | 0.35 | 0.33 | 0.28 | 0.32 |
| 86 | 7.29 | F 95% | 0.44 | 0.32 | 0.60 | 0.45 |
| 87 | 7.41 | F 95% | 0.37 | 0.31 | 0.44 | 0.37 |
| 88 | 7.45 | F 93% | 0.32 | 0.32 | 0.28 | 0.31 |
| 89 | 7.53 | F 92% | 0.30 | 0.40 | 0.28 | 0.33 |
| 90 | 7.59 | F 92% | 0.37 | 0.36 | 0.51 | 0.41 |
| 91 | 7.63 | F 92% | 0.33 | 0.41 | 0.32 | 0.36 |
| 92 | 7.68 | F 76% | 0.36 | 0.27 | 0.25 | 0.29 |
| 93 | 7.76 | F 97% | 0.45 | 0.41 | 0.46 | 0.44 |
| 94 | 7.88 | F 98% | 0.47 | 0.44 | 0.47 | 0.46 |
| 95 | 8.07 | F 96% | 0.35 | 0.30 | 0.58 | 0.41 |
| 96 | 8.24 | F 76% | 0.24 | 0.22 | 0.24 | 0.23 |
| 97 | 8.32 | F 82% | 0.21 | 0.23 | 0.26 | 0.23 |
| 98 | 8.45 | F 75% | 0.14 | 0.25 | 0.09 | 0.16 |
| 99 | 8.49 | F 99% | 0.29 | 0.31 | 0.20 | 0.27 |
| 100 | 8.57 | F 94% | 0.32 | 0.30 | 0.38 | 0.33 |
| 101 | 9.56 | F 92% | 0.41 | 0.27 | 0.17 | 0.28 |
| 102 | 9.64 | F 92% | 0.34 | 0.34 | 0.20 | 0.29 |
| 103 | 10.15 | F 95% | 0.29 | 0.31 | 0.16 | 0.26 |
| 104 | 10.19 | F 95% | 0.35 | 0.23 | 0.17 | 0.25 |
| 105 | 12.82 | F 98% | 0.76 | 0.15 | 0.39 | 0.43 |
| 106 | 13.27 | F 98% | 0.70 | 0.17 | 0.36 | 0.41 |
| 107 | 13.90 | F 97% | 0.49 | 0.01 | 0.31 | 0.27 |
| 108 | 14.38 | F 100% | 0.49 | 0.04 | 0.21 | 0.25 |
| 109 | 14.51 | F 96% | 0.39 | 0.08 | 0.21 | 0.23 |
| 110 | 14.63 | F 100% | 0.45 | 0.10 | 0.22 | 0.26 |
| 111 | 15.33 | F 99% | 0.35 | 0.14 | 0.33 | 0.27 |
| 112 | 16.05 | F 99% | 0.33 | 0.11 | 0.30 | 0.25 |
| 113 | 17.31 | F 100% | 0.03 | 0.03 | 0.09 | 0.05 |
| 114 | 17.36 | F 100% | 0.05 | 0.03 | 0.07 | 0.05 |
| 115 | 17.50 | F 100% | 0.02 | 0.10 | 0.05 | 0.06 |
| 116 | 17.56 | F 100% | 0.01 | 0.08 | 0.07 | 0.06 |
| 117 | 18.20 | F 98% | 0.03 | 0.10 | 0.04 | 0.06 |
| 118 | 18.29 | F 98% | 0.08 | 0.09 | 0.09 | 0.08 |
| 119 | 18.38 | F 100% | 0.10 | 0.10 | 0.09 | 0.10 |
| 120 | 18.39 | F 100% | 0.11 | 0.10 | 0.10 | 0.10 |
| 121 | 18.44 | F 100% | 0.11 | 0.11 | 0.12 | 0.12 |
| 122 | 18.46 | F 99% | 0.14 | 0.11 | 0.13 | 0.12 |
| 123 | 18.81 | F 91% | 0.07 | 0.09 | 0.08 | 0.08 |
| 124 | 18.82 | F 89% | 0.09 | 0.06 | 0.07 | 0.08 |
| 125 | 18.89 | F 88% | 0.09 | 0.05 | 0.08 | 0.07 |
| 126 | 18.96 | F 90% | 0.14 | 0.08 | 0.09 | 0.10 |
| 127 | 18.98 | F 88% | 0.07 | 0.06 | 0.07 | 0.07 |
| 128 | 19.05 | F 87% | 0.06 | 0.10 | 0.08 | 0.08 |
| 129 | 19.07 | F 88% | 0.11 | 0.05 | 0.09 | 0.08 |
| 130 | 19.10 | F 87% | 0.08 | 0.05 | 0.06 | 0.06 |
| 131 | 19.18 | F 86% | 0.06 | 0.07 | 0.07 | 0.06 |
| 132 | 19.27 | F 88% | 0.19 | 0.05 | 0.10 | 0.11 |
| 133 | 19.33 | F 86% | 0.07 | 0.08 | 0.10 | 0.08 |
| 134 | 19.45 | F 85% | 0.03 | 0.06 | 0.04 | 0.04 |
| 135 | 19.50 | F 85% | 0.05 | 0.11 | 0.08 | 0.08 |
| 136 | 19.58 | F 86% | 0.07 | 0.09 | 0.09 | 0.08 |
| 137 | 20.06 | F 96% | 0.05 | 0.05 | 0.02 | 0.04 |
| 138 | 20.59 | F 84% | 0.08 | 0.03 | 0.05 | 0.05 |
| 139 | 20.88 | F 94% | 0.07 | 0.05 | 0.06 | 0.06 |
| 140 | 21.23 | F 90% | 0.05 | 0.04 | 0.06 | 0.05 |
| 141 | 21.44 | F 85% | 0.09 | 0.08 | 0.04 | 0.07 |
| 142 | 21.81 | F 86% | 0.11 | 0.04 | 0.03 | 0.06 |
| 143 | 22.11 | F 79% | 0.07 | 0.03 | 0.01 | 0.03 |
| 144 | 22.86 | F 97% | 0.07 | 0.05 | 0.05 | 0.06 |

Over the whole mesh, with the branches numbered by frequency at each wave vector:

| Branch | Range (THz) | Mean γ | Its standard deviation | Heat capacity at 300 K (k) | Mostly |
| --- | --- | --- | --- | --- | --- |
| 1 | 0.16i to 0.97 | 3.31 | 0.93 | 0.992 | Bi 55% |
| 2 | 0.22 to 1.04 | 3.18 | 0.44 | 0.999 | Bi 55% |
| 3 | 0.28 to 1.12 | 3.42 | 0.67 | 0.998 | Bi 54% |
| 4 | 0.84 to 1.19 | 3.19 | 0.37 | 0.998 | Bi 54% |
| 5 | 0.93 to 1.22 | 3.16 | 0.35 | 0.997 | Bi 55% |
| 6 | 0.98 to 1.27 | 3.11 | 0.36 | 0.997 | Bi 55% |
| 7 | 1.08 to 1.32 | 2.92 | 0.34 | 0.997 | Bi 58% |
| 8 | 1.20 to 1.38 | 2.92 | 0.31 | 0.996 | Bi 59% |
| 9 | 1.23 to 1.43 | 2.76 | 0.30 | 0.996 | Bi 59% |
| 10 | 1.33 to 1.47 | 2.78 | 0.27 | 0.996 | Bi 57% |
| 11 | 1.36 to 1.54 | 2.66 | 0.28 | 0.995 | Bi 59% |
| 12 | 1.44 to 1.59 | 2.58 | 0.25 | 0.995 | Bi 57% |
| 13 | 1.48 to 1.64 | 2.55 | 0.22 | 0.995 | Bi 55% |
| 14 | 1.53 to 1.73 | 2.50 | 0.24 | 0.994 | Bi 48% |
| 15 | 1.61 to 1.77 | 2.37 | 0.28 | 0.994 | Bi 46% |
| 16 | 1.68 to 1.81 | 2.30 | 0.14 | 0.993 | Bi 49% |
| 17 | 2.03 to 2.18 | 2.02 | 0.31 | 0.990 | F 62% |
| 18 | 2.11 to 2.24 | 2.05 | 0.25 | 0.990 | F 63% |
| 19 | 2.14 to 2.31 | 2.03 | 0.25 | 0.990 | F 65% |
| 20 | 2.20 to 2.36 | 2.13 | 0.21 | 0.989 | F 71% |
| 21 | 2.28 to 2.50 | 2.14 | 0.26 | 0.988 | F 80% |
| 22 | 2.34 to 2.55 | 2.35 | 0.35 | 0.987 | F 86% |
| 23 | 2.41 to 2.59 | 2.33 | 0.25 | 0.987 | F 88% |
| 24 | 2.47 to 2.66 | 2.27 | 0.23 | 0.986 | F 90% |
| 25 | 2.57 to 2.74 | 2.10 | 0.14 | 0.985 | F 90% |
| 26 | 2.65 to 2.78 | 2.05 | 0.12 | 0.985 | F 90% |
| 27 | 2.70 to 2.86 | 1.98 | 0.15 | 0.984 | F 90% |
| 28 | 2.76 to 2.89 | 1.92 | 0.14 | 0.983 | F 88% |
| 29 | 2.85 to 2.94 | 1.94 | 0.18 | 0.982 | F 88% |
| 30 | 2.89 to 3.04 | 1.89 | 0.18 | 0.982 | F 87% |
| 31 | 2.96 to 3.11 | 1.77 | 0.16 | 0.981 | F 87% |
| 32 | 3.03 to 3.20 | 1.71 | 0.15 | 0.979 | F 89% |
| 33 | 3.12 to 3.25 | 1.58 | 0.12 | 0.979 | F 85% |
| 34 | 3.18 to 3.33 | 1.42 | 0.12 | 0.978 | F 85% |
| 35 | 3.29 to 3.42 | 1.30 | 0.11 | 0.976 | F 83% |
| 36 | 3.36 to 3.50 | 1.41 | 0.12 | 0.975 | F 89% |
| 37 | 3.42 to 3.54 | 1.48 | 0.10 | 0.974 | F 89% |
| 38 | 3.46 to 3.61 | 1.46 | 0.08 | 0.974 | F 89% |
| 39 | 3.53 to 3.67 | 1.43 | 0.10 | 0.973 | F 91% |
| 40 | 3.64 to 3.77 | 1.38 | 0.09 | 0.972 | F 89% |
| 41 | 3.70 to 3.86 | 1.26 | 0.09 | 0.970 | F 88% |
| 42 | 3.76 to 3.87 | 1.22 | 0.12 | 0.970 | F 86% |
| 43 | 3.84 to 3.99 | 1.22 | 0.11 | 0.968 | F 87% |
| 44 | 3.90 to 4.05 | 1.13 | 0.14 | 0.967 | F 85% |
| 45 | 4.00 to 4.11 | 1.05 | 0.10 | 0.966 | F 80% |
| 46 | 4.04 to 4.17 | 1.02 | 0.10 | 0.965 | F 81% |
| 47 | 4.13 to 4.28 | 0.89 | 0.08 | 0.963 | F 84% |
| 48 | 4.18 to 4.36 | 0.88 | 0.10 | 0.962 | F 82% |
| 49 | 4.25 to 4.42 | 0.89 | 0.08 | 0.961 | F 81% |
| 50 | 4.31 to 4.48 | 0.83 | 0.09 | 0.960 | F 84% |
| 51 | 4.41 to 4.57 | 0.81 | 0.08 | 0.958 | F 85% |
| 52 | 4.49 to 4.66 | 0.78 | 0.08 | 0.957 | F 87% |
| 53 | 4.60 to 4.74 | 0.79 | 0.09 | 0.955 | F 90% |
| 54 | 4.68 to 4.86 | 0.84 | 0.15 | 0.953 | F 92% |
| 55 | 4.79 to 4.95 | 0.67 | 0.08 | 0.951 | F 92% |
| 56 | 4.89 to 5.08 | 0.56 | 0.08 | 0.949 | F 90% |
| 57 | 4.98 to 5.18 | 0.51 | 0.07 | 0.947 | F 91% |
| 58 | 5.09 to 5.26 | 0.52 | 0.06 | 0.945 | F 92% |
| 59 | 5.15 to 5.32 | 0.53 | 0.06 | 0.944 | F 91% |
| 60 | 5.22 to 5.38 | 0.52 | 0.05 | 0.942 | F 92% |
| 61 | 5.34 to 5.46 | 0.50 | 0.08 | 0.940 | F 93% |
| 62 | 5.42 to 5.57 | 0.46 | 0.05 | 0.938 | F 93% |
| 63 | 5.49 to 5.67 | 0.46 | 0.05 | 0.936 | F 95% |
| 64 | 5.59 to 5.71 | 0.41 | 0.08 | 0.934 | F 94% |
| 65 | 5.68 to 5.79 | 0.36 | 0.07 | 0.933 | F 94% |
| 66 | 5.74 to 5.85 | 0.37 | 0.07 | 0.931 | F 94% |
| 67 | 5.81 to 5.94 | 0.32 | 0.08 | 0.930 | F 91% |
| 68 | 5.86 to 6.00 | 0.33 | 0.08 | 0.928 | F 91% |
| 69 | 5.95 to 6.06 | 0.31 | 0.07 | 0.927 | F 90% |
| 70 | 6.03 to 6.13 | 0.36 | 0.08 | 0.925 | F 91% |
| 71 | 6.06 to 6.19 | 0.37 | 0.06 | 0.923 | F 90% |
| 72 | 6.15 to 6.24 | 0.40 | 0.08 | 0.922 | F 90% |
| 73 | 6.20 to 6.32 | 0.36 | 0.06 | 0.920 | F 90% |
| 74 | 6.27 to 6.38 | 0.38 | 0.06 | 0.919 | F 90% |
| 75 | 6.34 to 6.45 | 0.41 | 0.05 | 0.917 | F 91% |
| 76 | 6.40 to 6.55 | 0.40 | 0.07 | 0.915 | F 91% |
| 77 | 6.48 to 6.66 | 0.36 | 0.06 | 0.913 | F 89% |
| 78 | 6.57 to 6.78 | 0.34 | 0.06 | 0.910 | F 89% |
| 79 | 6.72 to 6.82 | 0.34 | 0.05 | 0.908 | F 92% |
| 80 | 6.77 to 6.89 | 0.34 | 0.05 | 0.906 | F 91% |
| 81 | 6.85 to 6.97 | 0.29 | 0.04 | 0.904 | F 90% |
| 82 | 6.91 to 7.06 | 0.30 | 0.03 | 0.902 | F 90% |
| 83 | 6.99 to 7.12 | 0.30 | 0.03 | 0.900 | F 90% |
| 84 | 7.08 to 7.21 | 0.31 | 0.02 | 0.898 | F 90% |
| 85 | 7.17 to 7.30 | 0.32 | 0.03 | 0.895 | F 91% |
| 86 | 7.28 to 7.41 | 0.35 | 0.03 | 0.893 | F 91% |
| 87 | 7.32 to 7.45 | 0.33 | 0.04 | 0.891 | F 91% |
| 88 | 7.45 to 7.53 | 0.33 | 0.02 | 0.889 | F 94% |
| 89 | 7.50 to 7.58 | 0.33 | 0.03 | 0.887 | F 89% |
| 90 | 7.58 to 7.63 | 0.35 | 0.03 | 0.885 | F 90% |
| 91 | 7.61 to 7.69 | 0.37 | 0.03 | 0.884 | F 90% |
| 92 | 7.67 to 7.76 | 0.34 | 0.04 | 0.882 | F 85% |
| 93 | 7.74 to 7.79 | 0.44 | 0.03 | 0.881 | F 94% |
| 94 | 7.85 to 7.89 | 0.48 | 0.02 | 0.878 | F 98% |
| 95 | 8.03 to 8.10 | 0.41 | 0.01 | 0.872 | F 95% |
| 96 | 8.23 to 8.35 | 0.23 | 0.01 | 0.866 | F 78% |
| 97 | 8.30 to 8.44 | 0.23 | 0.02 | 0.863 | F 81% |
| 98 | 8.45 to 8.50 | 0.22 | 0.03 | 0.860 | F 89% |
| 99 | 8.49 to 8.54 | 0.26 | 0.01 | 0.859 | F 96% |
| 100 | 8.55 to 8.70 | 0.23 | 0.05 | 0.856 | F 83% |
| 101 | 9.56 to 9.58 | 0.31 | 0.01 | 0.826 | F 92% |
| 102 | 9.63 to 9.72 | 0.27 | 0.01 | 0.823 | F 92% |
| 103 | 10.14 to 10.16 | 0.27 | 0.01 | 0.807 | F 95% |
| 104 | 10.19 to 10.23 | 0.24 | 0.01 | 0.805 | F 95% |
| 105 | 12.83 to 13.09 | 0.41 | 0.01 | 0.708 | F 98% |
| 106 | 13.28 to 13.76 | 0.37 | 0.02 | 0.688 | F 97% |
| 107 | 13.75 to 14.15 | 0.29 | 0.01 | 0.673 | F 97% |
| 108 | 13.90 to 14.44 | 0.28 | 0.02 | 0.661 | F 98% |
| 109 | 14.53 to 14.93 | 0.25 | 0.02 | 0.643 | F 99% |
| 110 | 14.65 to 15.39 | 0.24 | 0.02 | 0.631 | F 98% |
| 111 | 15.23 to 15.60 | 0.28 | 0.02 | 0.616 | F 99% |
| 112 | 16.02 to 16.51 | 0.25 | 0.00 | 0.588 | F 98% |
| 113 | 17.30 to 17.35 | 0.05 | 0.00 | 0.547 | F 100% |
| 114 | 17.34 to 17.43 | 0.05 | 0.00 | 0.545 | F 100% |
| 115 | 17.39 to 17.49 | 0.05 | 0.01 | 0.543 | F 100% |
| 116 | 17.51 to 17.67 | 0.07 | 0.01 | 0.538 | F 100% |
| 117 | 18.19 to 18.25 | 0.06 | 0.00 | 0.515 | F 98% |
| 118 | 18.29 to 18.36 | 0.09 | 0.00 | 0.511 | F 99% |
| 119 | 18.38 to 18.40 | 0.10 | 0.00 | 0.509 | F 100% |
| 120 | 18.39 to 18.41 | 0.10 | 0.00 | 0.509 | F 100% |
| 121 | 18.42 to 18.44 | 0.11 | 0.00 | 0.508 | F 100% |
| 122 | 18.44 to 18.49 | 0.11 | 0.00 | 0.507 | F 99% |
| 123 | 18.80 to 18.83 | 0.09 | 0.01 | 0.494 | F 94% |
| 124 | 18.82 to 18.91 | 0.07 | 0.01 | 0.492 | F 88% |
| 125 | 18.90 to 18.96 | 0.07 | 0.01 | 0.490 | F 88% |
| 126 | 18.96 to 18.99 | 0.09 | 0.01 | 0.489 | F 90% |
| 127 | 19.00 to 19.04 | 0.07 | 0.01 | 0.487 | F 88% |
| 128 | 19.03 to 19.08 | 0.07 | 0.01 | 0.486 | F 87% |
| 129 | 19.06 to 19.13 | 0.07 | 0.01 | 0.484 | F 87% |
| 130 | 19.11 to 19.19 | 0.08 | 0.01 | 0.483 | F 87% |
| 131 | 19.18 to 19.28 | 0.08 | 0.01 | 0.480 | F 87% |
| 132 | 19.26 to 19.34 | 0.09 | 0.01 | 0.478 | F 87% |
| 133 | 19.32 to 19.41 | 0.09 | 0.01 | 0.475 | F 86% |
| 134 | 19.37 to 19.49 | 0.07 | 0.01 | 0.473 | F 86% |
| 135 | 19.50 to 19.63 | 0.07 | 0.01 | 0.469 | F 86% |
| 136 | 19.61 to 19.78 | 0.08 | 0.00 | 0.464 | F 85% |
| 137 | 20.06 to 20.17 | 0.05 | 0.00 | 0.450 | F 96% |
| 138 | 20.59 to 20.82 | 0.06 | 0.01 | 0.432 | F 84% |
| 139 | 20.89 to 20.99 | 0.06 | 0.00 | 0.423 | F 94% |
| 140 | 21.23 to 21.36 | 0.05 | 0.00 | 0.412 | F 90% |
| 141 | 21.43 to 21.63 | 0.07 | 0.00 | 0.406 | F 85% |
| 142 | 21.80 to 22.00 | 0.07 | 0.01 | 0.394 | F 87% |
| 143 | 22.07 to 22.25 | 0.03 | 0.01 | 0.386 | F 79% |
| 144 | 22.86 to 22.93 | 0.06 | 0.00 | 0.363 | F 96% |

#### Expansion to first order

Warming at a fixed cell builds up a thermal pressure, positive in compression, whose slope with temperature is Σ c·γᵢ/V over the modes, where c is a mode's heat capacity. Letting the cell yield turns that into α = S·Σ c·γ/V. At 300 K, Cv = 2.4682 k per atom and V = 14.270 Å³ per atom, so Cv/V = 2.3881 MPa/K.

| Direction | γ, weighted by heat capacity | Thermal pressure's slope (MPa/K) | α (10⁻⁶/K) |
| --- | --- | --- | --- |
| xx | 1.035 | 2.473 | 44.52 |
| yy | 1.056 | 2.522 | 77.05 |
| zz | 0.984 | 2.350 | 58.21 |
| yz | −0.068 | −0.163 | −38.38 |
| xz | −0.018 | −0.044 | −13.19 |
| xy | 0.004 | 0.010 | 24.78 |

The first three add up to a volume coefficient of 179.8×10⁻⁶/K, and the shears are engineering strains. The tensor's principal values are 40.3, 46.4, 93.1×10⁻⁶/K. Zero-point motion alone swells the static cell by 1.52% in volume. The heat capacity at constant pressure adds T·V·α·C·α, which is 0.1390 k per atom at 300 K.

| T (K) | γ = αBV/Cv | α along a (10⁻⁶/K) | along b | along c | α volume | Volume over the static one (%) | Cp (J/(K mol of atoms)) |
| --- | --- | --- | --- | --- | --- | --- | --- |
| 30 | 2.557 | 14.71 | 32.43 | 18.26 | 67.21 | 1.603 | 3.121 |
| 40 | 2.285 | 19.87 | 42.72 | 24.19 | 89.38 | 1.681 | 4.659 |
| 50 | 2.060 | 24.10 | 50.42 | 28.75 | 106.50 | 1.780 | 6.174 |
| 75 | 1.690 | 31.36 | 62.59 | 36.07 | 134.27 | 2.084 | 9.544 |
| 100 | 1.491 | 35.61 | 69.27 | 40.12 | 149.86 | 2.441 | 12.141 |
| 125 | 1.368 | 38.29 | 73.25 | 42.59 | 159.36 | 2.828 | 14.140 |
| 150 | 1.281 | 40.10 | 75.78 | 44.24 | 165.57 | 3.235 | 15.760 |
| 200 | 1.162 | 42.36 | 78.69 | 46.30 | 173.03 | 4.084 | 18.308 |
| 250 | 1.085 | 43.68 | 80.25 | 47.52 | 177.20 | 4.960 | 20.222 |
| 300 | 1.035 | 44.51 | 81.19 | 48.30 | 179.78 | 5.853 | 21.678 |

Under 30 K the mesh is too coarse for the few modes that count. By 350 K the strain from warming has passed 1.7% in the mean or 3% in one direction, and a theory of first order gives no value.

#### The quasi-harmonic approximation over volume

At each of these volumes the cell's shape and the atoms were relaxed in the static potential, and the phonons were calculated again. Energies are in meV per atom, the static one being measured from the static minimum.

| Change (%) | Volume (Å³/atom) | Static energy | Static pressure (GPa) | Lowest mode (THz) | Mean (THz) | Phonons' free energy at 0 K | 300 K | 600 K | 900 K | In the fit |
| --- | --- | --- | --- | --- | --- | --- | --- | --- | --- | --- |
| −3.5 | 13.770 | 0.86 | 0.588 | 0.14i | 8.667 | 53.77 | 9.87 | −101.34 | −250.31 | yes |
| −2.0 | 13.984 | 0.26 | 0.308 | 0.15i | 8.614 | 53.44 | 8.73 | −103.54 | −253.59 | yes |
| −1.0 | 14.127 | 0.06 | 0.146 | 0.16i | 8.581 | 53.23 | 7.99 | −104.96 | −255.71 | yes |
| 0.0 | 14.270 | 0.00 | 0.000 | 0.16i | 8.550 | 53.04 | 7.27 | −106.36 | −257.79 | yes |
| 1.0 | 14.412 | 0.06 | −0.130 | 0.17i | 8.521 | 52.86 | 6.56 | −107.74 | −259.84 | yes |
| 2.0 | 14.555 | 0.23 | −0.245 | 0.17i | 8.493 | 52.69 | 5.86 | −109.10 | −261.87 | yes |
| 3.5 | 14.769 | 0.66 | −0.394 | 0.19i | 8.456 | 52.45 | 4.85 | −111.07 | −264.82 | yes |
| 5.0 | 14.983 | 1.27 | −0.517 | 0.19i | 8.421 | 52.24 | 3.88 | −112.96 | −267.64 | yes |
| 7.0 | 15.269 | 2.31 | −0.647 | 0.20i | 8.380 | 51.98 | 2.62 | −115.42 | −271.29 | yes |
| 9.5 | 15.625 | 3.89 | −0.764 | 0.21i | 8.335 | 51.70 | 1.11 | −118.38 | −275.71 | yes |

Modes that are imaginary or under 0.1 THz are left out of the sums, and take their entropy with them. So the fit uses the longest run of volumes round the static one in which a real lowest mode keeps a third of its frequency, the share that is left out changes by under 0.05%, the cell relaxed, and the results lie on smooth curves.

The static energy is fitted by a third-order Birch–Murnaghan curve, which gives the calculated pressures within 0.01 GPa, and the phonons' free energy by a parabola, which misses it at 300 K by at most 0.012 meV per atom. Their sum F is least at the equilibrium volume. There B = V·∂²F/∂V², α = (∂s/∂V)/B with s the entropy, and Cp = Cv + T·V·B·α².

| T (K) | Volume (Å³/atom) | B (GPa) | α volume (10⁻⁶/K) | The same to first order | Cp (J/(K mol of atoms)) |
| --- | --- | --- | --- | --- | --- |
| 0 | 14.4892 | 12.8 | 0.0 | 0.0 | 0.000 |
| 50 | 14.5319 | 12.4 | 120.0 | 106.5 | 6.341 |
| 75 | 14.5819 | 11.9 | 153.8 | 134.3 | 9.716 |
| 100 | 14.6427 | 11.4 | 176.4 | 149.9 | 12.322 |
| 125 | 14.7109 | 10.9 | 193.8 | 159.4 | 14.340 |
| 150 | 14.7851 | 10.4 | 208.7 | 165.6 | 15.991 |
| 200 | 14.9506 | 9.4 | 236.7 | 173.0 | 18.640 |
| 250 | 15.1394 | 8.3 | 266.6 | 177.2 | 20.716 |
| 300 | 15.3560 | 7.1 | 302.9 | 179.8 | 22.419 |
| 350 | 15.6083 | 6.0 | 351.4 | none | 23.923 |

By 400 K the least free energy has left the volumes in the fit, and no value is given.

#### Error bars

The first-order calculation was repeated with a supercell of 1248 atoms, a mesh of 6×4×4 and strains of ±1.0%. Its lowest mode is 0.27i THz. At 300 K the two runs give the following.

| Run | α along a (10⁻⁶/K) | along b | along c | α volume | γ = αBV/Cv | Static B (GPa) | Cp (J/(K mol of atoms)) | Entropy (J/(K mol of atoms)) |
| --- | --- | --- | --- | --- | --- | --- | --- | --- |
| Main | 44.51 | 81.19 | 48.30 | 179.78 | 1.03 | 13.74 | 21.68 | 28.12 |
| Repeated | 45.22 | 81.65 | 49.13 | 181.47 | 1.05 | 13.79 | 21.69 | 28.11 |

The fit over volume was repeated without an outer volume.

| Fit | B (GPa) | α volume (10⁻⁶/K) |
| --- | --- | --- |
| All volumes | 7.14 | 302.90 |
| Without the smallest | 7.14 | 303.18 |

| Value | Source | Arithmetic | Change |
| --- | --- | --- | --- |
| Volume expansion, first order (10⁻⁶/K) | supercell, mesh and strain | 181.47 − 179.78 | 1.69 |
| Volume expansion, first order (10⁻⁶/K) | the two theories | 302.90 − 179.78 | 123.12 |
| Volume expansion, quasi-harmonic over volume (10⁻⁶/K) | the two theories | 179.78 − 302.90 | −123.12 |
| Volume expansion, quasi-harmonic over volume (10⁻⁶/K) | the fit's range | 303.18 − 302.90 | 0.28 |
| Grüneisen parameter, αBV/Cv | supercell, mesh and strain | 1.05 − 1.03 | 0.02 |
| Grüneisen parameter, αBV/Cv | the two theories | 123.12 × 0.0058, which is BV/Cv in 10⁶ K | 0.71 |
| Cp (J/(K mol of atoms)) | supercell, mesh and strain | 21.69 − 21.68 | 0.01 |
| Cp (J/(K mol of atoms)) | the expansion's bar | 2 × 123.13/179.78 × 1.16, which is Cp − Cv | 1.59 |
| Vibrational entropy (J/(K mol of atoms)) | supercell, mesh and strain | 28.11 − 28.12 | −0.01 |
| Static bulk modulus (GPa) | supercell, mesh and strain | 13.79 − 13.74 | 0.05 |
| Bulk modulus, quasi-harmonic over volume (GPa) | the fit's range | 7.14 − 7.14 | 0.00 |

A value's bar is the root of the sum of the squares of its changes, and at least one in the last place that is printed.

### Ordering F2-8

The ordering (P1, 48 atoms) was taken from DFT and relaxed again in the learned potential, since phonons need a structure at rest in the forces that are used. Its volume went from 13.848 to 14.253 Å³ per atom, a change of 2.9%, and the furthest that an atom moved within the cell was 0.106 Å. The conventional cell is then a = 7.594, b = 9.980 and c = 10.080 Å, with α = 71.4°, β = 84.4° and γ = 70.9°.

The force constants come from moving each of the 48 atoms of the primitive cell by ±0.02 Å along three axes, in a supercell of 2880 atoms whose shortest repeat is 37.3 Å. On a mesh of 8×6×6 wave vectors, which avoids Γ, the frequencies reach 23.05 THz and average 8.56 THz. As interpolated, the lowest is imaginary, at 0.16i THz, and the 0.00% of the modes that are imaginary or under 0.1 THz are left out of every sum.

The softest interpolated modes were calculated again in supercells that hold their wave vectors, which are given in the conventional cell's reciprocal axes.

| q | Atoms in the supercell | Lowest mode as interpolated (THz) | Calculated directly (THz) |
| --- | --- | --- | --- |
| (−1/12, 1/12, 1/12) | 576 | 0.15i | 0.25 |

The mesh's modes are spread as follows, per atom of the crystal. Each mode is divided among the elements by their shares of its kinetic energy.

| Frequency (THz) | All | F | Sb | Ta | Bi |
| --- | --- | --- | --- | --- | --- |
| 0.00 to 0.77 | 0.0243 | 0.0080 | 0.0012 | 0.0018 | 0.0134 |
| 0.77 to 1.54 | 0.2244 | 0.0740 | 0.0103 | 0.0176 | 0.1225 |
| 1.54 to 2.31 | 0.1535 | 0.0751 | 0.0108 | 0.0085 | 0.0590 |
| 2.31 to 3.07 | 0.2253 | 0.1923 | 0.0029 | 0.0074 | 0.0227 |
| 3.07 to 3.84 | 0.2316 | 0.1981 | 0.0031 | 0.0034 | 0.0271 |
| 3.84 to 4.61 | 0.2159 | 0.1864 | 0.0025 | 0.0044 | 0.0226 |
| 4.61 to 5.38 | 0.1866 | 0.1703 | 0.0020 | 0.0032 | 0.0112 |
| 5.38 to 6.15 | 0.2052 | 0.1875 | 0.0010 | 0.0012 | 0.0154 |
| 6.15 to 6.92 | 0.2147 | 0.1957 | 0.0015 | 0.0020 | 0.0155 |
| 6.92 to 7.68 | 0.2355 | 0.2165 | 0.0012 | 0.0025 | 0.0154 |
| 7.68 to 8.45 | 0.1037 | 0.0945 | 0.0032 | 0.0012 | 0.0049 |
| 8.45 to 9.22 | 0.0625 | 0.0513 | 0.0098 | 0.0007 | 0.0007 |
| 9.22 to 9.99 | 0.0417 | 0.0384 | 0.0000 | 0.0000 | 0.0032 |
| 9.99 to 10.76 | 0.0417 | 0.0387 | 0.0016 | 0.0008 | 0.0006 |
| 12.29 to 13.06 | 0.0207 | 0.0202 | 0.0000 | 0.0000 | 0.0005 |
| 13.06 to 13.83 | 0.0243 | 0.0236 | 0.0001 | 0.0000 | 0.0006 |
| 13.83 to 14.60 | 0.0399 | 0.0392 | 0.0001 | 0.0000 | 0.0006 |
| 14.60 to 15.37 | 0.0275 | 0.0269 | 0.0003 | 0.0001 | 0.0002 |
| 15.37 to 16.14 | 0.0527 | 0.0510 | 0.0011 | 0.0001 | 0.0004 |
| 16.14 to 16.90 | 0.0016 | 0.0015 | 0.0000 | 0.0000 | 0.0000 |
| 16.90 to 17.67 | 0.0625 | 0.0624 | 0.0000 | 0.0000 | 0.0001 |
| 17.67 to 18.44 | 0.1225 | 0.1212 | 0.0000 | 0.0000 | 0.0013 |
| 18.44 to 19.21 | 0.2140 | 0.1937 | 0.0001 | 0.0001 | 0.0201 |
| 19.21 to 19.98 | 0.1218 | 0.1050 | 0.0001 | 0.0001 | 0.0166 |
| 19.98 to 20.75 | 0.0242 | 0.0236 | 0.0000 | 0.0005 | 0.0001 |
| 20.75 to 21.51 | 0.0383 | 0.0341 | 0.0003 | 0.0037 | 0.0002 |
| 21.51 to 22.28 | 0.0625 | 0.0507 | 0.0091 | 0.0025 | 0.0002 |
| 22.28 to 23.05 | 0.0208 | 0.0200 | 0.0000 | 0.0007 | 0.0000 |

#### Heat capacity and entropy

With x = hν/kT, a mode adds k·x²eˣ/(eˣ − 1)² to the heat capacity, k[x/(eˣ − 1) − ln(1 − e⁻ˣ)] to the entropy, and hν/2 + kT ln(1 − e⁻ˣ) to the free energy. These are averaged over the mesh, and given per atom. The mean square frequency is 116.31 THz², which corresponds to a Debye temperature of (h/k)·√(5⟨ν²⟩/3) = 668 K.

| T (K) | Free energy (meV) | Energy (meV) | Entropy (k) | Cv (k) | Cv (J/(g K)) |
| --- | --- | --- | --- | --- | --- |
| 0 | 53.10 | 53.10 | 0.0000 | 0.0000 | 0.0000 |
| 30 | 52.94 | 53.45 | 0.1977 | 0.3697 | 0.0637 |
| 40 | 52.71 | 53.85 | 0.3290 | 0.5520 | 0.0951 |
| 50 | 52.37 | 54.40 | 0.4716 | 0.7314 | 0.1260 |
| 75 | 50.95 | 56.42 | 0.8461 | 1.1269 | 0.1942 |
| 100 | 48.73 | 59.19 | 1.2135 | 1.4267 | 0.2458 |
| 125 | 45.74 | 62.51 | 1.5572 | 1.6535 | 0.2849 |
| 150 | 42.04 | 66.28 | 1.8753 | 1.8349 | 0.3161 |
| 200 | 32.70 | 74.82 | 2.4437 | 2.1148 | 0.3643 |
| 250 | 21.08 | 84.39 | 2.9387 | 2.3186 | 0.3994 |
| 300 | 7.46 | 94.72 | 3.3753 | 2.4675 | 0.4251 |
| 350 | −7.93 | 105.60 | 3.7642 | 2.5767 | 0.4439 |
| 400 | −24.92 | 116.88 | 4.1139 | 2.6577 | 0.4579 |
| 450 | −43.34 | 128.47 | 4.4306 | 2.7187 | 0.4684 |
| 500 | −63.06 | 140.29 | 4.7195 | 2.7654 | 0.4764 |
| 600 | −105.99 | 164.42 | 5.2300 | 2.8306 | 0.4877 |
| 700 | −152.99 | 189.01 | 5.6697 | 2.8724 | 0.4949 |
| 800 | −203.54 | 213.89 | 6.0552 | 2.9007 | 0.4997 |
| 900 | −257.23 | 238.98 | 6.3980 | 2.9206 | 0.5032 |
| 1000 | −313.71 | 264.21 | 6.7066 | 2.9352 | 0.5057 |

#### Stiffness

The cell was strained by ±0.6% in each of the six Voigt directions, with shears as engineering strains, and its atoms were relaxed each time. x, y and z are the Cartesian axes in which the conventional cell's unit vectors are a = (1.000, 0.000, 0.000), b = (0.327, 0.945, 0.001), c = (0.098, 0.303, 0.948). Stresses are in GPa, and positive in tension.

| Strain | xx | yy | zz | yz | xz | xy | Energy (meV/atom) | Largest shift (Å) |
| --- | --- | --- | --- | --- | --- | --- | --- | --- |
| +xx | 0.203 | 0.040 | 0.038 | 0.002 | 0.009 | −0.014 | 0.055 | 0.019 |
| −xx | −0.225 | −0.045 | −0.043 | −0.002 | −0.010 | 0.015 | 0.059 | 0.018 |
| +yy | 0.041 | 0.153 | 0.017 | 0.010 | −0.002 | −0.003 | 0.041 | 0.012 |
| −yy | −0.044 | −0.170 | −0.020 | −0.011 | 0.003 | 0.004 | 0.044 | 0.012 |
| +zz | 0.038 | 0.017 | 0.182 | 0.004 | 0.000 | −0.010 | 0.049 | 0.016 |
| −zz | −0.044 | −0.020 | −0.202 | −0.004 | −0.001 | 0.011 | 0.053 | 0.015 |
| +yz | 0.002 | 0.010 | 0.003 | 0.059 | −0.017 | 0.000 | 0.015 | 0.011 |
| −yz | −0.003 | −0.012 | −0.005 | −0.059 | 0.017 | 0.000 | 0.015 | 0.011 |
| +xz | 0.008 | −0.003 | −0.003 | −0.017 | 0.102 | 0.007 | 0.027 | 0.014 |
| −xz | −0.011 | 0.001 | −0.004 | 0.017 | −0.103 | −0.007 | 0.027 | 0.014 |
| +xy | −0.016 | −0.005 | −0.011 | 0.000 | 0.007 | 0.069 | 0.018 | 0.011 |
| −xy | 0.013 | 0.002 | 0.010 | 0.000 | −0.007 | −0.070 | 0.018 | 0.011 |

Each column of the stiffness is the difference between two such stresses over 0.012. So C₁₁ = (0.203 − (−0.225))/0.012 = 35.7 GPa. Making the matrix symmetric and giving it the relaxed structure's symmetry changes no entry by more than 0.1 GPa.

| C (GPa) | xx | yy | zz | yz | xz | xy |
| --- | --- | --- | --- | --- | --- | --- |
| xx | 35.7 | 7.1 | 6.8 | 0.4 | 1.6 | −2.5 |
| yy | 7.1 | 26.9 | 3.1 | 1.8 | −0.4 | −0.6 |
| zz | 6.8 | 3.1 | 32.0 | 0.6 | 0.1 | −1.7 |
| yz | 0.4 | 1.8 | 0.6 | 9.8 | −2.9 | −0.1 |
| xz | 1.6 | −0.4 | 0.1 | −2.9 | 17.1 | 1.1 |
| xy | −2.5 | −0.6 | −1.7 | −0.1 | 1.1 | 11.6 |

Its least eigenvalue is 8.6 GPa, so it resists every strain. Its inverse is the compliance S, and one over the sum of S's upper left nine entries is the static bulk modulus under even pressure, 13.6 GPa.

#### Grüneisen parameters

The force constants were calculated again in each of the twelve strained cells. A mode with eigenvector e and angular frequency ω then has γᵢ = −⟨e|∂D/∂εᵢ|e⟩/(2ω²) = −∂ln ω/∂εᵢ, where D is the dynamical matrix, and its volume parameter is the mean of γ along x, y and z. The optical modes at Γ are these. Modes within 0.005 THz share their mean. No separate long-range electric term is added to the phonons, so the splitting of longitudinal from transverse optical modes is missing at Γ and rough near it.

| Mode | THz | Mostly | γ xx | γ yy | γ zz | γ volume |
| --- | --- | --- | --- | --- | --- | --- |
| 4 | 1.02 | Bi 50% | 3.73 | 2.01 | 9.14 | 4.96 |
| 5 | 1.09 | Bi 50% | 3.34 | 3.77 | 1.94 | 3.02 |
| 6 | 1.19 | Bi 53% | 3.00 | 3.06 | 3.54 | 3.20 |
| 7 | 1.26 | Bi 51% | 2.48 | 2.88 | 3.86 | 3.07 |
| 8 | 1.27 | Bi 58% | 1.49 | 2.04 | 2.82 | 2.12 |
| 9 | 1.38 | Bi 57% | 4.27 | 2.90 | 1.70 | 2.95 |
| 10 | 1.47 | F 38% | 2.76 | 5.45 | 1.22 | 3.14 |
| 11 | 1.53 | Bi 64% | 1.88 | 5.03 | 1.94 | 2.95 |
| 12 | 1.55 | Bi 60% | 1.98 | 3.88 | 1.79 | 2.55 |
| 13 | 1.58 | Bi 65% | 2.06 | 3.02 | 1.98 | 2.35 |
| 14 | 1.72 | Bi 65% | 1.66 | 1.82 | 2.91 | 2.13 |
| 15 | 1.75 | Bi 43% | 2.20 | 2.42 | 2.49 | 2.37 |
| 16 | 1.89 | F 41% | 2.07 | 1.87 | 3.52 | 2.49 |
| 17 | 2.07 | F 92% | −0.43 | 1.62 | 4.70 | 1.96 |
| 18 | 2.15 | F 58% | 2.20 | 1.73 | 2.60 | 2.18 |
| 19 | 2.23 | F 55% | 0.79 | 1.11 | 2.29 | 1.40 |
| 20 | 2.27 | F 92% | 2.18 | 2.79 | 3.24 | 2.74 |
| 21 | 2.31 | F 62% | 1.98 | 1.89 | 2.33 | 2.06 |
| 22 | 2.42 | F 65% | 2.22 | 2.25 | 1.78 | 2.09 |
| 23 | 2.44 | F 92% | 1.80 | 2.89 | 4.13 | 2.94 |
| 24 | 2.47 | F 75% | 1.84 | 2.36 | 1.86 | 2.02 |
| 25 | 2.70 | F 91% | 1.86 | 1.80 | 2.34 | 2.00 |
| 26 | 2.76 | F 89% | 2.83 | 2.22 | 1.16 | 2.07 |
| 27 | 2.86 | F 84% | 1.74 | 1.68 | 1.54 | 1.65 |
| 28 | 2.87 | F 91% | 2.53 | 1.87 | 1.78 | 2.06 |
| 29 | 2.91 | F 86% | 2.25 | 2.14 | 1.32 | 1.90 |
| 30 | 3.04 | F 79% | 1.78 | 1.69 | 1.12 | 1.53 |
| 31 | 3.09 | F 87% | 2.48 | 2.23 | 0.97 | 1.89 |
| 32 | 3.20 | F 78% | 1.76 | 1.07 | 1.55 | 1.46 |
| 33 | 3.25 | F 94% | 2.52 | 2.71 | 1.44 | 2.22 |
| 34 | 3.32 | F 83% | 1.50 | 1.59 | 0.80 | 1.30 |
| 35 | 3.37 | F 82% | 1.38 | 1.45 | 1.04 | 1.29 |
| 36 | 3.42 | F 79% | 1.65 | 1.17 | 0.85 | 1.22 |
| 37 | 3.54 | F 94% | 1.32 | 1.73 | 1.30 | 1.45 |
| 38 | 3.65 | F 93% | 1.65 | 1.43 | 1.41 | 1.50 |
| 39 | 3.70 | F 89% | 1.16 | 1.13 | 1.52 | 1.27 |
| 40 | 3.75 | F 89% | 1.31 | 1.17 | 0.77 | 1.08 |
| 41 | 3.83 | F 93% | 1.43 | 1.11 | 1.26 | 1.27 |
| 42 | 3.84 | F 85% | 1.31 | 1.14 | 1.15 | 1.20 |
| 43 | 3.92 | F 83% | 1.27 | 0.78 | 0.93 | 0.99 |
| 44 | 3.99 | F 79% | 1.63 | 0.75 | 0.83 | 1.07 |
| 45 | 4.04 | F 77% | 1.34 | 1.14 | 0.76 | 1.08 |
| 46 | 4.13 | F 87% | 1.50 | 0.78 | 1.26 | 1.18 |
| 47 | 4.18 | F 77% | 1.20 | 0.73 | 0.88 | 0.94 |
| 48 | 4.25 | F 87% | 0.88 | 0.60 | 0.78 | 0.75 |
| 49 | 4.31 | F 90% | 1.44 | 0.52 | 1.14 | 1.03 |
| 50 | 4.40 | F 89% | 1.27 | 0.79 | 0.63 | 0.90 |
| 51 | 4.47 | F 90% | 0.59 | 0.49 | 0.78 | 0.62 |
| 52 | 4.55 | F 95% | 1.13 | 0.81 | 0.92 | 0.96 |
| 53 | 4.61 | F 86% | 0.68 | 0.49 | 0.93 | 0.70 |
| 54 | 4.71 | F 87% | 0.97 | 0.53 | 0.48 | 0.66 |
| 55 | 4.78 | F 92% | 0.69 | 0.51 | 0.63 | 0.61 |
| 56 | 4.83 | F 91% | 0.57 | 0.56 | 0.64 | 0.59 |
| 57 | 4.93 | F 88% | 1.18 | 0.48 | 0.39 | 0.68 |
| 58 | 5.05 | F 94% | 0.65 | 0.46 | 0.43 | 0.51 |
| 59 | 5.21 | F 93% | 0.44 | 0.22 | 0.75 | 0.47 |
| 60 | 5.34 | F 91% | 0.70 | 0.64 | 0.76 | 0.70 |
| 61 | 5.35 | F 91% | 0.78 | 0.93 | 0.36 | 0.69 |
| 62 | 5.43 | F 91% | 0.44 | 0.29 | 0.38 | 0.37 |
| 63 | 5.53 | F 94% | 0.38 | 0.63 | 0.16 | 0.39 |
| 64 | 5.60 | F 92% | 0.27 | 0.29 | 0.26 | 0.27 |
| 65 | 5.63 | F 89% | 0.78 | 0.16 | 0.38 | 0.44 |
| 66 | 5.76 | F 91% | 0.54 | 0.43 | 0.20 | 0.39 |
| 67 | 5.81 | F 91% | 0.33 | 0.36 | 0.38 | 0.36 |
| 68 | 5.91 | F 89% | 0.21 | 0.47 | 0.37 | 0.35 |
| 69 | 5.99 | F 88% | 0.27 | 0.33 | 0.14 | 0.25 |
| 70 | 6.01 | F 92% | 0.51 | 0.44 | 0.53 | 0.49 |
| 71 | 6.05 | F 89% | 0.32 | 0.56 | 0.37 | 0.42 |
| 72 | 6.16 | F 90% | 0.49 | 0.25 | 0.32 | 0.35 |
| 73 | 6.24 | F 93% | 0.45 | 0.50 | 0.39 | 0.45 |
| 74 | 6.29 | F 93% | 0.44 | 0.39 | 0.16 | 0.33 |
| 75 | 6.41 | F 88% | 0.57 | 0.47 | 0.27 | 0.44 |
| 76 | 6.45 | F 90% | 0.24 | 0.40 | 0.53 | 0.39 |
| 77 | 6.51 | F 94% | 0.33 | 0.51 | 0.48 | 0.44 |
| 78 | 6.63 | F 93% | 0.29 | 0.37 | 0.14 | 0.27 |
| 79 | 6.70 | F 90% | 0.31 | 0.31 | 0.16 | 0.26 |
| 80 | 6.83 | F 89% | 0.30 | 0.29 | 0.34 | 0.31 |
| 81 | 6.86 | F 92% | 0.32 | 0.30 | 0.47 | 0.36 |
| 82 | 6.93 | F 94% | 0.40 | 0.41 | 0.19 | 0.33 |
| 83 | 6.99 | F 95% | 0.32 | 0.29 | 0.27 | 0.29 |
| 84 | 7.04 | F 94% | 0.40 | 0.43 | 0.19 | 0.34 |
| 85 | 7.05 | F 95% | 0.46 | 0.40 | 0.32 | 0.39 |
| 86 | 7.25 | F 94% | 0.39 | 0.61 | 0.34 | 0.45 |
| 87 | 7.33 | F 86% | 0.53 | 0.30 | 0.41 | 0.41 |
| 88 | 7.33 | F 85% | 0.53 | 0.30 | 0.41 | 0.41 |
| 89 | 7.43 | F 93% | 0.33 | 0.23 | 0.46 | 0.34 |
| 90 | 7.47 | F 91% | 0.51 | 0.44 | 0.47 | 0.47 |
| 91 | 7.55 | F 98% | 0.46 | 0.41 | 0.21 | 0.36 |
| 92 | 7.65 | F 92% | 0.54 | 0.46 | 0.45 | 0.48 |
| 93 | 7.69 | F 93% | 0.45 | 0.35 | 0.44 | 0.41 |
| 94 | 7.76 | F 86% | 0.36 | 0.37 | 0.40 | 0.38 |
| 95 | 7.86 | F 97% | 0.49 | 0.58 | 0.57 | 0.55 |
| 96 | 8.15 | F 92% | 0.34 | 0.18 | 0.32 | 0.28 |
| 97 | 8.31 | F 91% | 0.30 | 0.31 | 0.29 | 0.30 |
| 98 | 8.78 | F 73% | 0.21 | 0.10 | 0.24 | 0.18 |
| 99 | 8.91 | F 73% | 0.25 | 0.19 | 0.19 | 0.21 |
| 100 | 9.15 | F 100% | 0.23 | 0.19 | 0.23 | 0.22 |
| 101 | 9.53 | F 92% | 0.45 | 0.31 | 0.19 | 0.31 |
| 102 | 9.71 | F 92% | 0.34 | 0.35 | 0.15 | 0.28 |
| 103 | 10.31 | F 95% | 0.30 | 0.21 | 0.19 | 0.23 |
| 104 | 10.52 | F 91% | 0.21 | 0.20 | 0.13 | 0.18 |
| 105 | 12.69 | F 98% | 0.81 | 0.17 | 0.37 | 0.45 |
| 106 | 13.62 | F 97% | 0.39 | 0.22 | 0.36 | 0.32 |
| 107 | 13.93 | F 97% | 0.48 | 0.09 | 0.31 | 0.29 |
| 108 | 14.16 | F 100% | 0.58 | 0.17 | 0.31 | 0.35 |
| 109 | 14.57 | F 99% | 0.30 | 0.13 | 0.21 | 0.21 |
| 110 | 15.30 | F 96% | 0.42 | −0.04 | 0.15 | 0.18 |
| 111 | 15.37 | F 97% | 0.46 | 0.05 | 0.32 | 0.28 |
| 112 | 15.58 | F 98% | 0.40 | 0.03 | 0.31 | 0.25 |
| 113 | 17.32 | F 100% | 0.06 | 0.00 | 0.08 | 0.05 |
| 114 | 17.40 | F 100% | −0.01 | 0.07 | 0.07 | 0.05 |
| 115 | 17.48 | F 100% | 0.01 | 0.08 | 0.06 | 0.05 |
| 116 | 18.15 | F 98% | 0.04 | 0.06 | 0.04 | 0.05 |
| 117 | 18.26 | F 98% | 0.08 | 0.10 | 0.10 | 0.09 |
| 118 | 18.31 | F 98% | 0.08 | 0.12 | 0.04 | 0.08 |
| 119 | 18.35 | F 100% | 0.11 | 0.09 | 0.10 | 0.10 |
| 120 | 18.40 | F 100% | 0.12 | 0.09 | 0.09 | 0.10 |
| 121 | 18.42 | F 99% | 0.12 | 0.09 | 0.11 | 0.11 |
| 122 | 18.79 | F 96% | 0.08 | 0.06 | 0.10 | 0.08 |
| 123 | 18.84 | F 89% | 0.06 | 0.06 | 0.07 | 0.06 |
| 124 | 18.88 | F 91% | 0.10 | 0.07 | 0.07 | 0.08 |
| 125 | 18.89 | F 95% | 0.07 | 0.08 | 0.07 | 0.07 |
| 126 | 18.90 | F 93% | 0.11 | 0.08 | 0.10 | 0.10 |
| 127 | 18.94 | F 88% | 0.05 | 0.05 | 0.09 | 0.06 |
| 128 | 19.01 | F 89% | 0.14 | 0.05 | 0.08 | 0.09 |
| 129 | 19.04 | F 88% | 0.06 | 0.08 | 0.09 | 0.07 |
| 130 | 19.09 | F 88% | 0.09 | 0.08 | 0.07 | 0.08 |
| 131 | 19.11 | F 88% | 0.12 | 0.06 | 0.07 | 0.08 |
| 132 | 19.19 | F 88% | 0.18 | 0.07 | 0.07 | 0.11 |
| 133 | 19.27 | F 87% | 0.09 | 0.07 | 0.07 | 0.08 |
| 134 | 19.34 | F 86% | 0.05 | 0.09 | 0.07 | 0.07 |
| 135 | 19.39 | F 86% | 0.07 | 0.07 | 0.03 | 0.06 |
| 136 | 19.60 | F 85% | 0.05 | 0.06 | 0.03 | 0.04 |
| 137 | 19.62 | F 86% | 0.10 | 0.11 | 0.09 | 0.10 |
| 138 | 20.39 | F 100% | 0.03 | 0.06 | 0.05 | 0.04 |
| 139 | 20.73 | F 83% | 0.06 | 0.04 | 0.05 | 0.05 |
| 140 | 21.03 | F 94% | 0.06 | 0.06 | 0.05 | 0.06 |
| 141 | 21.78 | F 78% | 0.07 | 0.00 | 0.01 | 0.03 |
| 142 | 21.84 | F 79% | −0.08 | 0.06 | 0.05 | 0.01 |
| 143 | 21.99 | F 86% | 0.12 | 0.06 | 0.02 | 0.07 |
| 144 | 22.98 | F 97% | 0.08 | 0.06 | 0.05 | 0.06 |

Over the whole mesh, with the branches numbered by frequency at each wave vector:

| Branch | Range (THz) | Mean γ | Its standard deviation | Heat capacity at 300 K (k) | Mostly |
| --- | --- | --- | --- | --- | --- |
| 1 | 0.16i to 0.98 | 3.28 | 0.92 | 0.992 | Bi 56% |
| 2 | 0.19 to 1.04 | 3.27 | 0.46 | 0.999 | Bi 55% |
| 3 | 0.29 to 1.13 | 3.41 | 0.46 | 0.998 | Bi 54% |
| 4 | 0.85 to 1.19 | 3.27 | 0.37 | 0.998 | Bi 55% |
| 5 | 0.94 to 1.22 | 3.20 | 0.34 | 0.997 | Bi 55% |
| 6 | 0.97 to 1.27 | 3.14 | 0.37 | 0.997 | Bi 54% |
| 7 | 1.09 to 1.33 | 2.95 | 0.37 | 0.997 | Bi 55% |
| 8 | 1.20 to 1.41 | 2.92 | 0.33 | 0.996 | Bi 56% |
| 9 | 1.24 to 1.43 | 2.83 | 0.27 | 0.996 | Bi 55% |
| 10 | 1.34 to 1.49 | 2.83 | 0.26 | 0.996 | Bi 53% |
| 11 | 1.39 to 1.53 | 2.74 | 0.29 | 0.995 | Bi 54% |
| 12 | 1.43 to 1.58 | 2.65 | 0.28 | 0.995 | Bi 56% |
| 13 | 1.49 to 1.63 | 2.57 | 0.25 | 0.995 | Bi 54% |
| 14 | 1.55 to 1.72 | 2.34 | 0.25 | 0.994 | Bi 52% |
| 15 | 1.61 to 1.77 | 2.38 | 0.20 | 0.994 | Bi 43% |
| 16 | 1.74 to 1.89 | 2.36 | 0.12 | 0.993 | F 43% |
| 17 | 2.01 to 2.15 | 1.83 | 0.22 | 0.991 | F 54% |
| 18 | 2.11 to 2.24 | 2.09 | 0.18 | 0.990 | F 64% |
| 19 | 2.15 to 2.31 | 2.08 | 0.22 | 0.989 | F 66% |
| 20 | 2.25 to 2.38 | 2.26 | 0.25 | 0.989 | F 75% |
| 21 | 2.31 to 2.46 | 2.26 | 0.20 | 0.988 | F 77% |
| 22 | 2.37 to 2.51 | 2.27 | 0.20 | 0.987 | F 82% |
| 23 | 2.43 to 2.59 | 2.32 | 0.18 | 0.987 | F 86% |
| 24 | 2.47 to 2.69 | 2.28 | 0.20 | 0.986 | F 88% |
| 25 | 2.59 to 2.75 | 2.11 | 0.14 | 0.985 | F 90% |
| 26 | 2.68 to 2.81 | 2.05 | 0.15 | 0.984 | F 89% |
| 27 | 2.73 to 2.86 | 2.01 | 0.12 | 0.983 | F 89% |
| 28 | 2.83 to 2.97 | 1.92 | 0.16 | 0.982 | F 87% |
| 29 | 2.89 to 3.02 | 1.88 | 0.15 | 0.982 | F 87% |
| 30 | 2.98 to 3.10 | 1.78 | 0.15 | 0.981 | F 87% |
| 31 | 3.02 to 3.16 | 1.69 | 0.16 | 0.980 | F 85% |
| 32 | 3.11 to 3.22 | 1.56 | 0.13 | 0.979 | F 84% |
| 33 | 3.14 to 3.29 | 1.54 | 0.15 | 0.978 | F 86% |
| 34 | 3.24 to 3.38 | 1.39 | 0.13 | 0.977 | F 86% |
| 35 | 3.30 to 3.44 | 1.30 | 0.09 | 0.976 | F 82% |
| 36 | 3.38 to 3.50 | 1.33 | 0.09 | 0.975 | F 83% |
| 37 | 3.46 to 3.57 | 1.36 | 0.09 | 0.974 | F 87% |
| 38 | 3.52 to 3.65 | 1.28 | 0.10 | 0.973 | F 88% |
| 39 | 3.61 to 3.71 | 1.26 | 0.11 | 0.972 | F 87% |
| 40 | 3.66 to 3.78 | 1.28 | 0.08 | 0.971 | F 87% |
| 41 | 3.73 to 3.85 | 1.22 | 0.10 | 0.970 | F 86% |
| 42 | 3.80 to 3.90 | 1.20 | 0.08 | 0.969 | F 85% |
| 43 | 3.87 to 3.99 | 1.20 | 0.09 | 0.968 | F 85% |
| 44 | 3.95 to 4.04 | 1.11 | 0.09 | 0.967 | F 81% |
| 45 | 3.99 to 4.10 | 1.09 | 0.09 | 0.966 | F 81% |
| 46 | 4.07 to 4.20 | 1.03 | 0.12 | 0.964 | F 84% |
| 47 | 4.13 to 4.27 | 0.99 | 0.12 | 0.963 | F 85% |
| 48 | 4.21 to 4.34 | 0.96 | 0.13 | 0.962 | F 89% |
| 49 | 4.27 to 4.41 | 0.94 | 0.12 | 0.961 | F 91% |
| 50 | 4.34 to 4.50 | 0.79 | 0.09 | 0.959 | F 90% |
| 51 | 4.47 to 4.57 | 0.82 | 0.06 | 0.958 | F 90% |
| 52 | 4.53 to 4.66 | 0.79 | 0.08 | 0.956 | F 90% |
| 53 | 4.60 to 4.73 | 0.77 | 0.09 | 0.955 | F 88% |
| 54 | 4.68 to 4.78 | 0.78 | 0.09 | 0.954 | F 92% |
| 55 | 4.76 to 4.88 | 0.75 | 0.09 | 0.952 | F 92% |
| 56 | 4.84 to 5.00 | 0.67 | 0.11 | 0.950 | F 92% |
| 57 | 4.96 to 5.11 | 0.55 | 0.08 | 0.948 | F 91% |
| 58 | 5.04 to 5.18 | 0.57 | 0.07 | 0.946 | F 91% |
| 59 | 5.12 to 5.29 | 0.58 | 0.07 | 0.944 | F 93% |
| 60 | 5.22 to 5.37 | 0.54 | 0.09 | 0.942 | F 91% |
| 61 | 5.30 to 5.45 | 0.49 | 0.07 | 0.941 | F 92% |
| 62 | 5.36 to 5.55 | 0.44 | 0.06 | 0.939 | F 93% |
| 63 | 5.51 to 5.63 | 0.43 | 0.07 | 0.936 | F 93% |
| 64 | 5.59 to 5.68 | 0.42 | 0.09 | 0.935 | F 92% |
| 65 | 5.63 to 5.81 | 0.39 | 0.08 | 0.933 | F 92% |
| 66 | 5.75 to 5.86 | 0.37 | 0.08 | 0.931 | F 92% |
| 67 | 5.82 to 5.94 | 0.37 | 0.07 | 0.930 | F 91% |
| 68 | 5.89 to 5.98 | 0.36 | 0.06 | 0.928 | F 91% |
| 69 | 5.95 to 6.05 | 0.36 | 0.06 | 0.927 | F 91% |
| 70 | 6.02 to 6.14 | 0.36 | 0.05 | 0.925 | F 89% |
| 71 | 6.06 to 6.19 | 0.35 | 0.06 | 0.923 | F 90% |
| 72 | 6.17 to 6.28 | 0.38 | 0.06 | 0.922 | F 91% |
| 73 | 6.23 to 6.33 | 0.39 | 0.06 | 0.920 | F 91% |
| 74 | 6.29 to 6.40 | 0.39 | 0.05 | 0.918 | F 90% |
| 75 | 6.36 to 6.49 | 0.40 | 0.06 | 0.917 | F 90% |
| 76 | 6.41 to 6.52 | 0.40 | 0.07 | 0.915 | F 91% |
| 77 | 6.49 to 6.65 | 0.39 | 0.07 | 0.913 | F 91% |
| 78 | 6.60 to 6.73 | 0.39 | 0.06 | 0.910 | F 92% |
| 79 | 6.69 to 6.82 | 0.35 | 0.04 | 0.908 | F 92% |
| 80 | 6.76 to 6.88 | 0.37 | 0.05 | 0.906 | F 92% |
| 81 | 6.84 to 6.96 | 0.35 | 0.04 | 0.904 | F 92% |
| 82 | 6.91 to 7.00 | 0.36 | 0.04 | 0.903 | F 93% |
| 83 | 6.97 to 7.11 | 0.36 | 0.04 | 0.901 | F 93% |
| 84 | 7.03 to 7.15 | 0.36 | 0.03 | 0.899 | F 93% |
| 85 | 7.06 to 7.23 | 0.35 | 0.03 | 0.897 | F 90% |
| 86 | 7.20 to 7.29 | 0.37 | 0.04 | 0.895 | F 91% |
| 87 | 7.29 to 7.36 | 0.40 | 0.03 | 0.893 | F 89% |
| 88 | 7.34 to 7.44 | 0.39 | 0.03 | 0.891 | F 89% |
| 89 | 7.42 to 7.49 | 0.38 | 0.05 | 0.890 | F 92% |
| 90 | 7.46 to 7.54 | 0.40 | 0.03 | 0.888 | F 93% |
| 91 | 7.54 to 7.61 | 0.39 | 0.02 | 0.886 | F 92% |
| 92 | 7.62 to 7.68 | 0.46 | 0.02 | 0.884 | F 96% |
| 93 | 7.68 to 7.74 | 0.45 | 0.02 | 0.882 | F 91% |
| 94 | 7.74 to 7.82 | 0.38 | 0.02 | 0.880 | F 86% |
| 95 | 7.84 to 7.87 | 0.52 | 0.02 | 0.878 | F 96% |
| 96 | 8.15 to 8.18 | 0.28 | 0.01 | 0.869 | F 93% |
| 97 | 8.30 to 8.41 | 0.28 | 0.01 | 0.864 | F 91% |
| 98 | 8.78 to 8.92 | 0.20 | 0.02 | 0.849 | F 79% |
| 99 | 8.91 to 9.03 | 0.19 | 0.02 | 0.845 | F 68% |
| 100 | 9.14 to 9.15 | 0.22 | 0.00 | 0.839 | F 100% |
| 101 | 9.52 to 9.55 | 0.33 | 0.01 | 0.827 | F 92% |
| 102 | 9.71 to 9.78 | 0.27 | 0.01 | 0.820 | F 92% |
| 103 | 10.31 to 10.33 | 0.24 | 0.00 | 0.801 | F 95% |
| 104 | 10.51 to 10.57 | 0.18 | 0.00 | 0.794 | F 91% |
| 105 | 12.70 to 13.06 | 0.43 | 0.02 | 0.711 | F 98% |
| 106 | 13.57 to 13.76 | 0.34 | 0.02 | 0.682 | F 97% |
| 107 | 13.73 to 14.15 | 0.32 | 0.02 | 0.671 | F 97% |
| 108 | 14.20 to 14.57 | 0.30 | 0.02 | 0.655 | F 99% |
| 109 | 14.56 to 14.82 | 0.24 | 0.01 | 0.644 | F 98% |
| 110 | 15.28 to 15.51 | 0.25 | 0.05 | 0.618 | F 98% |
| 111 | 15.35 to 15.81 | 0.20 | 0.05 | 0.612 | F 97% |
| 112 | 15.56 to 16.36 | 0.25 | 0.01 | 0.601 | F 96% |
| 113 | 17.32 to 17.35 | 0.04 | 0.00 | 0.547 | F 100% |
| 114 | 17.33 to 17.41 | 0.05 | 0.00 | 0.545 | F 100% |
| 115 | 17.43 to 17.54 | 0.06 | 0.00 | 0.541 | F 100% |
| 116 | 18.15 to 18.24 | 0.06 | 0.01 | 0.516 | F 98% |
| 117 | 18.23 to 18.31 | 0.08 | 0.01 | 0.513 | F 98% |
| 118 | 18.28 to 18.36 | 0.09 | 0.01 | 0.511 | F 99% |
| 119 | 18.35 to 18.39 | 0.10 | 0.00 | 0.510 | F 100% |
| 120 | 18.39 to 18.42 | 0.10 | 0.00 | 0.508 | F 99% |
| 121 | 18.41 to 18.48 | 0.11 | 0.00 | 0.508 | F 99% |
| 122 | 18.77 to 18.80 | 0.09 | 0.01 | 0.495 | F 95% |
| 123 | 18.83 to 18.87 | 0.05 | 0.01 | 0.493 | F 95% |
| 124 | 18.85 to 18.90 | 0.08 | 0.01 | 0.492 | F 93% |
| 125 | 18.88 to 18.91 | 0.08 | 0.01 | 0.491 | F 92% |
| 126 | 18.91 to 18.96 | 0.08 | 0.01 | 0.490 | F 90% |
| 127 | 18.97 to 19.01 | 0.08 | 0.01 | 0.488 | F 88% |
| 128 | 19.01 to 19.06 | 0.09 | 0.01 | 0.487 | F 89% |
| 129 | 19.04 to 19.10 | 0.08 | 0.01 | 0.485 | F 88% |
| 130 | 19.09 to 19.15 | 0.09 | 0.01 | 0.484 | F 88% |
| 131 | 19.12 to 19.21 | 0.09 | 0.01 | 0.482 | F 88% |
| 132 | 19.19 to 19.25 | 0.08 | 0.01 | 0.480 | F 87% |
| 133 | 19.24 to 19.33 | 0.08 | 0.01 | 0.478 | F 87% |
| 134 | 19.29 to 19.42 | 0.08 | 0.01 | 0.475 | F 87% |
| 135 | 19.41 to 19.55 | 0.06 | 0.01 | 0.471 | F 86% |
| 136 | 19.56 to 19.68 | 0.06 | 0.01 | 0.467 | F 85% |
| 137 | 19.63 to 19.85 | 0.09 | 0.01 | 0.463 | F 85% |
| 138 | 20.38 to 20.39 | 0.04 | 0.00 | 0.441 | F 100% |
| 139 | 20.72 to 20.91 | 0.06 | 0.00 | 0.428 | F 84% |
| 140 | 21.03 to 21.17 | 0.06 | 0.00 | 0.418 | F 94% |
| 141 | 21.73 to 21.88 | 0.03 | 0.01 | 0.396 | F 80% |
| 142 | 21.81 to 22.01 | 0.03 | 0.01 | 0.393 | F 79% |
| 143 | 22.00 to 22.20 | 0.06 | 0.01 | 0.387 | F 84% |
| 144 | 22.98 to 23.05 | 0.06 | 0.00 | 0.359 | F 96% |

#### Expansion to first order

Warming at a fixed cell builds up a thermal pressure, positive in compression, whose slope with temperature is Σ c·γᵢ/V over the modes, where c is a mode's heat capacity. Letting the cell yield turns that into α = S·Σ c·γ/V. At 300 K, Cv = 2.4675 k per atom and V = 14.253 Å³ per atom, so Cv/V = 2.3902 MPa/K.

| Direction | γ, weighted by heat capacity | Thermal pressure's slope (MPa/K) | α (10⁻⁶/K) |
| --- | --- | --- | --- |
| xx | 1.057 | 2.528 | 47.07 |
| yy | 1.046 | 2.500 | 76.85 |
| zz | 0.986 | 2.357 | 58.40 |
| yz | −0.066 | −0.157 | −39.20 |
| xz | −0.007 | −0.016 | −12.43 |
| xy | 0.009 | 0.022 | 25.47 |

The first three add up to a volume coefficient of 182.3×10⁻⁶/K, and the shears are engineering strains. The tensor's principal values are 42.2, 46.6, 93.6×10⁻⁶/K. Zero-point motion alone swells the static cell by 1.55% in volume. The heat capacity at constant pressure adds T·V·α·C·α, which is 0.1411 k per atom at 300 K.

| T (K) | γ = αBV/Cv | α along a (10⁻⁶/K) | along b | along c | α volume | Volume over the static one (%) | Cp (J/(K mol of atoms)) |
| --- | --- | --- | --- | --- | --- | --- | --- |
| 30 | 2.578 | 15.02 | 33.18 | 18.56 | 67.88 | 1.628 | 3.090 |
| 40 | 2.293 | 20.48 | 43.40 | 24.48 | 90.15 | 1.708 | 4.628 |
| 50 | 2.062 | 25.00 | 51.04 | 28.98 | 107.43 | 1.807 | 6.150 |
| 75 | 1.691 | 32.84 | 63.11 | 36.17 | 135.68 | 2.115 | 9.533 |
| 100 | 1.493 | 37.47 | 69.73 | 40.17 | 151.65 | 2.475 | 12.133 |
| 125 | 1.371 | 40.38 | 73.66 | 42.62 | 161.40 | 2.868 | 14.132 |
| 150 | 1.284 | 42.35 | 76.16 | 44.26 | 167.79 | 3.280 | 15.754 |
| 200 | 1.165 | 44.78 | 79.04 | 46.32 | 175.43 | 4.140 | 18.308 |
| 250 | 1.088 | 46.19 | 80.58 | 47.54 | 179.69 | 5.029 | 20.228 |
| 300 | 1.038 | 47.07 | 81.50 | 48.32 | 182.32 | 5.934 | 21.689 |

Under 30 K the mesh is too coarse for the few modes that count. By 350 K the strain from warming has passed 1.7% in the mean or 3% in one direction, and a theory of first order gives no value.

#### The quasi-harmonic approximation over volume

At each of these volumes the cell's shape and the atoms were relaxed in the static potential, and the phonons were calculated again. Energies are in meV per atom, the static one being measured from the static minimum.

| Change (%) | Volume (Å³/atom) | Static energy | Static pressure (GPa) | Lowest mode (THz) | Mean (THz) | Phonons' free energy at 0 K | 300 K | 600 K | 900 K | In the fit |
| --- | --- | --- | --- | --- | --- | --- | --- | --- | --- | --- |
| −3.5 | 13.754 | 0.85 | 0.583 | 0.14i | 8.677 | 53.83 | 10.05 | −100.99 | −249.79 | yes |
| −2.0 | 13.968 | 0.26 | 0.306 | 0.14i | 8.624 | 53.50 | 8.92 | −103.17 | −253.03 | yes |
| −1.0 | 14.110 | 0.06 | 0.144 | 0.15i | 8.591 | 53.29 | 8.19 | −104.58 | −255.13 | yes |
| 0.0 | 14.253 | 0.00 | 0.000 | 0.17i | 8.560 | 53.10 | 7.46 | −105.98 | −257.23 | yes |
| 1.0 | 14.395 | 0.06 | −0.129 | 0.17i | 8.530 | 52.92 | 6.75 | −107.37 | −259.29 | yes |
| 2.0 | 14.538 | 0.22 | −0.242 | 0.17i | 8.503 | 52.75 | 6.06 | −108.71 | −261.30 | yes |
| 3.5 | 14.751 | 0.65 | −0.389 | 0.18i | 8.465 | 52.51 | 5.05 | −110.68 | −264.23 | yes |
| 5.0 | 14.965 | 1.25 | −0.510 | 0.19i | 8.431 | 52.30 | 4.09 | −112.55 | −267.01 | yes |
| 7.0 | 15.250 | 2.28 | −0.637 | 0.20i | 8.390 | 52.05 | 2.87 | −114.94 | −270.58 | yes |
| 9.5 | 15.607 | 3.83 | −0.753 | 0.20i | 8.345 | 51.77 | 1.36 | −117.89 | −275.00 | yes |

Modes that are imaginary or under 0.1 THz are left out of the sums, and take their entropy with them. So the fit uses the longest run of volumes round the static one in which a real lowest mode keeps a third of its frequency, the share that is left out changes by under 0.05%, the cell relaxed, and the results lie on smooth curves.

The static energy is fitted by a third-order Birch–Murnaghan curve, which gives the calculated pressures within 0.01 GPa, and the phonons' free energy by a parabola, which misses it at 300 K by at most 0.023 meV per atom. Their sum F is least at the equilibrium volume. There B = V·∂²F/∂V², α = (∂s/∂V)/B with s the entropy, and Cp = Cv + T·V·B·α².

| T (K) | Volume (Å³/atom) | B (GPa) | α volume (10⁻⁶/K) | The same to first order | Cp (J/(K mol of atoms)) |
| --- | --- | --- | --- | --- | --- |
| 0 | 14.4750 | 12.7 | 0.0 | 0.0 | 0.000 |
| 50 | 14.5176 | 12.2 | 120.1 | 107.4 | 6.316 |
| 75 | 14.5676 | 11.8 | 154.2 | 135.7 | 9.704 |
| 100 | 14.6283 | 11.3 | 176.9 | 151.7 | 12.312 |
| 125 | 14.6969 | 10.8 | 194.4 | 161.4 | 14.327 |
| 150 | 14.7710 | 10.3 | 209.3 | 167.8 | 15.976 |
| 200 | 14.9368 | 9.3 | 237.0 | 175.4 | 18.621 |
| 250 | 15.1258 | 8.2 | 266.2 | 179.7 | 20.690 |
| 300 | 15.3412 | 7.1 | 301.0 | 182.3 | 22.376 |
| 350 | 15.5909 | 6.0 | 346.6 | none | 23.845 |

By 400 K the least free energy has left the volumes in the fit, and no value is given.

#### Error bars

The first-order calculation was repeated with a supercell of 1248 atoms, a mesh of 6×4×4 and strains of ±1.0%. Its lowest mode is 0.28i THz. At 300 K the two runs give the following.

| Run | α along a (10⁻⁶/K) | along b | along c | α volume | γ = αBV/Cv | Static B (GPa) | Cp (J/(K mol of atoms)) | Entropy (J/(K mol of atoms)) |
| --- | --- | --- | --- | --- | --- | --- | --- | --- |
| Main | 47.07 | 81.50 | 48.32 | 182.32 | 1.04 | 13.60 | 21.69 | 28.06 |
| Repeated | 47.75 | 81.85 | 48.74 | 183.68 | 1.05 | 13.64 | 21.70 | 28.06 |

The fit over volume was repeated without an outer volume.

| Fit | B (GPa) | α volume (10⁻⁶/K) |
| --- | --- | --- |
| All volumes | 7.09 | 301.01 |
| Without the smallest | 7.14 | 298.57 |

| Value | Source | Arithmetic | Change |
| --- | --- | --- | --- |
| Volume expansion, first order (10⁻⁶/K) | supercell, mesh and strain | 183.68 − 182.32 | 1.36 |
| Volume expansion, first order (10⁻⁶/K) | the two theories | 301.01 − 182.32 | 118.69 |
| Volume expansion, quasi-harmonic over volume (10⁻⁶/K) | the two theories | 182.32 − 301.01 | −118.69 |
| Volume expansion, quasi-harmonic over volume (10⁻⁶/K) | the fit's range | 298.57 − 301.01 | −2.44 |
| Grüneisen parameter, αBV/Cv | supercell, mesh and strain | 1.05 − 1.04 | 0.01 |
| Grüneisen parameter, αBV/Cv | the two theories | 118.69 × 0.0057, which is BV/Cv in 10⁶ K | 0.68 |
| Cp (J/(K mol of atoms)) | supercell, mesh and strain | 21.70 − 21.69 | 0.01 |
| Cp (J/(K mol of atoms)) | the expansion's bar | 2 × 118.70/182.32 × 1.17, which is Cp − Cv | 1.52 |
| Vibrational entropy (J/(K mol of atoms)) | supercell, mesh and strain | 28.06 − 28.06 | 0.00 |
| Static bulk modulus (GPa) | supercell, mesh and strain | 13.64 − 13.60 | 0.04 |
| Bulk modulus, quasi-harmonic over volume (GPa) | the fit's range | 7.14 − 7.09 | 0.05 |

A value's bar is the root of the sum of the squares of its changes, and at least one in the last place that is printed.

### The polymorph's values

| At 300 K | Value | Error bar | The bar covers | Spread among orderings |
| --- | --- | --- | --- | --- |
| Volume expansion, first order (10⁻⁶/K) | 181.0 | ±121.6 | supercell, mesh and strain; the two theories | 0.7 |
| Volume expansion, quasi-harmonic over volume (10⁻⁶/K) | 302.6 | ±121.7 | the two theories; the fit's range | 0.7 |
| Grüneisen parameter, αBV/Cv | 1.04 | ±0.71 | supercell, mesh and strain; the two theories | 0.00 |
| Cp (J/(K mol of atoms)) | 21.69 | ±1.57 | supercell, mesh and strain; the expansion's bar | 0.00 |
| Vibrational entropy (J/(K mol of atoms)) | 28.10 | ±0.01 | supercell, mesh and strain | 0.02 |
| Static bulk modulus (GPa) | 13.7 | ±0.1 | supercell, mesh and strain | 0.0 |
| Bulk modulus, quasi-harmonic over volume (GPa) | 7.1 | ±0.1 | the fit's range | 0.0 |
| Cp (J/(g K)) | 0.449 | ±0.032 | supercell, mesh and strain; the expansion's bar | 0.000 |
| Debye temperature of the hot limit, from the mean square frequency (K) | 668 | not calculated | nothing | 0 |

The linear expansion of ordering F2-1 at 300 K, to first order and in 10⁻⁶/K, is:

| Run | Along a | Along b | Along c | Least principal value | Middle | Greatest |
| --- | --- | --- | --- | --- | --- | --- |
| Main | 45.2 | 81.6 | 48.8 | 40.9 | 47.1 | 93.1 |
| Repeated with other settings | 45.6 | 82.0 | 49.2 | 40.8 | 47.5 | 93.5 |

As a test, six supercells were drawn from the harmonic phonons' own distribution of displacements, with zero-point motion. This is the rms force that the harmonic constants miss in them, as a share of the whole, at the first of 100, 300 and 600 K where it passes 40%. The test's supercell is smaller than the phonons', and has harmonic constants of its own. A large share need not shift an element's mean frequency much.

| T (K) | All atoms of ordering F2-1 | F | Sb | Ta | Bi |
| --- | --- | --- | --- | --- | --- |
| 600 | 46% | 50% | 37% | 40% | 39% |

| T (K) | All atoms of ordering F2-6 | F | Sb | Ta | Bi |
| --- | --- | --- | --- | --- | --- |
| 600 | 45% | 50% | 32% | 38% | 38% |

| T (K) | All atoms of ordering F2-8 | F | Sb | Ta | Bi |
| --- | --- | --- | --- | --- | --- |
| 600 | 45% | 49% | 35% | 43% | 39% |

Each error bar is the weighted mean of the orderings' own. No bar covers anharmonicity beyond the quasi-harmonic level or the functional's error. With the force constants interpolated between the supercell's own wave vectors, ordering F2-1 has imaginary modes down to 0.17i THz, which are left out of any sum that meets them. At q = (−1/18, 1/9, 1/9) in the conventional cell's reciprocal axes, interpolation gives 0.17i THz, and a supercell that holds that wave vector gives 0.25 THz. So that mode is an artefact of the interpolation. With the force constants interpolated between the supercell's own wave vectors, ordering F2-6 has imaginary modes down to 0.16i THz, which are left out of any sum that meets them. At q = (−1/19, 2/19, 2/19) in the conventional cell's reciprocal axes, interpolation gives 0.16i THz, and a supercell that holds that wave vector gives 0.24 THz. So that mode is an artefact of the interpolation. With the force constants interpolated between the supercell's own wave vectors, ordering F2-8 has imaginary modes down to 0.16i THz, which are left out of any sum that meets them. At q = (−1/12, 1/12, 1/12) in the conventional cell's reciprocal axes, interpolation gives 0.15i THz, and a supercell that holds that wave vector gives 0.25 THz. So that mode is an artefact of the interpolation. In ordering F2-1 46% of the rms force at 600 K isn't harmonic, so its values at that temperature and above are rough. In ordering F2-6 45% of the rms force at 600 K isn't harmonic, so its values at that temperature and above are rough. In ordering F2-8 45% of the rms force at 600 K isn't harmonic, so its values at that temperature and above are rough. No separate long-range electric term is added to the phonons, so the splitting of longitudinal from transverse optical modes is missing at Γ and rough near it. Values above room temperature assume that the phase survives.

The route over volume fits a parabola to the phonons' free energy and entropy. On the same volumes, other polynomials give:

| T (K) | Fit | Volume expansion (10⁻⁶/K) | Bulk modulus (GPa) |
| --- | --- | --- | --- |
| 300 | Parabola, as above | 302.6 | 7.1 |
| 300 | Cubic | 337.2 | 6.5 |
| 300 | Quartic | 380.0 | 5.7 |

So these quasi-harmonic values hang on the fit's order, which no bar covers. The higher orders also follow the noise more, so they don't replace the parabola's.

## Thermal conductivity of the lattice of polymorph F2

The phonons here are calculated in the learned interatomic potential that was used for the structure search.

Phonons carry heat in two ways. Each mode travels as a particle until it is scattered, which gives κ = Σ c·v·v·τ/V from its heat capacity c, group velocity v and lifetime τ. Where branches lie closer together than their widths, heat also passes between them like a wave. That second part, the coherence, comes from the terms of the Green–Kubo formula that join two different branches at one wave vector, each weighted by a Lorentzian of their difference in frequency with the sum of their widths. It is negligible in simple crystals, but its share grows with temperature, and it can dominate in large or soft cells. Both need the modes' widths, and so the cubic part of the energy.

Polymorph F2 is an ensemble of orderings. The values are for ordering F2-1 (P1, 48 atoms), ordering F2-6 (P1, 48 atoms) and ordering F2-8 (P1, 48 atoms), which stand for 65%, 20% and 15% of its weight at 300 K, each for itself and for any uncalculated orderings that are assigned to it. Its values are their averages with those weights, scaled to add up to one, at every temperature, and a spread is their weighted standard deviation. Each is a periodic ordering, so disorder within a crystal isn't included.

### Ordering F2-1

The structure (48 atoms in the primitive cell) is at rest in the potential, and its harmonic constants come from a supercell of 2880 atoms.

#### How anharmonic it is

Six supercells were drawn at each temperature from the harmonic phonons' own distribution of displacements, with zero-point motion and without modes under 0.3 THz. The measure is the rms of the force that the harmonic constants miss, over the rms of the whole force. The test's supercell is smaller than the phonons', and has harmonic constants of its own. Perturbation theory is taken here to be rough where that passes 0.4.

| T (K) | All atoms | F | Sb | Ta | Bi |
| --- | --- | --- | --- | --- | --- |
| 100 | 0.191 | 0.188 | 0.211 | 0.186 | 0.192 |
| 300 | 0.306 | 0.328 | 0.298 | 0.302 | 0.271 |
| 600 | 0.455 | 0.498 | 0.368 | 0.405 | 0.386 |

#### Third-order force constants

Each atom of the primitive cell was moved by ±0.03 Å along each axis, together with each atom within 5.26 Å of it, in a supercell of 192 atoms. That took 82,656 supercells. From the force F on a third atom, Φ = −[F(+,+) − F(+,−) − F(−,+) + F(−,−)]/(4h²), where h is the step. The constants were kept for the 52,476 ordered sets of three atoms, the first in the primitive cell, that all lie within that range of one another. They should not depend on the order of the three, and averaging over the orders changed them by 0.21%. They should also sum to zero over any one atom, since moving the whole crystal costs nothing. The cut-off breaks that rule slightly, and restoring it changed them by 0.55%.

#### Widths

A mode decays into two others, or merges with one, at a rate given by the golden rule, and its width is that rate over 2π. The sum runs over a mesh of 80 wave vectors, of which 42 are distinct, with tetrahedra for the conservation of energy. Natural isotopes add a width that doesn't depend on temperature. Widths here are full widths in THz, and a lifetime is τ = 1/(2π × width). These are the optical modes at Γ. The rule fails for a mode that is wider than its frequency, and overstates the isotopes' width in a flat branch. No separate long-range electric term is added to the phonons, so the splitting of longitudinal from transverse optical modes is missing at Γ and rough near it.

| Mode | THz | Width at 100 K | 300 K | 600 K | From isotopes | Lifetime at 300 K (ps) |
| --- | --- | --- | --- | --- | --- | --- |
| 4 | 1.03 | 0.0127 | 0.0431 | 0.0873 | 0.0000 | 3.69 |
| 5 | 1.10 | 0.0132 | 0.0453 | 0.0919 | 0.0000 | 3.51 |
| 6 | 1.19 | 0.0120 | 0.0416 | 0.0845 | 0.0000 | 3.83 |
| 7 | 1.24 | 0.0143 | 0.0491 | 0.0997 | 0.0000 | 3.24 |
| 8 | 1.25 | 0.0113 | 0.0391 | 0.0795 | 0.0000 | 4.07 |
| 9 | 1.34 | 0.0162 | 0.0559 | 0.1135 | 0.0000 | 2.85 |
| 10 | 1.48 | 0.0155 | 0.0531 | 0.1077 | 0.0000 | 3.00 |
| 11 | 1.54 | 0.0215 | 0.0734 | 0.1489 | 0.0000 | 2.17 |
| 12 | 1.57 | 0.0187 | 0.0640 | 0.1298 | 0.0000 | 2.49 |
| 13 | 1.58 | 0.0220 | 0.0746 | 0.1512 | 0.0000 | 2.13 |
| 14 | 1.69 | 0.0172 | 0.0595 | 0.1210 | 0.0000 | 2.67 |
| 15 | 1.74 | 0.0200 | 0.0689 | 0.1400 | 0.0000 | 2.31 |
| 16 | 1.81 | 0.0210 | 0.0711 | 0.1441 | 0.0000 | 2.24 |
| 17 | 2.08 | 0.0400 | 0.1449 | 0.2967 | 0.0000 | 1.10 |
| 18 | 2.19 | 0.0355 | 0.1196 | 0.2425 | 0.0000 | 1.33 |
| 19 | 2.25 | 0.0318 | 0.1068 | 0.2165 | 0.0000 | 1.49 |
| 20 | 2.31 | 0.0375 | 0.1260 | 0.2552 | 0.0001 | 1.26 |
| 21 | 2.36 | 0.0401 | 0.1337 | 0.2705 | 0.0000 | 1.19 |
| 22 | 2.38 | 0.0466 | 0.1583 | 0.3211 | 0.0000 | 1.01 |
| 23 | 2.46 | 0.0452 | 0.1560 | 0.3176 | 0.0000 | 1.02 |
| 24 | 2.46 | 0.0483 | 0.1648 | 0.3348 | 0.0000 | 0.966 |
| 25 | 2.72 | 0.0528 | 0.1793 | 0.3638 | 0.0000 | 0.887 |
| 26 | 2.76 | 0.0415 | 0.1417 | 0.2877 | 0.0000 | 1.12 |
| 27 | 2.80 | 0.0510 | 0.1758 | 0.3581 | 0.0000 | 0.905 |
| 28 | 2.88 | 0.0550 | 0.1882 | 0.3821 | 0.0000 | 0.846 |
| 29 | 2.91 | 0.0483 | 0.1614 | 0.3269 | 0.0000 | 0.986 |
| 30 | 3.00 | 0.0483 | 0.1668 | 0.3398 | 0.0000 | 0.954 |
| 31 | 3.11 | 0.0438 | 0.1500 | 0.3048 | 0.0000 | 1.06 |
| 32 | 3.18 | 0.0483 | 0.1680 | 0.3417 | 0.0000 | 0.948 |
| 33 | 3.21 | 0.0514 | 0.1748 | 0.3561 | 0.0000 | 0.911 |
| 34 | 3.33 | 0.0593 | 0.1940 | 0.3926 | 0.0000 | 0.820 |
| 35 | 3.36 | 0.0508 | 0.1737 | 0.3532 | 0.0000 | 0.916 |
| 36 | 3.40 | 0.0384 | 0.1309 | 0.2666 | 0.0000 | 1.22 |
| 37 | 3.44 | 0.0621 | 0.2082 | 0.4224 | 0.0000 | 0.764 |
| 38 | 3.57 | 0.0643 | 0.2103 | 0.4256 | 0.0000 | 0.757 |
| 39 | 3.65 | 0.0714 | 0.2357 | 0.4776 | 0.0000 | 0.675 |
| 40 | 3.68 | 0.0643 | 0.2117 | 0.4286 | 0.0000 | 0.752 |
| 41 | 3.73 | 0.0575 | 0.1882 | 0.3807 | 0.0000 | 0.846 |
| 42 | 3.79 | 0.0584 | 0.1927 | 0.3904 | 0.0000 | 0.826 |
| 43 | 3.93 | 0.0608 | 0.1943 | 0.3927 | 0.0000 | 0.819 |
| 44 | 3.99 | 0.0658 | 0.2097 | 0.4238 | 0.0000 | 0.759 |
| 45 | 4.01 | 0.0757 | 0.2440 | 0.4939 | 0.0000 | 0.652 |
| 46 | 4.11 | 0.0802 | 0.2612 | 0.5292 | 0.0000 | 0.609 |
| 47 | 4.19 | 0.0851 | 0.2699 | 0.5449 | 0.0000 | 0.590 |
| 48 | 4.22 | 0.0606 | 0.2120 | 0.4355 | 0.0000 | 0.751 |
| 49 | 4.25 | 0.0555 | 0.1816 | 0.3681 | 0.0001 | 0.876 |
| 50 | 4.41 | 0.0670 | 0.2120 | 0.4277 | 0.0000 | 0.751 |
| 51 | 4.52 | 0.0713 | 0.2286 | 0.4624 | 0.0000 | 0.696 |
| 52 | 4.57 | 0.0632 | 0.2001 | 0.4041 | 0.0000 | 0.795 |
| 53 | 4.63 | 0.0608 | 0.2277 | 0.4786 | 0.0000 | 0.699 |
| 54 | 4.73 | 0.0541 | 0.1847 | 0.3791 | 0.0000 | 0.862 |
| 55 | 4.82 | 0.0713 | 0.2371 | 0.4830 | 0.0000 | 0.671 |
| 56 | 5.02 | 0.0722 | 0.2270 | 0.4591 | 0.0000 | 0.701 |
| 57 | 5.04 | 0.0567 | 0.1792 | 0.3627 | 0.0000 | 0.888 |
| 58 | 5.17 | 0.0842 | 0.2589 | 0.5211 | 0.0000 | 0.615 |
| 59 | 5.25 | 0.0747 | 0.2321 | 0.4682 | 0.0000 | 0.686 |
| 60 | 5.32 | 0.0798 | 0.2474 | 0.4994 | 0.0000 | 0.643 |
| 61 | 5.37 | 0.0640 | 0.1910 | 0.3831 | 0.0000 | 0.833 |
| 62 | 5.44 | 0.0512 | 0.1567 | 0.3156 | 0.0000 | 1.02 |
| 63 | 5.55 | 0.0683 | 0.2062 | 0.4141 | 0.0000 | 0.772 |
| 64 | 5.67 | 0.0646 | 0.1911 | 0.3836 | 0.0000 | 0.833 |
| 65 | 5.69 | 0.0681 | 0.1995 | 0.3997 | 0.0000 | 0.798 |
| 66 | 5.72 | 0.0675 | 0.2033 | 0.4084 | 0.0000 | 0.783 |
| 67 | 5.87 | 0.0683 | 0.1956 | 0.3902 | 0.0000 | 0.814 |
| 68 | 5.88 | 0.0811 | 0.2334 | 0.4658 | 0.0000 | 0.682 |
| 69 | 5.95 | 0.0704 | 0.1980 | 0.3940 | 0.0000 | 0.804 |
| 70 | 6.01 | 0.0618 | 0.1751 | 0.3488 | 0.0000 | 0.909 |
| 71 | 6.02 | 0.0631 | 0.1809 | 0.3614 | 0.0000 | 0.880 |
| 72 | 6.13 | 0.0835 | 0.2341 | 0.4658 | 0.0000 | 0.680 |
| 73 | 6.16 | 0.0703 | 0.1987 | 0.3960 | 0.0000 | 0.801 |
| 74 | 6.29 | 0.0915 | 0.2539 | 0.5047 | 0.0000 | 0.627 |
| 75 | 6.33 | 0.0663 | 0.1890 | 0.3777 | 0.0000 | 0.842 |
| 76 | 6.45 | 0.0768 | 0.2093 | 0.4151 | 0.0000 | 0.761 |
| 77 | 6.49 | 0.0730 | 0.2045 | 0.4078 | 0.0000 | 0.778 |
| 78 | 6.68 | 0.0719 | 0.1979 | 0.3941 | 0.0000 | 0.804 |
| 79 | 6.71 | 0.0672 | 0.1841 | 0.3659 | 0.0000 | 0.865 |
| 80 | 6.79 | 0.0911 | 0.2517 | 0.5013 | 0.0000 | 0.632 |
| 81 | 6.88 | 0.0763 | 0.2083 | 0.4144 | 0.0000 | 0.764 |
| 82 | 6.93 | 0.0560 | 0.1566 | 0.3132 | 0.0000 | 1.02 |
| 83 | 6.99 | 0.0712 | 0.1889 | 0.3739 | 0.0000 | 0.842 |
| 84 | 7.06 | 0.0564 | 0.1611 | 0.3236 | 0.0000 | 0.988 |
| 85 | 7.10 | 0.0644 | 0.1790 | 0.3571 | 0.0000 | 0.889 |
| 86 | 7.17 | 0.0682 | 0.1863 | 0.3706 | 0.0000 | 0.854 |
| 87 | 7.37 | 0.0681 | 0.1881 | 0.3747 | 0.0000 | 0.846 |
| 88 | 7.43 | 0.0800 | 0.2197 | 0.4378 | 0.0000 | 0.724 |
| 89 | 7.46 | 0.0612 | 0.1662 | 0.3303 | 0.0000 | 0.957 |
| 90 | 7.53 | 0.0671 | 0.1737 | 0.3428 | 0.0000 | 0.916 |
| 91 | 7.59 | 0.0656 | 0.1726 | 0.3413 | 0.0000 | 0.922 |
| 92 | 7.67 | 0.0626 | 0.1657 | 0.3285 | 0.0000 | 0.961 |
| 93 | 7.75 | 0.0636 | 0.1645 | 0.3248 | 0.0000 | 0.967 |
| 94 | 7.91 | 0.0517 | 0.1331 | 0.2623 | 0.0000 | 1.20 |
| 95 | 8.18 | 0.0556 | 0.1476 | 0.2924 | 0.0009 | 1.07 |
| 96 | 8.21 | 0.0922 | 0.2723 | 0.5483 | 0.0005 | 0.583 |
| 97 | 8.45 | 0.0673 | 0.1790 | 0.3564 | 0.0017 | 0.880 |
| 98 | 8.46 | 0.0916 | 0.2410 | 0.4789 | 0.0000 | 0.660 |
| 99 | 8.58 | 0.0665 | 0.1739 | 0.3452 | 0.0022 | 0.904 |
| 100 | 8.59 | 0.0557 | 0.1494 | 0.2986 | 0.0019 | 1.05 |
| 101 | 9.59 | 0.1408 | 0.3754 | 0.7481 | 0.0000 | 0.424 |
| 102 | 9.68 | 0.1365 | 0.3813 | 0.7664 | 0.0000 | 0.417 |
| 103 | 10.21 | 0.0996 | 0.3094 | 0.6321 | 0.0013 | 0.512 |
| 104 | 10.62 | 0.1451 | 0.4242 | 0.8589 | 0.0000 | 0.375 |
| 105 | 12.62 | 0.1464 | 0.3874 | 0.7707 | 0.0000 | 0.411 |
| 106 | 13.31 | 0.1275 | 0.3126 | 0.6152 | 0.0000 | 0.509 |
| 107 | 13.83 | 0.1649 | 0.3796 | 0.7389 | 0.0000 | 0.419 |
| 108 | 14.12 | 0.1283 | 0.3679 | 0.7454 | 0.0000 | 0.433 |
| 109 | 14.79 | 0.1657 | 0.3528 | 0.6753 | 0.0000 | 0.451 |
| 110 | 14.96 | 0.0875 | 0.2665 | 0.5449 | 0.0000 | 0.597 |
| 111 | 15.34 | 0.0693 | 0.1953 | 0.3931 | 0.0000 | 0.815 |
| 112 | 15.86 | 0.0875 | 0.2081 | 0.4084 | 0.0000 | 0.765 |
| 113 | 17.30 | 0.0113 | 0.0277 | 0.0541 | 0.0000 | 5.75 |
| 114 | 17.35 | 0.0185 | 0.0410 | 0.0786 | 0.0000 | 3.88 |
| 115 | 17.49 | 0.0086 | 0.0230 | 0.0457 | 0.0000 | 6.90 |
| 116 | 17.57 | 0.0161 | 0.0400 | 0.0783 | 0.0000 | 3.98 |
| 117 | 18.16 | 0.0357 | 0.0735 | 0.1383 | 0.0000 | 2.17 |
| 118 | 18.29 | 0.0194 | 0.0441 | 0.0848 | 0.0000 | 3.61 |
| 119 | 18.33 | 0.0421 | 0.0826 | 0.1538 | 0.0000 | 1.93 |
| 120 | 18.41 | 0.0343 | 0.0709 | 0.1335 | 0.0000 | 2.24 |
| 121 | 18.42 | 0.0428 | 0.0849 | 0.1584 | 0.0000 | 1.87 |
| 122 | 18.46 | 0.0502 | 0.1030 | 0.1935 | 0.0000 | 1.54 |
| 123 | 18.80 | 0.0069 | 0.0157 | 0.0301 | 0.0000 | 10.1 |
| 124 | 18.84 | 0.0106 | 0.0225 | 0.0424 | 0.0000 | 7.09 |
| 125 | 18.86 | 0.0121 | 0.0243 | 0.0454 | 0.0000 | 6.56 |
| 126 | 18.94 | 0.0082 | 0.0172 | 0.0324 | 0.0000 | 9.25 |
| 127 | 18.96 | 0.0097 | 0.0210 | 0.0398 | 0.0000 | 7.59 |
| 128 | 19.03 | 0.0069 | 0.0149 | 0.0284 | 0.0000 | 10.6 |
| 129 | 19.09 | 0.0083 | 0.0175 | 0.0331 | 0.0000 | 9.09 |
| 130 | 19.13 | 0.0069 | 0.0146 | 0.0277 | 0.0000 | 10.9 |
| 131 | 19.17 | 0.0060 | 0.0129 | 0.0246 | 0.0000 | 12.3 |
| 132 | 19.22 | 0.0044 | 0.0093 | 0.0176 | 0.0000 | 17.1 |
| 133 | 19.31 | 0.0102 | 0.0197 | 0.0367 | 0.0000 | 8.09 |
| 134 | 19.36 | 0.0098 | 0.0211 | 0.0399 | 0.0000 | 7.56 |
| 135 | 19.49 | 0.0112 | 0.0245 | 0.0467 | 0.0000 | 6.49 |
| 136 | 19.63 | 0.0101 | 0.0231 | 0.0441 | 0.0000 | 6.90 |
| 137 | 20.10 | 0.0135 | 0.0251 | 0.0463 | 0.0000 | 6.33 |
| 138 | 20.43 | 0.0150 | 0.0308 | 0.0579 | 0.0000 | 5.16 |
| 139 | 20.80 | 0.0172 | 0.0376 | 0.0717 | 0.0000 | 4.23 |
| 140 | 21.21 | 0.0048 | 0.0090 | 0.0166 | 0.0000 | 17.6 |
| 141 | 21.44 | 0.0100 | 0.0189 | 0.0350 | 0.0083 | 5.85 |
| 142 | 21.87 | 0.0108 | 0.0260 | 0.0502 | 0.0004 | 6.04 |
| 143 | 22.23 | 0.0058 | 0.0113 | 0.0210 | 0.0180 | 5.42 |
| 144 | 22.98 | 0.0209 | 0.0379 | 0.0689 | 0.0000 | 4.20 |

Over the whole mesh at 300 K, with the branches numbered by frequency and the means weighted by heat capacity:

| Branch | Mean THz | Heat capacity (kJ/(m³ K)) | Mean speed (km/s) | Mean width (THz) | Particle conductivity (mW/(m K)) |
| --- | --- | --- | --- | --- | --- |
| 1 | 0.68 | 19.9 | 1.162 | 0.0203 | 116.2 |
| 2 | 0.76 | 19.9 | 1.074 | 0.0215 | 93.5 |
| 3 | 0.92 | 19.9 | 0.970 | 0.0290 | 71.5 |
| 4 | 1.04 | 20.1 | 0.699 | 0.0342 | 20.8 |
| 5 | 1.09 | 20.1 | 0.577 | 0.0385 | 12.9 |
| 6 | 1.16 | 20.1 | 0.581 | 0.0415 | 11.2 |
| 7 | 1.22 | 20.1 | 0.474 | 0.0460 | 7.1 |
| 8 | 1.30 | 20.1 | 0.406 | 0.0494 | 4.8 |
| 9 | 1.35 | 20.1 | 0.339 | 0.0507 | 3.2 |
| 10 | 1.40 | 20.1 | 0.401 | 0.0523 | 4.6 |
| 11 | 1.46 | 20.1 | 0.393 | 0.0562 | 3.7 |
| 12 | 1.51 | 20.1 | 0.282 | 0.0604 | 1.8 |
| 13 | 1.55 | 20.1 | 0.312 | 0.0622 | 2.1 |
| 14 | 1.61 | 20.0 | 0.322 | 0.0666 | 2.0 |
| 15 | 1.68 | 20.0 | 0.286 | 0.0694 | 1.6 |
| 16 | 1.75 | 20.0 | 0.250 | 0.0726 | 1.1 |
| 17 | 2.12 | 20.0 | 0.249 | 0.1022 | 0.9 |
| 18 | 2.21 | 19.9 | 0.199 | 0.1218 | 0.4 |
| 19 | 2.28 | 19.9 | 0.181 | 0.1275 | 0.3 |
| 20 | 2.34 | 19.9 | 0.206 | 0.1419 | 0.4 |
| 21 | 2.40 | 19.9 | 0.264 | 0.1537 | 0.6 |
| 22 | 2.46 | 19.9 | 0.293 | 0.1563 | 0.7 |
| 23 | 2.51 | 19.9 | 0.320 | 0.1632 | 0.8 |
| 24 | 2.58 | 19.9 | 0.349 | 0.1650 | 1.0 |
| 25 | 2.67 | 19.9 | 0.284 | 0.1777 | 0.6 |
| 26 | 2.74 | 19.8 | 0.299 | 0.1766 | 0.7 |
| 27 | 2.80 | 19.8 | 0.253 | 0.1789 | 0.5 |
| 28 | 2.86 | 19.8 | 0.241 | 0.1766 | 0.4 |
| 29 | 2.92 | 19.8 | 0.186 | 0.1758 | 0.3 |
| 30 | 2.97 | 19.8 | 0.228 | 0.1735 | 0.4 |
| 31 | 3.06 | 19.8 | 0.261 | 0.1696 | 0.5 |
| 32 | 3.14 | 19.7 | 0.240 | 0.1667 | 0.4 |
| 33 | 3.20 | 19.7 | 0.240 | 0.1665 | 0.5 |
| 34 | 3.28 | 19.7 | 0.257 | 0.1674 | 0.5 |
| 35 | 3.36 | 19.7 | 0.272 | 0.1662 | 0.6 |
| 36 | 3.43 | 19.7 | 0.303 | 0.1736 | 0.7 |
| 37 | 3.48 | 19.6 | 0.200 | 0.1854 | 0.3 |
| 38 | 3.53 | 19.6 | 0.232 | 0.1949 | 0.4 |
| 39 | 3.60 | 19.6 | 0.210 | 0.1987 | 0.3 |
| 40 | 3.67 | 19.6 | 0.202 | 0.2115 | 0.3 |
| 41 | 3.75 | 19.6 | 0.219 | 0.2173 | 0.3 |
| 42 | 3.83 | 19.5 | 0.213 | 0.2188 | 0.3 |
| 43 | 3.89 | 19.5 | 0.224 | 0.2223 | 0.3 |
| 44 | 3.96 | 19.5 | 0.229 | 0.2242 | 0.3 |
| 45 | 4.02 | 19.5 | 0.234 | 0.2294 | 0.3 |
| 46 | 4.08 | 19.5 | 0.186 | 0.2288 | 0.2 |
| 47 | 4.18 | 19.4 | 0.266 | 0.2147 | 0.5 |
| 48 | 4.25 | 19.4 | 0.201 | 0.2065 | 0.3 |
| 49 | 4.32 | 19.4 | 0.229 | 0.2154 | 0.3 |
| 50 | 4.41 | 19.3 | 0.171 | 0.2456 | 0.1 |
| 51 | 4.50 | 19.3 | 0.290 | 0.2269 | 0.5 |
| 52 | 4.60 | 19.3 | 0.272 | 0.2194 | 0.4 |
| 53 | 4.69 | 19.2 | 0.315 | 0.2154 | 0.6 |
| 54 | 4.81 | 19.2 | 0.251 | 0.2313 | 0.3 |
| 55 | 4.90 | 19.2 | 0.228 | 0.2282 | 0.3 |
| 56 | 4.99 | 19.1 | 0.233 | 0.2250 | 0.3 |
| 57 | 5.11 | 19.1 | 0.212 | 0.2184 | 0.3 |
| 58 | 5.20 | 19.0 | 0.266 | 0.2145 | 0.4 |
| 59 | 5.28 | 19.0 | 0.229 | 0.2053 | 0.3 |
| 60 | 5.34 | 19.0 | 0.241 | 0.1923 | 0.4 |
| 61 | 5.41 | 18.9 | 0.232 | 0.1922 | 0.4 |
| 62 | 5.49 | 18.9 | 0.208 | 0.1942 | 0.3 |
| 63 | 5.57 | 18.9 | 0.207 | 0.1930 | 0.3 |
| 64 | 5.66 | 18.8 | 0.246 | 0.1950 | 0.4 |
| 65 | 5.74 | 18.8 | 0.222 | 0.1987 | 0.3 |
| 66 | 5.81 | 18.8 | 0.257 | 0.2071 | 0.4 |
| 67 | 5.87 | 18.7 | 0.213 | 0.2002 | 0.3 |
| 68 | 5.93 | 18.7 | 0.201 | 0.2088 | 0.2 |
| 69 | 6.00 | 18.7 | 0.221 | 0.2086 | 0.3 |
| 70 | 6.07 | 18.6 | 0.238 | 0.2086 | 0.3 |
| 71 | 6.13 | 18.6 | 0.228 | 0.2069 | 0.3 |
| 72 | 6.19 | 18.6 | 0.227 | 0.2124 | 0.3 |
| 73 | 6.25 | 18.6 | 0.229 | 0.2141 | 0.3 |
| 74 | 6.31 | 18.5 | 0.212 | 0.2161 | 0.2 |
| 75 | 6.38 | 18.5 | 0.218 | 0.2039 | 0.3 |
| 76 | 6.45 | 18.5 | 0.267 | 0.2110 | 0.4 |
| 77 | 6.55 | 18.4 | 0.265 | 0.1990 | 0.4 |
| 78 | 6.64 | 18.4 | 0.338 | 0.2017 | 0.7 |
| 79 | 6.73 | 18.3 | 0.236 | 0.2042 | 0.3 |
| 80 | 6.82 | 18.3 | 0.231 | 0.1997 | 0.3 |
| 81 | 6.90 | 18.2 | 0.166 | 0.1871 | 0.2 |
| 82 | 6.98 | 18.2 | 0.202 | 0.1802 | 0.3 |
| 83 | 7.05 | 18.1 | 0.264 | 0.1760 | 0.6 |
| 84 | 7.13 | 18.1 | 0.211 | 0.1824 | 0.3 |
| 85 | 7.20 | 18.1 | 0.240 | 0.1735 | 0.5 |
| 86 | 7.30 | 18.0 | 0.296 | 0.1832 | 0.9 |
| 87 | 7.36 | 18.0 | 0.170 | 0.1851 | 0.2 |
| 88 | 7.44 | 17.9 | 0.154 | 0.1785 | 0.2 |
| 89 | 7.50 | 17.9 | 0.124 | 0.1772 | 0.1 |
| 90 | 7.55 | 17.9 | 0.124 | 0.1770 | 0.1 |
| 91 | 7.61 | 17.8 | 0.142 | 0.1713 | 0.1 |
| 92 | 7.68 | 17.8 | 0.077 | 0.1661 | 0.0 |
| 93 | 7.78 | 17.7 | 0.113 | 0.1515 | 0.1 |
| 94 | 7.87 | 17.7 | 0.102 | 0.1451 | 0.1 |
| 95 | 8.18 | 17.5 | 0.085 | 0.1833 | 0.0 |
| 96 | 8.21 | 17.5 | 0.079 | 0.2261 | 0.0 |
| 97 | 8.45 | 17.3 | 0.056 | 0.2134 | 0.0 |
| 98 | 8.47 | 17.3 | 0.055 | 0.2125 | 0.0 |
| 99 | 8.59 | 17.3 | 0.103 | 0.1618 | 0.1 |
| 100 | 8.70 | 17.2 | 0.281 | 0.1696 | 0.6 |
| 101 | 9.59 | 16.6 | 0.024 | 0.4224 | 0.0 |
| 102 | 9.72 | 16.5 | 0.116 | 0.3921 | 0.0 |
| 103 | 10.21 | 16.2 | 0.021 | 0.2936 | 0.0 |
| 104 | 10.64 | 15.9 | 0.084 | 0.4114 | 0.0 |
| 105 | 12.78 | 14.4 | 0.510 | 0.4028 | 1.0 |
| 106 | 13.43 | 13.9 | 0.456 | 0.3925 | 0.6 |
| 107 | 13.80 | 13.6 | 0.678 | 0.4592 | 1.1 |
| 108 | 14.34 | 13.2 | 0.477 | 0.4500 | 0.5 |
| 109 | 14.73 | 12.9 | 0.595 | 0.3522 | 1.0 |
| 110 | 15.24 | 12.6 | 0.622 | 0.4091 | 0.8 |
| 111 | 15.47 | 12.4 | 0.416 | 0.2876 | 0.5 |
| 112 | 16.08 | 11.9 | 0.921 | 0.2582 | 2.9 |
| 113 | 17.31 | 11.0 | 0.049 | 0.0418 | 0.1 |
| 114 | 17.38 | 11.0 | 0.135 | 0.0362 | 0.4 |
| 115 | 17.44 | 10.9 | 0.143 | 0.0249 | 0.7 |
| 116 | 17.59 | 10.8 | 0.256 | 0.0329 | 1.5 |
| 117 | 18.19 | 10.4 | 0.108 | 0.0883 | 0.1 |
| 118 | 18.30 | 10.3 | 0.066 | 0.0450 | 0.1 |
| 119 | 18.35 | 10.3 | 0.068 | 0.0827 | 0.0 |
| 120 | 18.40 | 10.2 | 0.046 | 0.0887 | 0.0 |
| 121 | 18.42 | 10.2 | 0.038 | 0.0806 | 0.0 |
| 122 | 18.45 | 10.2 | 0.036 | 0.0896 | 0.0 |
| 123 | 18.82 | 10.0 | 0.083 | 0.0245 | 0.2 |
| 124 | 18.85 | 9.9 | 0.071 | 0.0280 | 0.1 |
| 125 | 18.90 | 9.9 | 0.113 | 0.0195 | 0.5 |
| 126 | 18.97 | 9.9 | 0.130 | 0.0174 | 0.6 |
| 127 | 19.00 | 9.8 | 0.096 | 0.0185 | 0.5 |
| 128 | 19.06 | 9.8 | 0.134 | 0.0158 | 0.7 |
| 129 | 19.10 | 9.8 | 0.127 | 0.0164 | 0.7 |
| 130 | 19.14 | 9.7 | 0.116 | 0.0142 | 0.7 |
| 131 | 19.21 | 9.7 | 0.148 | 0.0157 | 0.9 |
| 132 | 19.27 | 9.6 | 0.202 | 0.0184 | 1.5 |
| 133 | 19.34 | 9.6 | 0.130 | 0.0202 | 0.6 |
| 134 | 19.42 | 9.5 | 0.194 | 0.0237 | 1.0 |
| 135 | 19.53 | 9.5 | 0.241 | 0.0254 | 1.5 |
| 136 | 19.70 | 9.4 | 0.272 | 0.0296 | 1.8 |
| 137 | 20.13 | 9.1 | 0.081 | 0.0268 | 0.2 |
| 138 | 20.52 | 8.8 | 0.417 | 0.0300 | 3.8 |
| 139 | 20.87 | 8.6 | 0.168 | 0.0365 | 0.5 |
| 140 | 21.27 | 8.3 | 0.172 | 0.0257 | 0.7 |
| 141 | 21.47 | 8.2 | 0.211 | 0.0305 | 0.9 |
| 142 | 21.90 | 7.9 | 0.228 | 0.0327 | 1.0 |
| 143 | 22.27 | 7.7 | 0.225 | 0.0305 | 1.3 |
| 144 | 22.99 | 7.3 | 0.081 | 0.0368 | 0.1 |

The heat capacity comes to 2.39 MJ/(m³ K), and the last column to 0.419 W/(m K). The mean mode moves at 0.26 km/s and has a width of 0.17 THz, against a mean spacing between branches of 23.03/144 = 0.16 THz. Weighted by the particle conductivity, the median speed is 1.37 km/s, the median lifetime 8.1 ps and the median mean free path 11 nm.

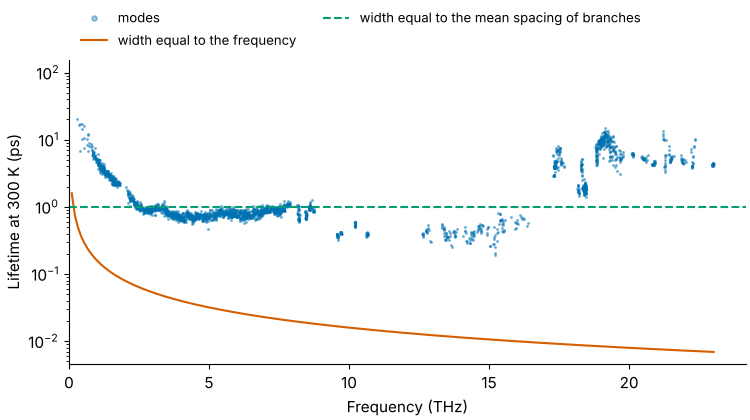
The lifetimes at 300 K of 2,500 modes of ordering F2-1, picked at random from the mesh's distinct wave vectors. Modes below the dashed line overlap their neighbours, as do some above it where branches crowd. Below the solid line a mode would hardly oscillate, and none of those drawn lies there.

#### The conductivity

Conductivities are in W/(m K). x, y and z are the Cartesian axes in which the conventional cell's unit vectors are a = (1.000, 0.000, 0.000), b = (0.326, 0.945, 0.001), c = (0.106, 0.306, 0.946).

| T (K) | xx | yy | zz | yz | xz | xy | Mean as particles | Mean between branches | Mean in total | Width ÷ frequency, capped at 100%, mean by heat capacity |
| --- | --- | --- | --- | --- | --- | --- | --- | --- | --- | --- |
| 50 | 3.267 | 3.052 | 3.046 | 0.045 | 0.117 | 0.233 | 3.067 | 0.054 | 3.121 | 0.6% |
| 100 | 1.431 | 1.376 | 1.430 | 0.038 | 0.056 | 0.099 | 1.258 | 0.154 | 1.412 | 1.4% |
| 150 | 1.016 | 0.990 | 1.069 | 0.038 | 0.042 | 0.063 | 0.811 | 0.214 | 1.025 | 2.0% |
| 200 | 0.842 | 0.825 | 0.918 | 0.039 | 0.035 | 0.046 | 0.611 | 0.251 | 0.862 | 2.5% |
| 300 | 0.688 | 0.673 | 0.780 | 0.038 | 0.028 | 0.028 | 0.419 | 0.294 | 0.714 | 3.6% |
| 400 | 0.619 | 0.598 | 0.710 | 0.037 | 0.024 | 0.017 | 0.322 | 0.320 | 0.642 | 4.6% |
| 500 | 0.580 | 0.552 | 0.666 | 0.036 | 0.022 | 0.009 | 0.262 | 0.337 | 0.599 | 5.6% |
| 600 | 0.556 | 0.523 | 0.635 | 0.035 | 0.021 | 0.004 | 0.220 | 0.351 | 0.571 | 6.6% |
| 750 | 0.536 | 0.495 | 0.604 | 0.034 | 0.019 | −0.002 | 0.178 | 0.367 | 0.545 | 8.1% |
| 900 | 0.525 | 0.478 | 0.584 | 0.032 | 0.018 | −0.007 | 0.149 | 0.380 | 0.529 | 9.7% |

At 300 K the principal values are 0.649, 0.688 and 0.804, and the terms between branches give 41% of the mean. From 300 to 600 K the mean goes as T to the power −0.32, where particles with a classical heat capacity would give −1. The value at 50 K hangs on few modes, and is the least sure.

With the heat capacity C, the mean conductivity gives the diffusivity κ/C, which sets how fast a change of temperature spreads, and the effusivity √(κC), which sets how much heat a surface takes up.

| T (K) | κ (W/(m K)) | C (MJ/(m³ K)) | Diffusivity (mm²/s) | Effusivity (W √s/(m² K)) |
| --- | --- | --- | --- | --- |
| 100 | 1.41 | 1.38 | 1.02 | 1400 |
| 300 | 0.714 | 2.39 | 0.299 | 1310 |
| 600 | 0.571 | 2.74 | 0.209 | 1250 |

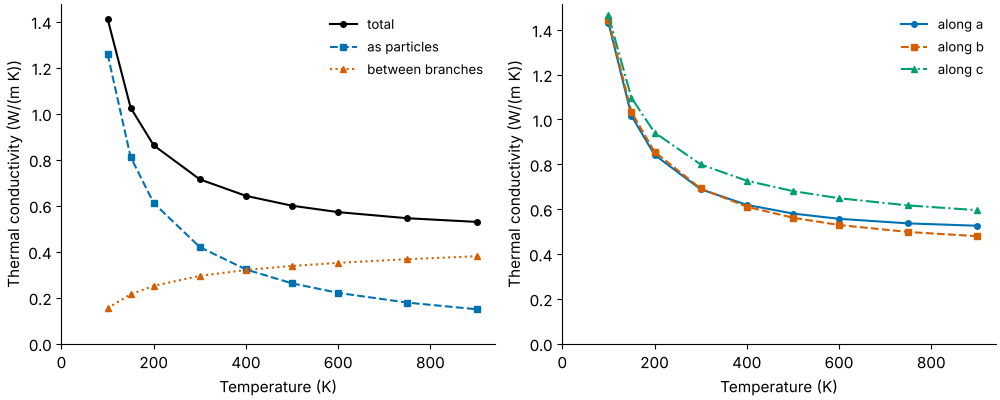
The lattice's thermal conductivity of ordering F2-1, from the first run (on a mesh, with Lorentzian lines), as the mean over directions with its two parts (left), and in total along the conventional cell's axes (right).

#### Which phonons carry it

| Frequency (THz) | Particle conductivity at 300 K (mW/(m K)) |
| --- | --- |
| 0.00 to 1.15 | 319.6 |
| 1.15 to 2.30 | 39.9 |
| 2.30 to 3.45 | 9.7 |
| 3.45 to 4.60 | 4.7 |
| 4.60 to 5.76 | 4.8 |
| 5.76 to 6.91 | 5.4 |
| 6.91 to 8.06 | 3.5 |
| 8.06 to 9.21 | 0.8 |
| 9.21 to 10.36 | 0.0 |
| 10.36 to 11.51 | 0.0 |
| 11.51 to 12.66 | 0.0 |
| 12.66 to 13.81 | 2.3 |
| 13.81 to 14.97 | 1.8 |
| 14.97 to 16.12 | 2.1 |
| 16.12 to 17.27 | 2.0 |
| 17.27 to 18.42 | 2.9 |
| 18.42 to 19.57 | 9.3 |
| 19.57 to 20.72 | 6.1 |
| 20.72 to 21.87 | 2.1 |
| 21.87 to 23.02 | 2.3 |

| Mean free path up to (nm) | Share of the particle conductivity |
| --- | --- |
| 0.12 | 0.3% |
| 0.24 | 2.6% |
| 0.48 | 7.5% |
| 0.96 | 10.9% |
| 1.9 | 16.9% |
| 3.9 | 27.6% |
| 7.7 | 40.9% |
| 15 | 59.2% |
| 31 | 90.6% |

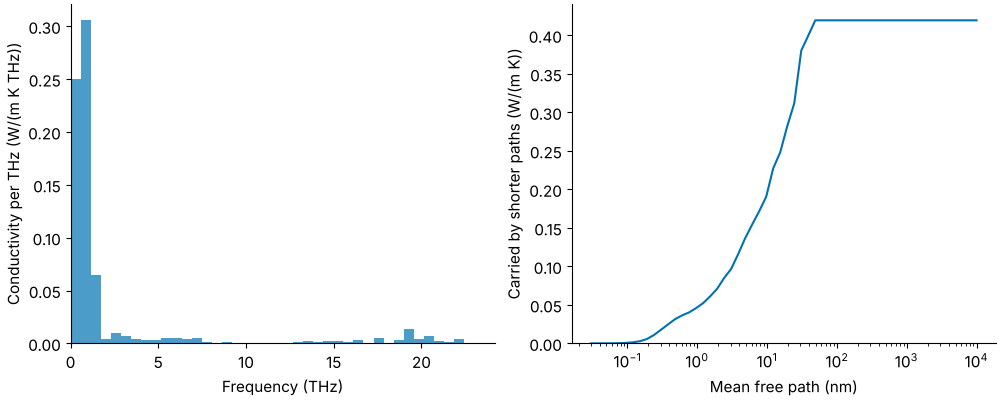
Which phonons of ordering F2-1 carry the particle part of the conductivity at 300 K, by frequency (left) and accumulated over mean free path (right). Half of it comes from under 0.7 THz, and half from paths shorter than 11 nm.

Walls a distance L apart add a rate of about v/L to each mode. This is the mean conductivity with them, taking the terms between branches as unchanged, beside that of an isotopically pure crystal.

| T (K) | Large crystal | L = 10 nm | L = 30 nm | L = 100 nm | L = 1,000 nm | No isotopes |
| --- | --- | --- | --- | --- | --- | --- |
| 100 | 1.41 | 0.505 | 0.744 | 1.04 | 1.35 | 1.41 |
| 300 | 0.714 | 0.515 | 0.598 | 0.665 | 0.708 | 0.715 |
| 600 | 0.571 | 0.499 | 0.535 | 0.558 | 0.570 | 0.573 |

#### Convergence

At 300 K, as means over directions in W/(m K):

| Run | Wave vectors | Range of the constants (Å) | As particles | Between branches | Total |
| --- | --- | --- | --- | --- | --- |
| Main | 80 | 5.26 | 0.419 | 0.294 | 0.714 |
| Coarser mesh | 36 | 5.26 | 0.430 | 0.278 | 0.708 |
| Coarser mesh and shorter range | 36 | 4.30 | 0.426 | 0.280 | 0.706 |

The runs' differences give an error bar on the mean at 300 K. Where the finer mesh gives more, what a mesh misses is taken to go as its spacing.

| Source | Arithmetic | Change (W/(m K)) |
| --- | --- | --- |
| Mesh, carried on to an endless one | (0.714 − 0.708)/(∛(80/36) − 1) | 0.020 |
| Range of the constants | 0.706 − 0.708 | −0.002 |

The root of the sum of their squares is 0.020 W/(m K).

A finite mesh misses the longest sound waves, and relaxation times treat collisions that keep the crystal momentum as if they resisted the flow. Both tend to make the value too low, and leaving out four-phonon scattering and defects makes it too high.

### Ordering F2-6

The structure (48 atoms in the primitive cell) is at rest in the potential, and its harmonic constants come from a supercell of 2880 atoms.

#### How anharmonic it is

Six supercells were drawn at each temperature from the harmonic phonons' own distribution of displacements, with zero-point motion and without modes under 0.3 THz. The measure is the rms of the force that the harmonic constants miss, over the rms of the whole force. The test's supercell is smaller than the phonons', and has harmonic constants of its own. Perturbation theory is taken here to be rough where that passes 0.4.

| T (K) | All atoms | F | Sb | Ta | Bi |
| --- | --- | --- | --- | --- | --- |
| 100 | 0.193 | 0.193 | 0.203 | 0.195 | 0.191 |
| 300 | 0.317 | 0.340 | 0.313 | 0.279 | 0.285 |
| 600 | 0.446 | 0.497 | 0.322 | 0.376 | 0.378 |

#### Third-order force constants

Each atom of the primitive cell was moved by ±0.03 Å along each axis, together with each atom within 5.35 Å of it, in a supercell of 192 atoms. That took 83,376 supercells. From the force F on a third atom, Φ = −[F(+,+) − F(+,−) − F(−,+) + F(−,−)]/(4h²), where h is the step. The constants were kept for the 53,472 ordered sets of three atoms, the first in the primitive cell, that all lie within that range of one another. They should not depend on the order of the three, and averaging over the orders changed them by 0.21%. They should also sum to zero over any one atom, since moving the whole crystal costs nothing. The cut-off breaks that rule slightly, and restoring it changed them by 0.57%.

#### Widths

A mode decays into two others, or merges with one, at a rate given by the golden rule, and its width is that rate over 2π. The sum runs over a mesh of 80 wave vectors, of which 42 are distinct, with tetrahedra for the conservation of energy. Natural isotopes add a width that doesn't depend on temperature. Widths here are full widths in THz, and a lifetime is τ = 1/(2π × width). These are the optical modes at Γ. The rule fails for a mode that is wider than its frequency, and overstates the isotopes' width in a flat branch. No separate long-range electric term is added to the phonons, so the splitting of longitudinal from transverse optical modes is missing at Γ and rough near it.

| Mode | THz | Width at 100 K | 300 K | 600 K | From isotopes | Lifetime at 300 K (ps) |
| --- | --- | --- | --- | --- | --- | --- |
| 4 | 1.03 | 0.0140 | 0.0469 | 0.0949 | 0.0000 | 3.39 |
| 5 | 1.10 | 0.0131 | 0.0449 | 0.0911 | 0.0000 | 3.54 |
| 6 | 1.21 | 0.0134 | 0.0457 | 0.0928 | 0.0000 | 3.48 |
| 7 | 1.23 | 0.0141 | 0.0484 | 0.0982 | 0.0000 | 3.29 |
| 8 | 1.25 | 0.0122 | 0.0417 | 0.0845 | 0.0000 | 3.82 |
| 9 | 1.34 | 0.0166 | 0.0575 | 0.1168 | 0.0000 | 2.77 |
| 10 | 1.45 | 0.0192 | 0.0655 | 0.1329 | 0.0000 | 2.43 |
| 11 | 1.53 | 0.0171 | 0.0583 | 0.1184 | 0.0000 | 2.73 |
| 12 | 1.58 | 0.0206 | 0.0700 | 0.1420 | 0.0000 | 2.27 |
| 13 | 1.60 | 0.0217 | 0.0738 | 0.1496 | 0.0000 | 2.16 |
| 14 | 1.73 | 0.0228 | 0.0780 | 0.1583 | 0.0001 | 2.04 |
| 15 | 1.77 | 0.0208 | 0.0711 | 0.1442 | 0.0000 | 2.24 |
| 16 | 1.78 | 0.0184 | 0.0629 | 0.1277 | 0.0000 | 2.53 |
| 17 | 2.05 | 0.0386 | 0.1345 | 0.2737 | 0.0000 | 1.18 |
| 18 | 2.17 | 0.0449 | 0.1527 | 0.3096 | 0.0000 | 1.04 |
| 19 | 2.25 | 0.0363 | 0.1192 | 0.2410 | 0.0000 | 1.34 |
| 20 | 2.26 | 0.0379 | 0.1285 | 0.2607 | 0.0000 | 1.24 |
| 21 | 2.29 | 0.0359 | 0.1229 | 0.2497 | 0.0000 | 1.29 |
| 22 | 2.35 | 0.0469 | 0.1555 | 0.3145 | 0.0000 | 1.02 |
| 23 | 2.42 | 0.0477 | 0.1600 | 0.3243 | 0.0000 | 0.995 |
| 24 | 2.47 | 0.0514 | 0.1701 | 0.3440 | 0.0000 | 0.936 |
| 25 | 2.62 | 0.0430 | 0.1459 | 0.2960 | 0.0000 | 1.09 |
| 26 | 2.71 | 0.0414 | 0.1415 | 0.2872 | 0.0000 | 1.12 |
| 27 | 2.81 | 0.0534 | 0.1812 | 0.3676 | 0.0000 | 0.878 |
| 28 | 2.83 | 0.0593 | 0.2027 | 0.4114 | 0.0000 | 0.785 |
| 29 | 2.91 | 0.0488 | 0.1626 | 0.3293 | 0.0000 | 0.979 |
| 30 | 2.98 | 0.0461 | 0.1587 | 0.3232 | 0.0000 | 1.00 |
| 31 | 3.09 | 0.0512 | 0.1754 | 0.3563 | 0.0000 | 0.908 |
| 32 | 3.20 | 0.0538 | 0.1869 | 0.3805 | 0.0000 | 0.852 |
| 33 | 3.23 | 0.0542 | 0.1812 | 0.3677 | 0.0000 | 0.878 |
| 34 | 3.28 | 0.0637 | 0.2095 | 0.4246 | 0.0000 | 0.760 |
| 35 | 3.30 | 0.0539 | 0.1877 | 0.3827 | 0.0000 | 0.848 |
| 36 | 3.37 | 0.0538 | 0.1829 | 0.3723 | 0.0000 | 0.870 |
| 37 | 3.54 | 0.0633 | 0.2101 | 0.4259 | 0.0000 | 0.758 |
| 38 | 3.60 | 0.0643 | 0.2132 | 0.4322 | 0.0000 | 0.746 |
| 39 | 3.63 | 0.0656 | 0.2167 | 0.4391 | 0.0000 | 0.734 |
| 40 | 3.68 | 0.0691 | 0.2304 | 0.4676 | 0.0000 | 0.691 |
| 41 | 3.81 | 0.0663 | 0.2133 | 0.4311 | 0.0000 | 0.746 |
| 42 | 3.82 | 0.0758 | 0.2421 | 0.4890 | 0.0000 | 0.657 |
| 43 | 3.88 | 0.0667 | 0.2216 | 0.4505 | 0.0000 | 0.718 |
| 44 | 3.90 | 0.0650 | 0.2106 | 0.4271 | 0.0000 | 0.756 |
| 45 | 4.08 | 0.0611 | 0.1963 | 0.3970 | 0.0000 | 0.811 |
| 46 | 4.10 | 0.0607 | 0.1984 | 0.4023 | 0.0000 | 0.802 |
| 47 | 4.21 | 0.0703 | 0.2216 | 0.4478 | 0.0001 | 0.718 |
| 48 | 4.29 | 0.0985 | 0.2986 | 0.5997 | 0.0001 | 0.533 |
| 49 | 4.30 | 0.0952 | 0.2946 | 0.5935 | 0.0001 | 0.540 |
| 50 | 4.41 | 0.0703 | 0.2204 | 0.4449 | 0.0000 | 0.722 |
| 51 | 4.49 | 0.0771 | 0.2431 | 0.4914 | 0.0000 | 0.655 |
| 52 | 4.54 | 0.0609 | 0.2012 | 0.4114 | 0.0000 | 0.791 |
| 53 | 4.66 | 0.0672 | 0.2174 | 0.4403 | 0.0000 | 0.732 |
| 54 | 4.69 | 0.0657 | 0.2150 | 0.4365 | 0.0000 | 0.740 |
| 55 | 4.79 | 0.0548 | 0.1824 | 0.3717 | 0.0000 | 0.873 |
| 56 | 4.82 | 0.0541 | 0.1729 | 0.3508 | 0.0000 | 0.921 |
| 57 | 5.06 | 0.0599 | 0.1950 | 0.3975 | 0.0000 | 0.816 |
| 58 | 5.16 | 0.0700 | 0.2166 | 0.4364 | 0.0000 | 0.735 |
| 59 | 5.27 | 0.0758 | 0.2384 | 0.4837 | 0.0000 | 0.668 |
| 60 | 5.28 | 0.0625 | 0.2011 | 0.4092 | 0.0000 | 0.792 |
| 61 | 5.39 | 0.0822 | 0.2553 | 0.5145 | 0.0000 | 0.624 |
| 62 | 5.41 | 0.0671 | 0.2001 | 0.4015 | 0.0000 | 0.795 |
| 63 | 5.48 | 0.0712 | 0.2218 | 0.4477 | 0.0000 | 0.718 |
| 64 | 5.62 | 0.0785 | 0.2298 | 0.4598 | 0.0000 | 0.693 |
| 65 | 5.68 | 0.0719 | 0.2107 | 0.4216 | 0.0000 | 0.755 |
| 66 | 5.78 | 0.0772 | 0.2225 | 0.4444 | 0.0000 | 0.715 |
| 67 | 5.90 | 0.0562 | 0.1630 | 0.3258 | 0.0000 | 0.977 |
| 68 | 5.92 | 0.0619 | 0.1754 | 0.3493 | 0.0000 | 0.908 |
| 69 | 5.97 | 0.0744 | 0.2096 | 0.4173 | 0.0000 | 0.759 |
| 70 | 6.01 | 0.0999 | 0.2807 | 0.5584 | 0.0000 | 0.567 |
| 71 | 6.04 | 0.0574 | 0.1634 | 0.3258 | 0.0000 | 0.974 |
| 72 | 6.13 | 0.0770 | 0.2197 | 0.4389 | 0.0000 | 0.724 |
| 73 | 6.23 | 0.0767 | 0.2220 | 0.4439 | 0.0000 | 0.717 |
| 74 | 6.34 | 0.0788 | 0.2243 | 0.4484 | 0.0000 | 0.710 |
| 75 | 6.38 | 0.0813 | 0.2347 | 0.4700 | 0.0000 | 0.678 |
| 76 | 6.43 | 0.0768 | 0.2138 | 0.4253 | 0.0000 | 0.745 |
| 77 | 6.52 | 0.0699 | 0.1999 | 0.3998 | 0.0000 | 0.796 |
| 78 | 6.63 | 0.0581 | 0.1625 | 0.3241 | 0.0000 | 0.980 |
| 79 | 6.77 | 0.0733 | 0.2019 | 0.4017 | 0.0000 | 0.788 |
| 80 | 6.81 | 0.0824 | 0.2260 | 0.4495 | 0.0000 | 0.704 |
| 81 | 6.87 | 0.0791 | 0.2180 | 0.4342 | 0.0000 | 0.730 |
| 82 | 6.90 | 0.0780 | 0.2154 | 0.4291 | 0.0000 | 0.739 |
| 83 | 6.98 | 0.0615 | 0.1781 | 0.3575 | 0.0000 | 0.893 |
| 84 | 7.09 | 0.0679 | 0.1821 | 0.3612 | 0.0000 | 0.874 |
| 85 | 7.16 | 0.0575 | 0.1617 | 0.3234 | 0.0000 | 0.984 |
| 86 | 7.29 | 0.0667 | 0.1823 | 0.3627 | 0.0000 | 0.873 |
| 87 | 7.41 | 0.0484 | 0.1300 | 0.2575 | 0.0000 | 1.22 |
| 88 | 7.45 | 0.0640 | 0.1721 | 0.3413 | 0.0000 | 0.925 |
| 89 | 7.53 | 0.0732 | 0.1994 | 0.3967 | 0.0000 | 0.798 |
| 90 | 7.59 | 0.0597 | 0.1634 | 0.3266 | 0.0000 | 0.974 |
| 91 | 7.63 | 0.0622 | 0.1669 | 0.3316 | 0.0000 | 0.954 |
| 92 | 7.68 | 0.0704 | 0.1921 | 0.3829 | 0.0000 | 0.829 |
| 93 | 7.76 | 0.0538 | 0.1396 | 0.2755 | 0.0000 | 1.14 |
| 94 | 7.88 | 0.0595 | 0.1550 | 0.3065 | 0.0000 | 1.03 |
| 95 | 8.07 | 0.0849 | 0.2235 | 0.4425 | 0.0000 | 0.712 |
| 96 | 8.24 | 0.0392 | 0.1077 | 0.2164 | 0.0026 | 1.44 |
| 97 | 8.32 | 0.0516 | 0.1351 | 0.2681 | 0.0008 | 1.17 |
| 98 | 8.45 | 0.0438 | 0.1193 | 0.2391 | 0.0000 | 1.33 |
| 99 | 8.49 | 0.0454 | 0.1206 | 0.2400 | 0.0000 | 1.32 |
| 100 | 8.57 | 0.0446 | 0.1175 | 0.2333 | 0.0003 | 1.35 |
| 101 | 9.56 | 0.1699 | 0.4628 | 0.9264 | 0.0000 | 0.344 |
| 102 | 9.64 | 0.1602 | 0.4360 | 0.8733 | 0.0000 | 0.365 |
| 103 | 10.15 | 0.1399 | 0.3870 | 0.7780 | 0.0000 | 0.411 |
| 104 | 10.19 | 0.1535 | 0.4175 | 0.8366 | 0.0000 | 0.381 |
| 105 | 12.82 | 0.1508 | 0.3836 | 0.7609 | 0.0000 | 0.415 |
| 106 | 13.27 | 0.1189 | 0.3370 | 0.6797 | 0.0000 | 0.472 |
| 107 | 13.90 | 0.1786 | 0.4041 | 0.7849 | 0.0000 | 0.394 |
| 108 | 14.38 | 0.1187 | 0.2758 | 0.5393 | 0.0000 | 0.577 |
| 109 | 14.51 | 0.2086 | 0.4557 | 0.8795 | 0.0000 | 0.349 |
| 110 | 14.63 | 0.1865 | 0.3991 | 0.7685 | 0.0000 | 0.399 |
| 111 | 15.33 | 0.1072 | 0.2669 | 0.5278 | 0.0000 | 0.596 |
| 112 | 16.05 | 0.1361 | 0.3763 | 0.7589 | 0.0000 | 0.423 |
| 113 | 17.31 | 0.0168 | 0.0396 | 0.0768 | 0.0000 | 4.02 |
| 114 | 17.36 | 0.0184 | 0.0419 | 0.0808 | 0.0000 | 3.80 |
| 115 | 17.50 | 0.0157 | 0.0390 | 0.0763 | 0.0000 | 4.09 |
| 116 | 17.56 | 0.0197 | 0.0475 | 0.0924 | 0.0000 | 3.35 |
| 117 | 18.20 | 0.0346 | 0.0716 | 0.1349 | 0.0000 | 2.22 |
| 118 | 18.29 | 0.0133 | 0.0321 | 0.0625 | 0.0000 | 4.96 |
| 119 | 18.38 | 0.0412 | 0.0829 | 0.1553 | 0.0000 | 1.92 |
| 120 | 18.39 | 0.0361 | 0.0715 | 0.1334 | 0.0000 | 2.23 |
| 121 | 18.44 | 0.0415 | 0.0832 | 0.1555 | 0.0000 | 1.91 |
| 122 | 18.46 | 0.0780 | 0.1523 | 0.2832 | 0.0000 | 1.04 |
| 123 | 18.81 | 0.0213 | 0.0432 | 0.0809 | 0.0000 | 3.68 |
| 124 | 18.82 | 0.0149 | 0.0309 | 0.0580 | 0.0000 | 5.16 |
| 125 | 18.89 | 0.0100 | 0.0211 | 0.0399 | 0.0000 | 7.53 |
| 126 | 18.96 | 0.0063 | 0.0134 | 0.0254 | 0.0000 | 11.8 |
| 127 | 18.98 | 0.0070 | 0.0151 | 0.0287 | 0.0000 | 10.5 |
| 128 | 19.05 | 0.0074 | 0.0161 | 0.0307 | 0.0000 | 9.86 |
| 129 | 19.07 | 0.0069 | 0.0149 | 0.0283 | 0.0000 | 10.7 |
| 130 | 19.10 | 0.0090 | 0.0192 | 0.0364 | 0.0000 | 8.28 |
| 131 | 19.18 | 0.0053 | 0.0111 | 0.0211 | 0.0000 | 14.3 |
| 132 | 19.27 | 0.0092 | 0.0177 | 0.0329 | 0.0000 | 9.01 |
| 133 | 19.33 | 0.0051 | 0.0114 | 0.0217 | 0.0000 | 14.0 |
| 134 | 19.45 | 0.0083 | 0.0182 | 0.0345 | 0.0000 | 8.76 |
| 135 | 19.50 | 0.0075 | 0.0165 | 0.0314 | 0.0000 | 9.65 |
| 136 | 19.58 | 0.0096 | 0.0226 | 0.0435 | 0.0000 | 7.04 |
| 137 | 20.06 | 0.0741 | 0.1432 | 0.2648 | 0.0000 | 1.11 |
| 138 | 20.59 | 0.0120 | 0.0244 | 0.0458 | 0.0000 | 6.51 |
| 139 | 20.88 | 0.0125 | 0.0242 | 0.0449 | 0.0000 | 6.57 |
| 140 | 21.23 | 0.0071 | 0.0130 | 0.0237 | 0.0000 | 12.3 |
| 141 | 21.44 | 0.0193 | 0.0337 | 0.0610 | 0.0032 | 4.31 |
| 142 | 21.81 | 0.0117 | 0.0247 | 0.0466 | 0.0010 | 6.20 |
| 143 | 22.11 | 0.0125 | 0.0226 | 0.0411 | 0.0234 | 3.46 |
| 144 | 22.86 | 0.0128 | 0.0223 | 0.0401 | 0.0000 | 7.14 |

Over the whole mesh at 300 K, with the branches numbered by frequency and the means weighted by heat capacity:

| Branch | Mean THz | Heat capacity (kJ/(m³ K)) | Mean speed (km/s) | Mean width (THz) | Particle conductivity (mW/(m K)) |
| --- | --- | --- | --- | --- | --- |
| 1 | 0.69 | 19.9 | 1.175 | 0.0210 | 107.6 |
| 2 | 0.76 | 19.9 | 1.070 | 0.0219 | 90.4 |
| 3 | 0.92 | 19.9 | 0.988 | 0.0311 | 67.5 |
| 4 | 1.04 | 20.1 | 0.670 | 0.0364 | 18.2 |
| 5 | 1.09 | 20.1 | 0.615 | 0.0394 | 13.7 |
| 6 | 1.16 | 20.1 | 0.569 | 0.0429 | 10.5 |
| 7 | 1.22 | 20.1 | 0.545 | 0.0450 | 10.0 |
| 8 | 1.30 | 20.1 | 0.419 | 0.0510 | 5.0 |
| 9 | 1.35 | 20.1 | 0.384 | 0.0513 | 4.0 |
| 10 | 1.40 | 20.1 | 0.403 | 0.0528 | 4.2 |
| 11 | 1.46 | 20.1 | 0.368 | 0.0564 | 3.3 |
| 12 | 1.52 | 20.1 | 0.340 | 0.0610 | 2.6 |
| 13 | 1.56 | 20.1 | 0.308 | 0.0638 | 1.9 |
| 14 | 1.63 | 20.0 | 0.254 | 0.0691 | 1.4 |
| 15 | 1.69 | 20.0 | 0.260 | 0.0713 | 1.2 |
| 16 | 1.75 | 20.0 | 0.227 | 0.0728 | 0.9 |
| 17 | 2.12 | 20.0 | 0.258 | 0.1218 | 0.8 |
| 18 | 2.17 | 20.0 | 0.235 | 0.1342 | 0.6 |
| 19 | 2.22 | 19.9 | 0.236 | 0.1323 | 0.5 |
| 20 | 2.29 | 19.9 | 0.258 | 0.1431 | 0.6 |
| 21 | 2.38 | 19.9 | 0.331 | 0.1453 | 1.0 |
| 22 | 2.44 | 19.9 | 0.327 | 0.1585 | 0.9 |
| 23 | 2.50 | 19.9 | 0.328 | 0.1609 | 0.9 |
| 24 | 2.56 | 19.9 | 0.305 | 0.1625 | 0.7 |
| 25 | 2.63 | 19.9 | 0.281 | 0.1657 | 0.6 |
| 26 | 2.70 | 19.8 | 0.260 | 0.1727 | 0.5 |
| 27 | 2.78 | 19.8 | 0.277 | 0.1827 | 0.5 |
| 28 | 2.83 | 19.8 | 0.238 | 0.1782 | 0.4 |
| 29 | 2.89 | 19.8 | 0.183 | 0.1785 | 0.3 |
| 30 | 2.96 | 19.8 | 0.236 | 0.1800 | 0.4 |
| 31 | 3.03 | 19.8 | 0.277 | 0.1736 | 0.6 |
| 32 | 3.13 | 19.7 | 0.253 | 0.1731 | 0.5 |
| 33 | 3.19 | 19.7 | 0.253 | 0.1727 | 0.5 |
| 34 | 3.25 | 19.7 | 0.278 | 0.1809 | 0.6 |
| 35 | 3.36 | 19.7 | 0.223 | 0.1802 | 0.4 |
| 36 | 3.43 | 19.7 | 0.301 | 0.1929 | 0.7 |
| 37 | 3.49 | 19.6 | 0.223 | 0.2051 | 0.3 |
| 38 | 3.55 | 19.6 | 0.245 | 0.2113 | 0.4 |
| 39 | 3.62 | 19.6 | 0.207 | 0.2184 | 0.3 |
| 40 | 3.69 | 19.6 | 0.241 | 0.2236 | 0.3 |
| 41 | 3.76 | 19.6 | 0.270 | 0.2149 | 0.4 |
| 42 | 3.81 | 19.5 | 0.227 | 0.2166 | 0.3 |
| 43 | 3.90 | 19.5 | 0.254 | 0.2250 | 0.3 |
| 44 | 3.97 | 19.5 | 0.300 | 0.2206 | 0.6 |
| 45 | 4.06 | 19.5 | 0.208 | 0.2060 | 0.3 |
| 46 | 4.12 | 19.4 | 0.219 | 0.2174 | 0.3 |
| 47 | 4.20 | 19.4 | 0.236 | 0.2295 | 0.3 |
| 48 | 4.29 | 19.4 | 0.307 | 0.2344 | 0.5 |
| 49 | 4.34 | 19.4 | 0.253 | 0.2544 | 0.3 |
| 50 | 4.40 | 19.3 | 0.255 | 0.2322 | 0.4 |
| 51 | 4.49 | 19.3 | 0.276 | 0.2193 | 0.5 |
| 52 | 4.57 | 19.3 | 0.260 | 0.2157 | 0.4 |
| 53 | 4.67 | 19.2 | 0.244 | 0.2172 | 0.4 |
| 54 | 4.75 | 19.2 | 0.271 | 0.2247 | 0.4 |
| 55 | 4.86 | 19.2 | 0.281 | 0.2176 | 0.5 |
| 56 | 4.98 | 19.1 | 0.326 | 0.2074 | 0.7 |
| 57 | 5.09 | 19.1 | 0.266 | 0.2196 | 0.4 |
| 58 | 5.16 | 19.0 | 0.324 | 0.2145 | 0.6 |
| 59 | 5.23 | 19.0 | 0.270 | 0.2200 | 0.4 |
| 60 | 5.31 | 19.0 | 0.248 | 0.2217 | 0.3 |
| 61 | 5.40 | 18.9 | 0.220 | 0.2251 | 0.3 |
| 62 | 5.50 | 18.9 | 0.267 | 0.2193 | 0.4 |
| 63 | 5.58 | 18.9 | 0.238 | 0.2090 | 0.3 |
| 64 | 5.67 | 18.8 | 0.204 | 0.2053 | 0.3 |
| 65 | 5.73 | 18.8 | 0.193 | 0.2035 | 0.2 |
| 66 | 5.80 | 18.8 | 0.192 | 0.2083 | 0.2 |
| 67 | 5.87 | 18.7 | 0.230 | 0.1968 | 0.3 |
| 68 | 5.94 | 18.7 | 0.226 | 0.1962 | 0.3 |
| 69 | 6.00 | 18.7 | 0.252 | 0.1975 | 0.4 |
| 70 | 6.08 | 18.6 | 0.193 | 0.2138 | 0.2 |
| 71 | 6.14 | 18.6 | 0.237 | 0.2139 | 0.3 |
| 72 | 6.20 | 18.6 | 0.189 | 0.2195 | 0.2 |
| 73 | 6.27 | 18.6 | 0.253 | 0.2179 | 0.3 |
| 74 | 6.33 | 18.5 | 0.267 | 0.2202 | 0.4 |
| 75 | 6.40 | 18.5 | 0.214 | 0.2061 | 0.3 |
| 76 | 6.47 | 18.4 | 0.265 | 0.2111 | 0.4 |
| 77 | 6.58 | 18.4 | 0.279 | 0.1996 | 0.5 |
| 78 | 6.68 | 18.3 | 0.304 | 0.2080 | 0.6 |
| 79 | 6.76 | 18.3 | 0.166 | 0.2082 | 0.2 |
| 80 | 6.83 | 18.3 | 0.229 | 0.2132 | 0.3 |
| 81 | 6.90 | 18.2 | 0.197 | 0.2173 | 0.2 |
| 82 | 7.00 | 18.2 | 0.190 | 0.1967 | 0.2 |
| 83 | 7.07 | 18.1 | 0.185 | 0.1792 | 0.3 |
| 84 | 7.14 | 18.1 | 0.203 | 0.1740 | 0.3 |
| 85 | 7.26 | 18.0 | 0.177 | 0.1676 | 0.3 |
| 86 | 7.34 | 18.0 | 0.255 | 0.1696 | 0.5 |
| 87 | 7.39 | 18.0 | 0.220 | 0.1647 | 0.3 |
| 88 | 7.49 | 17.9 | 0.140 | 0.1650 | 0.1 |
| 89 | 7.55 | 17.9 | 0.140 | 0.1866 | 0.1 |
| 90 | 7.60 | 17.8 | 0.093 | 0.1745 | 0.1 |
| 91 | 7.65 | 17.8 | 0.128 | 0.1726 | 0.1 |
| 92 | 7.71 | 17.8 | 0.136 | 0.1826 | 0.1 |
| 93 | 7.77 | 17.8 | 0.081 | 0.1587 | 0.0 |
| 94 | 7.87 | 17.7 | 0.061 | 0.1496 | 0.0 |
| 95 | 8.07 | 17.6 | 0.089 | 0.2289 | 0.0 |
| 96 | 8.27 | 17.5 | 0.169 | 0.1151 | 0.3 |
| 97 | 8.36 | 17.4 | 0.207 | 0.1209 | 0.5 |
| 98 | 8.48 | 17.3 | 0.082 | 0.1292 | 0.1 |
| 99 | 8.51 | 17.3 | 0.065 | 0.1227 | 0.0 |
| 100 | 8.61 | 17.3 | 0.205 | 0.1181 | 0.4 |
| 101 | 9.57 | 16.6 | 0.034 | 0.4352 | 0.0 |
| 102 | 9.66 | 16.6 | 0.113 | 0.4051 | 0.0 |
| 103 | 10.15 | 16.3 | 0.026 | 0.4101 | 0.0 |
| 104 | 10.20 | 16.2 | 0.048 | 0.4277 | 0.0 |
| 105 | 12.95 | 14.3 | 0.419 | 0.3599 | 0.7 |
| 106 | 13.48 | 13.9 | 0.751 | 0.3224 | 2.5 |
| 107 | 13.91 | 13.6 | 0.684 | 0.4270 | 1.1 |
| 108 | 14.22 | 13.3 | 0.881 | 0.3790 | 1.9 |
| 109 | 14.70 | 13.0 | 0.511 | 0.4576 | 0.5 |
| 110 | 15.04 | 12.7 | 1.092 | 0.4637 | 2.1 |
| 111 | 15.43 | 12.4 | 0.458 | 0.2953 | 0.6 |
| 112 | 16.20 | 11.8 | 0.589 | 0.3523 | 0.9 |
| 113 | 17.32 | 11.0 | 0.057 | 0.0420 | 0.1 |
| 114 | 17.38 | 11.0 | 0.139 | 0.0387 | 0.4 |
| 115 | 17.44 | 10.9 | 0.149 | 0.0418 | 0.5 |
| 116 | 17.59 | 10.8 | 0.258 | 0.0425 | 1.2 |
| 117 | 18.22 | 10.4 | 0.072 | 0.0631 | 0.1 |
| 118 | 18.32 | 10.3 | 0.080 | 0.0353 | 0.1 |
| 119 | 18.39 | 10.3 | 0.039 | 0.0929 | 0.0 |
| 120 | 18.40 | 10.3 | 0.039 | 0.0869 | 0.0 |
| 121 | 18.43 | 10.2 | 0.037 | 0.0852 | 0.0 |
| 122 | 18.46 | 10.2 | 0.055 | 0.1439 | 0.0 |
| 123 | 18.81 | 10.0 | 0.049 | 0.0494 | 0.1 |
| 124 | 18.87 | 9.9 | 0.141 | 0.0186 | 0.7 |
| 125 | 18.93 | 9.9 | 0.087 | 0.0189 | 0.3 |
| 126 | 18.97 | 9.8 | 0.056 | 0.0151 | 0.1 |
| 127 | 19.01 | 9.8 | 0.082 | 0.0162 | 0.3 |
| 128 | 19.05 | 9.8 | 0.093 | 0.0176 | 0.3 |
| 129 | 19.10 | 9.8 | 0.117 | 0.0168 | 0.5 |
| 130 | 19.15 | 9.7 | 0.121 | 0.0183 | 0.5 |
| 131 | 19.23 | 9.7 | 0.176 | 0.0172 | 1.1 |
| 132 | 19.29 | 9.6 | 0.128 | 0.0181 | 0.8 |
| 133 | 19.36 | 9.6 | 0.139 | 0.0177 | 0.7 |
| 134 | 19.42 | 9.5 | 0.169 | 0.0168 | 1.1 |
| 135 | 19.56 | 9.4 | 0.193 | 0.0219 | 1.2 |
| 136 | 19.70 | 9.4 | 0.288 | 0.0276 | 2.1 |
| 137 | 20.11 | 9.1 | 0.136 | 0.1606 | 0.1 |
| 138 | 20.67 | 8.7 | 0.311 | 0.0272 | 2.4 |
| 139 | 20.94 | 8.5 | 0.148 | 0.0292 | 0.5 |
| 140 | 21.28 | 8.3 | 0.163 | 0.0206 | 0.8 |
| 141 | 21.48 | 8.2 | 0.255 | 0.0479 | 0.9 |
| 142 | 21.87 | 7.9 | 0.348 | 0.0244 | 3.2 |
| 143 | 22.13 | 7.8 | 0.205 | 0.0351 | 0.7 |
| 144 | 22.88 | 7.3 | 0.097 | 0.0217 | 0.2 |

The heat capacity comes to 2.39 MJ/(m³ K), and the last column to 0.407 W/(m K). The mean mode moves at 0.27 km/s and has a width of 0.17 THz, against a mean spacing between branches of 22.93/144 = 0.16 THz. Weighted by the particle conductivity, the median speed is 1.30 km/s, the median lifetime 7.5 ps and the median mean free path 9.8 nm.

#### The conductivity

Conductivities are in W/(m K). x, y and z are the Cartesian axes in which the conventional cell's unit vectors are a = (1.000, 0.000, 0.000), b = (0.327, 0.945, 0.001), c = (0.104, 0.301, 0.948).

| T (K) | xx | yy | zz | yz | xz | xy | Mean as particles | Mean between branches | Mean in total | Width ÷ frequency, capped at 100%, mean by heat capacity |
| --- | --- | --- | --- | --- | --- | --- | --- | --- | --- | --- |
| 50 | 3.111 | 2.935 | 2.880 | 0.062 | 0.139 | 0.257 | 2.920 | 0.055 | 2.975 | 0.6% |
| 100 | 1.375 | 1.329 | 1.375 | 0.048 | 0.065 | 0.107 | 1.209 | 0.151 | 1.360 | 1.4% |
| 150 | 0.980 | 0.957 | 1.038 | 0.048 | 0.048 | 0.069 | 0.783 | 0.209 | 0.992 | 2.0% |
| 200 | 0.814 | 0.797 | 0.897 | 0.049 | 0.040 | 0.051 | 0.591 | 0.245 | 0.836 | 2.6% |
| 300 | 0.669 | 0.650 | 0.767 | 0.048 | 0.032 | 0.032 | 0.407 | 0.289 | 0.695 | 3.6% |
| 400 | 0.604 | 0.578 | 0.700 | 0.046 | 0.028 | 0.021 | 0.313 | 0.315 | 0.627 | 4.6% |
| 500 | 0.568 | 0.535 | 0.658 | 0.044 | 0.026 | 0.012 | 0.254 | 0.333 | 0.587 | 5.7% |
| 600 | 0.547 | 0.508 | 0.628 | 0.042 | 0.023 | 0.006 | 0.214 | 0.347 | 0.561 | 6.7% |
| 750 | 0.529 | 0.482 | 0.599 | 0.039 | 0.021 | 0.000 | 0.173 | 0.364 | 0.537 | 8.3% |
| 900 | 0.520 | 0.468 | 0.580 | 0.037 | 0.019 | −0.005 | 0.145 | 0.377 | 0.522 | 9.9% |

At 300 K the principal values are 0.622, 0.666 and 0.797, and the terms between branches give 42% of the mean. From 300 to 600 K the mean goes as T to the power −0.31, where particles with a classical heat capacity would give −1. The value at 50 K hangs on few modes, and is the least sure.

With the heat capacity C, the mean conductivity gives the diffusivity κ/C, which sets how fast a change of temperature spreads, and the effusivity √(κC), which sets how much heat a surface takes up.

| T (K) | κ (W/(m K)) | C (MJ/(m³ K)) | Diffusivity (mm²/s) | Effusivity (W √s/(m² K)) |
| --- | --- | --- | --- | --- |
| 100 | 1.36 | 1.38 | 0.984 | 1370 |
| 300 | 0.695 | 2.39 | 0.291 | 1290 |
| 600 | 0.561 | 2.74 | 0.205 | 1240 |

#### Which phonons carry it

| Frequency (THz) | Particle conductivity at 300 K (mW/(m K)) |
| --- | --- |
| 0.00 to 1.15 | 300.2 |
| 1.15 to 2.29 | 44.4 |
| 2.29 to 3.44 | 9.8 |
| 3.44 to 4.58 | 6.0 |
| 4.58 to 5.73 | 5.4 |
| 5.73 to 6.88 | 5.1 |
| 6.88 to 8.02 | 2.9 |
| 8.02 to 9.17 | 1.4 |
| 9.17 to 10.31 | 0.1 |
| 10.31 to 11.46 | 0.0 |
| 11.46 to 12.61 | 0.0 |
| 12.61 to 13.75 | 3.2 |
| 13.75 to 14.90 | 4.0 |
| 14.90 to 16.04 | 2.3 |
| 16.04 to 17.19 | 0.9 |
| 17.19 to 18.33 | 2.3 |
| 18.33 to 19.48 | 6.7 |
| 19.48 to 20.63 | 3.5 |
| 20.63 to 21.77 | 4.5 |
| 21.77 to 22.92 | 4.1 |

| Mean free path up to (nm) | Share of the particle conductivity |
| --- | --- |
| 0.12 | 0.3% |
| 0.24 | 2.7% |
| 0.48 | 8.0% |
| 0.96 | 12.4% |
| 1.9 | 19.0% |
| 3.9 | 28.8% |
| 7.7 | 42.7% |
| 15 | 61.6% |
| 31 | 93.8% |

Walls a distance L apart add a rate of about v/L to each mode. This is the mean conductivity with them, taking the terms between branches as unchanged, beside that of an isotopically pure crystal.

| T (K) | Large crystal | L = 10 nm | L = 30 nm | L = 100 nm | L = 1,000 nm | No isotopes |
| --- | --- | --- | --- | --- | --- | --- |
| 100 | 1.36 | 0.508 | 0.744 | 1.02 | 1.31 | 1.36 |
| 300 | 0.695 | 0.511 | 0.591 | 0.652 | 0.690 | 0.696 |
| 600 | 0.561 | 0.494 | 0.529 | 0.549 | 0.560 | 0.562 |

#### Convergence

At 300 K, as means over directions in W/(m K):

| Run | Wave vectors | Range of the constants (Å) | As particles | Between branches | Total |
| --- | --- | --- | --- | --- | --- |
| Main | 80 | 5.35 | 0.407 | 0.289 | 0.695 |
| Coarser mesh | 36 | 5.35 | 0.419 | 0.271 | 0.690 |
| Coarser mesh and shorter range | 36 | 4.38 | 0.432 | 0.272 | 0.704 |

The runs' differences give an error bar on the mean at 300 K. Where the finer mesh gives more, what a mesh misses is taken to go as its spacing.

| Source | Arithmetic | Change (W/(m K)) |
| --- | --- | --- |
| Mesh, carried on to an endless one | (0.695 − 0.690)/(∛(80/36) − 1) | 0.016 |
| Range of the constants | 0.704 − 0.690 | 0.014 |

The root of the sum of their squares is 0.021 W/(m K).

A finite mesh misses the longest sound waves, and relaxation times treat collisions that keep the crystal momentum as if they resisted the flow. Both tend to make the value too low, and leaving out four-phonon scattering and defects makes it too high.

### Ordering F2-8

The structure (48 atoms in the primitive cell) is at rest in the potential, and its harmonic constants come from a supercell of 2880 atoms.

#### How anharmonic it is

Six supercells were drawn at each temperature from the harmonic phonons' own distribution of displacements, with zero-point motion and without modes under 0.3 THz. The measure is the rms of the force that the harmonic constants miss, over the rms of the whole force. The test's supercell is smaller than the phonons', and has harmonic constants of its own. Perturbation theory is taken here to be rough where that passes 0.4.

| T (K) | All atoms | F | Sb | Ta | Bi |
| --- | --- | --- | --- | --- | --- |
| 100 | 0.197 | 0.197 | 0.206 | 0.194 | 0.194 |
| 300 | 0.300 | 0.318 | 0.260 | 0.272 | 0.279 |
| 600 | 0.454 | 0.493 | 0.354 | 0.426 | 0.393 |

#### Third-order force constants

Each atom of the primitive cell was moved by ±0.03 Å along each axis, together with each atom within 5.32 Å of it, in a supercell of 144 atoms. That took 83,304 supercells. From the force F on a third atom, Φ = −[F(+,+) − F(+,−) − F(−,+) + F(−,−)]/(4h²), where h is the step. The constants were kept for the 56,028 ordered sets of three atoms, the first in the primitive cell, that all lie within that range of one another. They should not depend on the order of the three, and averaging over the orders changed them by 0.21%. They should also sum to zero over any one atom, since moving the whole crystal costs nothing. The cut-off breaks that rule slightly, and restoring it changed them by 0.58%.

#### Widths

A mode decays into two others, or merges with one, at a rate given by the golden rule, and its width is that rate over 2π. The sum runs over a mesh of 96 wave vectors, of which 52 are distinct, with tetrahedra for the conservation of energy. Natural isotopes add a width that doesn't depend on temperature. Widths here are full widths in THz, and a lifetime is τ = 1/(2π × width). These are the optical modes at Γ. The rule fails for a mode that is wider than its frequency, and overstates the isotopes' width in a flat branch. No separate long-range electric term is added to the phonons, so the splitting of longitudinal from transverse optical modes is missing at Γ and rough near it.

| Mode | THz | Width at 100 K | 300 K | 600 K | From isotopes | Lifetime at 300 K (ps) |
| --- | --- | --- | --- | --- | --- | --- |
| 4 | 1.02 | 0.0151 | 0.0506 | 0.1024 | 0.0000 | 3.14 |
| 5 | 1.09 | 0.0123 | 0.0418 | 0.0848 | 0.0000 | 3.80 |
| 6 | 1.19 | 0.0126 | 0.0432 | 0.0878 | 0.0000 | 3.68 |
| 7 | 1.26 | 0.0119 | 0.0413 | 0.0840 | 0.0000 | 3.85 |
| 8 | 1.27 | 0.0119 | 0.0409 | 0.0831 | 0.0000 | 3.89 |
| 9 | 1.38 | 0.0160 | 0.0562 | 0.1142 | 0.0000 | 2.83 |
| 10 | 1.47 | 0.0196 | 0.0667 | 0.1352 | 0.0000 | 2.39 |
| 11 | 1.53 | 0.0163 | 0.0557 | 0.1129 | 0.0000 | 2.86 |
| 12 | 1.55 | 0.0202 | 0.0685 | 0.1389 | 0.0000 | 2.32 |
| 13 | 1.58 | 0.0232 | 0.0794 | 0.1612 | 0.0000 | 2.00 |
| 14 | 1.72 | 0.0202 | 0.0696 | 0.1412 | 0.0000 | 2.29 |
| 15 | 1.75 | 0.0211 | 0.0729 | 0.1481 | 0.0000 | 2.18 |
| 16 | 1.89 | 0.0235 | 0.0795 | 0.1613 | 0.0000 | 2.00 |
| 17 | 2.07 | 0.0454 | 0.1612 | 0.3290 | 0.0000 | 0.987 |
| 18 | 2.15 | 0.0336 | 0.1131 | 0.2291 | 0.0000 | 1.41 |
| 19 | 2.23 | 0.0333 | 0.1104 | 0.2234 | 0.0000 | 1.44 |
| 20 | 2.27 | 0.0361 | 0.1210 | 0.2451 | 0.0000 | 1.31 |
| 21 | 2.31 | 0.0368 | 0.1246 | 0.2527 | 0.0000 | 1.28 |
| 22 | 2.42 | 0.0401 | 0.1332 | 0.2699 | 0.0000 | 1.19 |
| 23 | 2.44 | 0.0503 | 0.1697 | 0.3438 | 0.0000 | 0.938 |
| 24 | 2.47 | 0.0461 | 0.1535 | 0.3107 | 0.0000 | 1.04 |
| 25 | 2.70 | 0.0501 | 0.1718 | 0.3488 | 0.0000 | 0.926 |
| 26 | 2.76 | 0.0473 | 0.1608 | 0.3263 | 0.0000 | 0.990 |
| 27 | 2.86 | 0.0408 | 0.1384 | 0.2812 | 0.0000 | 1.15 |
| 28 | 2.87 | 0.0547 | 0.1838 | 0.3723 | 0.0000 | 0.866 |
| 29 | 2.91 | 0.0530 | 0.1788 | 0.3626 | 0.0000 | 0.890 |
| 30 | 3.04 | 0.0477 | 0.1651 | 0.3363 | 0.0000 | 0.964 |
| 31 | 3.09 | 0.0479 | 0.1614 | 0.3271 | 0.0000 | 0.986 |
| 32 | 3.20 | 0.0481 | 0.1628 | 0.3306 | 0.0000 | 0.978 |
| 33 | 3.25 | 0.0554 | 0.1917 | 0.3899 | 0.0000 | 0.830 |
| 34 | 3.32 | 0.0537 | 0.1856 | 0.3787 | 0.0000 | 0.858 |
| 35 | 3.37 | 0.0502 | 0.1780 | 0.3649 | 0.0000 | 0.894 |
| 36 | 3.42 | 0.0515 | 0.1732 | 0.3516 | 0.0000 | 0.919 |
| 37 | 3.54 | 0.0618 | 0.2053 | 0.4162 | 0.0000 | 0.775 |
| 38 | 3.65 | 0.0653 | 0.2196 | 0.4462 | 0.0000 | 0.725 |
| 39 | 3.70 | 0.0713 | 0.2308 | 0.4663 | 0.0000 | 0.690 |
| 40 | 3.75 | 0.0667 | 0.2244 | 0.4558 | 0.0000 | 0.709 |
| 41 | 3.83 | 0.0708 | 0.2312 | 0.4681 | 0.0000 | 0.688 |
| 42 | 3.84 | 0.0646 | 0.2112 | 0.4275 | 0.0000 | 0.754 |
| 43 | 3.92 | 0.0610 | 0.2001 | 0.4060 | 0.0000 | 0.795 |
| 44 | 3.99 | 0.0731 | 0.2329 | 0.4706 | 0.0000 | 0.683 |
| 45 | 4.04 | 0.0680 | 0.2222 | 0.4504 | 0.0000 | 0.716 |
| 46 | 4.13 | 0.0656 | 0.2234 | 0.4566 | 0.0000 | 0.712 |
| 47 | 4.18 | 0.0692 | 0.2187 | 0.4413 | 0.0000 | 0.728 |
| 48 | 4.25 | 0.0554 | 0.1858 | 0.3789 | 0.0000 | 0.856 |
| 49 | 4.31 | 0.0710 | 0.2272 | 0.4594 | 0.0000 | 0.700 |
| 50 | 4.40 | 0.0650 | 0.2115 | 0.4291 | 0.0000 | 0.752 |
| 51 | 4.47 | 0.0668 | 0.2187 | 0.4438 | 0.0000 | 0.728 |
| 52 | 4.55 | 0.0692 | 0.2253 | 0.4565 | 0.0000 | 0.707 |
| 53 | 4.61 | 0.0619 | 0.2007 | 0.4076 | 0.0000 | 0.793 |
| 54 | 4.71 | 0.0652 | 0.2117 | 0.4304 | 0.0000 | 0.752 |
| 55 | 4.78 | 0.0540 | 0.1729 | 0.3498 | 0.0000 | 0.921 |
| 56 | 4.83 | 0.0642 | 0.2074 | 0.4200 | 0.0000 | 0.767 |
| 57 | 4.93 | 0.0645 | 0.2178 | 0.4479 | 0.0000 | 0.731 |
| 58 | 5.05 | 0.0685 | 0.2135 | 0.4305 | 0.0000 | 0.746 |
| 59 | 5.21 | 0.0536 | 0.1664 | 0.3359 | 0.0000 | 0.957 |
| 60 | 5.34 | 0.0832 | 0.2516 | 0.5059 | 0.0000 | 0.633 |
| 61 | 5.35 | 0.0918 | 0.2728 | 0.5477 | 0.0000 | 0.583 |
| 62 | 5.43 | 0.0596 | 0.1873 | 0.3786 | 0.0000 | 0.850 |
| 63 | 5.53 | 0.0675 | 0.2010 | 0.4036 | 0.0000 | 0.792 |
| 64 | 5.60 | 0.0654 | 0.1950 | 0.3911 | 0.0000 | 0.816 |
| 65 | 5.63 | 0.0681 | 0.2032 | 0.4079 | 0.0000 | 0.783 |
| 66 | 5.76 | 0.0729 | 0.2116 | 0.4230 | 0.0000 | 0.752 |
| 67 | 5.81 | 0.0681 | 0.1958 | 0.3908 | 0.0000 | 0.813 |
| 68 | 5.91 | 0.0749 | 0.2156 | 0.4307 | 0.0000 | 0.738 |
| 69 | 5.99 | 0.0729 | 0.2071 | 0.4129 | 0.0000 | 0.769 |
| 70 | 6.01 | 0.0847 | 0.2531 | 0.5085 | 0.0000 | 0.629 |
| 71 | 6.05 | 0.0760 | 0.2146 | 0.4276 | 0.0000 | 0.742 |
| 72 | 6.16 | 0.0632 | 0.1839 | 0.3681 | 0.0000 | 0.865 |
| 73 | 6.24 | 0.0810 | 0.2277 | 0.4535 | 0.0000 | 0.699 |
| 74 | 6.29 | 0.0808 | 0.2269 | 0.4520 | 0.0000 | 0.701 |
| 75 | 6.41 | 0.0752 | 0.2137 | 0.4275 | 0.0000 | 0.745 |
| 76 | 6.45 | 0.0846 | 0.2472 | 0.4965 | 0.0000 | 0.644 |
| 77 | 6.51 | 0.0767 | 0.2166 | 0.4319 | 0.0000 | 0.735 |
| 78 | 6.63 | 0.0839 | 0.2330 | 0.4640 | 0.0000 | 0.683 |
| 79 | 6.70 | 0.0523 | 0.1482 | 0.2970 | 0.0000 | 1.07 |
| 80 | 6.83 | 0.0722 | 0.1978 | 0.3934 | 0.0000 | 0.805 |
| 81 | 6.86 | 0.0784 | 0.2208 | 0.4425 | 0.0000 | 0.721 |
| 82 | 6.93 | 0.0771 | 0.2059 | 0.4079 | 0.0000 | 0.773 |
| 83 | 6.99 | 0.0645 | 0.1759 | 0.3503 | 0.0000 | 0.905 |
| 84 | 7.04 | 0.0710 | 0.1931 | 0.3838 | 0.0000 | 0.824 |
| 85 | 7.05 | 0.0691 | 0.1856 | 0.3683 | 0.0000 | 0.857 |
| 86 | 7.25 | 0.0646 | 0.1765 | 0.3512 | 0.0000 | 0.902 |
| 87 | 7.33 | 0.0815 | 0.2274 | 0.4537 | 0.0000 | 0.700 |
| 88 | 7.33 | 0.0799 | 0.2159 | 0.4289 | 0.0000 | 0.737 |
| 89 | 7.43 | 0.0648 | 0.1764 | 0.3506 | 0.0000 | 0.902 |
| 90 | 7.47 | 0.0706 | 0.1876 | 0.3717 | 0.0000 | 0.848 |
| 91 | 7.55 | 0.0550 | 0.1470 | 0.2916 | 0.0000 | 1.08 |
| 92 | 7.65 | 0.0673 | 0.1810 | 0.3594 | 0.0000 | 0.880 |
| 93 | 7.69 | 0.0576 | 0.1525 | 0.3021 | 0.0000 | 1.04 |
| 94 | 7.76 | 0.0884 | 0.2386 | 0.4746 | 0.0000 | 0.667 |
| 95 | 7.86 | 0.0656 | 0.1704 | 0.3364 | 0.0000 | 0.934 |
| 96 | 8.15 | 0.0738 | 0.1906 | 0.3765 | 0.0000 | 0.835 |
| 97 | 8.31 | 0.0489 | 0.1258 | 0.2487 | 0.0011 | 1.26 |
| 98 | 8.78 | 0.0503 | 0.1345 | 0.2687 | 0.0030 | 1.16 |
| 99 | 8.91 | 0.0615 | 0.1663 | 0.3331 | 0.0003 | 0.955 |
| 100 | 9.15 | 0.0352 | 0.0861 | 0.1685 | 0.0000 | 1.85 |
| 101 | 9.53 | 0.1614 | 0.4418 | 0.8840 | 0.0000 | 0.360 |
| 102 | 9.71 | 0.1526 | 0.4187 | 0.8388 | 0.0000 | 0.380 |
| 103 | 10.31 | 0.1460 | 0.3889 | 0.7761 | 0.0000 | 0.409 |
| 104 | 10.52 | 0.1614 | 0.4519 | 0.9225 | 0.0023 | 0.350 |
| 105 | 12.69 | 0.1940 | 0.4756 | 0.9333 | 0.0000 | 0.335 |
| 106 | 13.62 | 0.1404 | 0.3820 | 0.7663 | 0.0000 | 0.417 |
| 107 | 13.93 | 0.1534 | 0.3442 | 0.6664 | 0.0000 | 0.462 |
| 108 | 14.16 | 0.1333 | 0.3493 | 0.6963 | 0.0000 | 0.456 |
| 109 | 14.57 | 0.2311 | 0.4920 | 0.9427 | 0.0000 | 0.323 |
| 110 | 15.30 | 0.1776 | 0.3647 | 0.6942 | 0.0000 | 0.436 |
| 111 | 15.37 | 0.1002 | 0.2449 | 0.4815 | 0.0001 | 0.650 |
| 112 | 15.58 | 0.0875 | 0.2220 | 0.4410 | 0.0000 | 0.717 |
| 113 | 17.32 | 0.0178 | 0.0402 | 0.0774 | 0.0000 | 3.96 |
| 114 | 17.40 | 0.0194 | 0.0458 | 0.0889 | 0.0000 | 3.47 |
| 115 | 17.48 | 0.0187 | 0.0442 | 0.0856 | 0.0000 | 3.60 |
| 116 | 18.15 | 0.0378 | 0.0800 | 0.1513 | 0.0000 | 1.99 |
| 117 | 18.26 | 0.0181 | 0.0417 | 0.0803 | 0.0000 | 3.82 |
| 118 | 18.31 | 0.0289 | 0.0607 | 0.1147 | 0.0000 | 2.62 |
| 119 | 18.35 | 0.0408 | 0.0809 | 0.1509 | 0.0000 | 1.97 |
| 120 | 18.40 | 0.0701 | 0.1359 | 0.2524 | 0.0000 | 1.17 |
| 121 | 18.42 | 0.0568 | 0.1117 | 0.2080 | 0.0000 | 1.43 |
| 122 | 18.79 | 0.0246 | 0.0495 | 0.0926 | 0.0000 | 3.22 |
| 123 | 18.84 | 0.0091 | 0.0201 | 0.0385 | 0.0000 | 7.90 |
| 124 | 18.88 | 0.0104 | 0.0230 | 0.0440 | 0.0000 | 6.91 |
| 125 | 18.89 | 0.0160 | 0.0336 | 0.0637 | 0.0000 | 4.73 |
| 126 | 18.90 | 0.0072 | 0.0152 | 0.0288 | 0.0000 | 10.5 |
| 127 | 18.94 | 0.0106 | 0.0223 | 0.0421 | 0.0000 | 7.12 |
| 128 | 19.01 | 0.0073 | 0.0154 | 0.0291 | 0.0000 | 10.3 |
| 129 | 19.04 | 0.0074 | 0.0158 | 0.0299 | 0.0000 | 10.1 |
| 130 | 19.09 | 0.0058 | 0.0122 | 0.0231 | 0.0000 | 13.0 |
| 131 | 19.11 | 0.0057 | 0.0122 | 0.0232 | 0.0000 | 13.0 |
| 132 | 19.19 | 0.0061 | 0.0130 | 0.0246 | 0.0000 | 12.3 |
| 133 | 19.27 | 0.0073 | 0.0153 | 0.0290 | 0.0000 | 10.4 |
| 134 | 19.34 | 0.0098 | 0.0206 | 0.0388 | 0.0000 | 7.74 |
| 135 | 19.39 | 0.0092 | 0.0217 | 0.0419 | 0.0000 | 7.33 |
| 136 | 19.60 | 0.0085 | 0.0179 | 0.0339 | 0.0000 | 8.87 |
| 137 | 19.62 | 0.0120 | 0.0277 | 0.0532 | 0.0000 | 5.74 |
| 138 | 20.39 | 0.0375 | 0.0721 | 0.1335 | 0.0000 | 2.21 |
| 139 | 20.73 | 0.0078 | 0.0166 | 0.0313 | 0.0000 | 9.60 |
| 140 | 21.03 | 0.0773 | 0.1162 | 0.2032 | 0.0000 | 1.37 |
| 141 | 21.78 | 0.0154 | 0.0285 | 0.0520 | 0.0129 | 3.85 |
| 142 | 21.84 | 0.0196 | 0.0355 | 0.0645 | 0.0130 | 3.29 |
| 143 | 21.99 | 0.0105 | 0.0215 | 0.0402 | 0.0001 | 7.38 |
| 144 | 22.98 | 0.0121 | 0.0209 | 0.0375 | 0.0000 | 7.61 |

Over the whole mesh at 300 K, with the branches numbered by frequency and the means weighted by heat capacity:

| Branch | Mean THz | Heat capacity (kJ/(m³ K)) | Mean speed (km/s) | Mean width (THz) | Particle conductivity (mW/(m K)) |
| --- | --- | --- | --- | --- | --- |
| 1 | 0.69 | 19.9 | 1.177 | 0.0212 | 108.3 |
| 2 | 0.77 | 19.9 | 1.014 | 0.0221 | 91.3 |
| 3 | 0.92 | 19.9 | 1.025 | 0.0302 | 71.9 |
| 4 | 1.04 | 20.1 | 0.661 | 0.0358 | 17.8 |
| 5 | 1.10 | 20.1 | 0.560 | 0.0393 | 11.8 |
| 6 | 1.16 | 20.1 | 0.501 | 0.0419 | 9.0 |
| 7 | 1.23 | 20.1 | 0.423 | 0.0462 | 6.3 |
| 8 | 1.31 | 20.1 | 0.387 | 0.0511 | 4.3 |
| 9 | 1.36 | 20.1 | 0.345 | 0.0527 | 3.3 |
| 10 | 1.41 | 20.1 | 0.332 | 0.0546 | 2.8 |
| 11 | 1.47 | 20.1 | 0.315 | 0.0568 | 2.4 |
| 12 | 1.51 | 20.1 | 0.270 | 0.0594 | 1.9 |
| 13 | 1.57 | 20.1 | 0.263 | 0.0665 | 1.5 |
| 14 | 1.63 | 20.1 | 0.233 | 0.0676 | 1.1 |
| 15 | 1.70 | 20.1 | 0.237 | 0.0729 | 1.0 |
| 16 | 1.82 | 20.0 | 0.218 | 0.0822 | 0.8 |
| 17 | 2.10 | 20.0 | 0.250 | 0.1050 | 0.8 |
| 18 | 2.18 | 20.0 | 0.185 | 0.1256 | 0.4 |
| 19 | 2.24 | 20.0 | 0.281 | 0.1261 | 0.9 |
| 20 | 2.32 | 20.0 | 0.215 | 0.1370 | 0.5 |
| 21 | 2.38 | 19.9 | 0.283 | 0.1386 | 0.8 |
| 22 | 2.44 | 19.9 | 0.237 | 0.1528 | 0.5 |
| 23 | 2.51 | 19.9 | 0.307 | 0.1610 | 0.8 |
| 24 | 2.58 | 19.9 | 0.310 | 0.1651 | 0.8 |
| 25 | 2.66 | 19.9 | 0.259 | 0.1736 | 0.5 |
| 26 | 2.74 | 19.9 | 0.256 | 0.1782 | 0.5 |
| 27 | 2.81 | 19.8 | 0.254 | 0.1838 | 0.5 |
| 28 | 2.88 | 19.8 | 0.235 | 0.1755 | 0.5 |
| 29 | 2.95 | 19.8 | 0.211 | 0.1788 | 0.3 |
| 30 | 3.02 | 19.8 | 0.221 | 0.1785 | 0.4 |
| 31 | 3.09 | 19.8 | 0.215 | 0.1690 | 0.4 |
| 32 | 3.16 | 19.8 | 0.198 | 0.1715 | 0.3 |
| 33 | 3.22 | 19.7 | 0.224 | 0.1736 | 0.4 |
| 34 | 3.30 | 19.7 | 0.267 | 0.1774 | 0.6 |
| 35 | 3.37 | 19.7 | 0.270 | 0.1783 | 0.5 |
| 36 | 3.45 | 19.7 | 0.252 | 0.1828 | 0.5 |
| 37 | 3.51 | 19.7 | 0.182 | 0.1982 | 0.2 |
| 38 | 3.59 | 19.6 | 0.200 | 0.1997 | 0.3 |
| 39 | 3.66 | 19.6 | 0.177 | 0.2114 | 0.2 |
| 40 | 3.72 | 19.6 | 0.251 | 0.2162 | 0.4 |
| 41 | 3.80 | 19.6 | 0.210 | 0.2154 | 0.3 |
| 42 | 3.86 | 19.6 | 0.203 | 0.2204 | 0.2 |
| 43 | 3.93 | 19.5 | 0.213 | 0.2128 | 0.3 |
| 44 | 3.99 | 19.5 | 0.175 | 0.2209 | 0.2 |
| 45 | 4.04 | 19.5 | 0.217 | 0.2077 | 0.3 |
| 46 | 4.14 | 19.5 | 0.240 | 0.2218 | 0.4 |
| 47 | 4.20 | 19.4 | 0.264 | 0.2170 | 0.4 |
| 48 | 4.27 | 19.4 | 0.226 | 0.2133 | 0.3 |
| 49 | 4.34 | 19.4 | 0.248 | 0.2422 | 0.3 |
| 50 | 4.43 | 19.4 | 0.223 | 0.2158 | 0.3 |
| 51 | 4.51 | 19.3 | 0.203 | 0.2189 | 0.2 |
| 52 | 4.60 | 19.3 | 0.231 | 0.2224 | 0.3 |
| 53 | 4.67 | 19.3 | 0.248 | 0.2187 | 0.4 |
| 54 | 4.73 | 19.2 | 0.225 | 0.2271 | 0.3 |
| 55 | 4.81 | 19.2 | 0.223 | 0.2242 | 0.3 |
| 56 | 4.91 | 19.2 | 0.273 | 0.2201 | 0.5 |
| 57 | 5.01 | 19.1 | 0.258 | 0.2095 | 0.4 |
| 58 | 5.11 | 19.1 | 0.242 | 0.2114 | 0.4 |
| 59 | 5.19 | 19.1 | 0.286 | 0.2141 | 0.5 |
| 60 | 5.29 | 19.0 | 0.271 | 0.2037 | 0.5 |
| 61 | 5.38 | 19.0 | 0.244 | 0.2069 | 0.4 |
| 62 | 5.47 | 18.9 | 0.293 | 0.2039 | 0.6 |
| 63 | 5.56 | 18.9 | 0.217 | 0.2098 | 0.3 |
| 64 | 5.64 | 18.9 | 0.179 | 0.2080 | 0.2 |
| 65 | 5.73 | 18.8 | 0.259 | 0.2029 | 0.4 |
| 66 | 5.79 | 18.8 | 0.237 | 0.2031 | 0.3 |
| 67 | 5.87 | 18.8 | 0.216 | 0.2167 | 0.3 |
| 68 | 5.93 | 18.7 | 0.209 | 0.2207 | 0.2 |
| 69 | 5.99 | 18.7 | 0.206 | 0.2219 | 0.2 |
| 70 | 6.08 | 18.7 | 0.251 | 0.2199 | 0.4 |
| 71 | 6.15 | 18.6 | 0.235 | 0.2177 | 0.3 |
| 72 | 6.21 | 18.6 | 0.223 | 0.2210 | 0.3 |
| 73 | 6.28 | 18.6 | 0.256 | 0.2211 | 0.4 |
| 74 | 6.35 | 18.5 | 0.203 | 0.2214 | 0.2 |
| 75 | 6.40 | 18.5 | 0.208 | 0.2192 | 0.2 |
| 76 | 6.47 | 18.5 | 0.207 | 0.2164 | 0.3 |
| 77 | 6.56 | 18.4 | 0.327 | 0.2243 | 0.6 |
| 78 | 6.66 | 18.4 | 0.256 | 0.2030 | 0.5 |
| 79 | 6.76 | 18.3 | 0.248 | 0.2099 | 0.4 |
| 80 | 6.84 | 18.3 | 0.178 | 0.2096 | 0.2 |
| 81 | 6.90 | 18.3 | 0.185 | 0.1977 | 0.2 |
| 82 | 6.96 | 18.2 | 0.170 | 0.1890 | 0.2 |
| 83 | 7.02 | 18.2 | 0.215 | 0.1834 | 0.3 |
| 84 | 7.09 | 18.2 | 0.211 | 0.1848 | 0.3 |
| 85 | 7.17 | 18.1 | 0.198 | 0.1784 | 0.4 |
| 86 | 7.25 | 18.1 | 0.161 | 0.1829 | 0.2 |
| 87 | 7.32 | 18.0 | 0.147 | 0.1956 | 0.1 |
| 88 | 7.39 | 18.0 | 0.178 | 0.1858 | 0.2 |
| 89 | 7.45 | 18.0 | 0.136 | 0.1736 | 0.1 |
| 90 | 7.50 | 17.9 | 0.139 | 0.1748 | 0.1 |
| 91 | 7.58 | 17.9 | 0.108 | 0.1694 | 0.1 |
| 92 | 7.65 | 17.8 | 0.091 | 0.1702 | 0.1 |
| 93 | 7.71 | 17.8 | 0.103 | 0.1638 | 0.1 |
| 94 | 7.78 | 17.8 | 0.126 | 0.2126 | 0.1 |
| 95 | 7.86 | 17.7 | 0.045 | 0.1751 | 0.0 |
| 96 | 8.16 | 17.5 | 0.059 | 0.2203 | 0.0 |
| 97 | 8.33 | 17.4 | 0.138 | 0.1284 | 0.2 |
| 98 | 8.84 | 17.1 | 0.179 | 0.1346 | 0.3 |
| 99 | 8.96 | 17.1 | 0.183 | 0.1746 | 0.2 |
| 100 | 9.15 | 16.9 | 0.016 | 0.0871 | 0.0 |
| 101 | 9.53 | 16.7 | 0.029 | 0.4244 | 0.0 |
| 102 | 9.73 | 16.6 | 0.096 | 0.4030 | 0.0 |
| 103 | 10.32 | 16.2 | 0.028 | 0.4165 | 0.0 |
| 104 | 10.53 | 16.0 | 0.069 | 0.4388 | 0.0 |
| 105 | 12.85 | 14.4 | 0.548 | 0.4119 | 1.0 |
| 106 | 13.66 | 13.8 | 0.293 | 0.3758 | 0.2 |
| 107 | 13.95 | 13.5 | 0.726 | 0.3633 | 1.4 |
| 108 | 14.39 | 13.2 | 0.504 | 0.4246 | 0.6 |
| 109 | 14.67 | 13.0 | 0.340 | 0.4186 | 0.3 |
| 110 | 15.39 | 12.5 | 0.291 | 0.3053 | 0.2 |
| 111 | 15.54 | 12.4 | 0.573 | 0.3427 | 0.8 |
| 112 | 15.83 | 12.1 | 0.994 | 0.3159 | 2.7 |
| 113 | 17.33 | 11.0 | 0.057 | 0.0421 | 0.1 |
| 114 | 17.38 | 11.0 | 0.133 | 0.0440 | 0.3 |
| 115 | 17.49 | 10.9 | 0.160 | 0.0408 | 0.5 |
| 116 | 18.20 | 10.4 | 0.117 | 0.0715 | 0.1 |
| 117 | 18.27 | 10.4 | 0.113 | 0.0547 | 0.2 |
| 118 | 18.32 | 10.3 | 0.105 | 0.0554 | 0.1 |
| 119 | 18.36 | 10.3 | 0.056 | 0.0836 | 0.0 |
| 120 | 18.40 | 10.3 | 0.047 | 0.1434 | 0.0 |
| 121 | 18.42 | 10.2 | 0.076 | 0.1398 | 0.0 |
| 122 | 18.79 | 10.0 | 0.043 | 0.0413 | 0.0 |
| 123 | 18.84 | 10.0 | 0.056 | 0.0301 | 0.1 |
| 124 | 18.87 | 9.9 | 0.082 | 0.0269 | 0.2 |
| 125 | 18.90 | 9.9 | 0.063 | 0.0231 | 0.1 |
| 126 | 18.94 | 9.9 | 0.083 | 0.0200 | 0.2 |
| 127 | 18.99 | 9.8 | 0.078 | 0.0152 | 0.3 |
| 128 | 19.03 | 9.8 | 0.099 | 0.0154 | 0.4 |
| 129 | 19.08 | 9.8 | 0.112 | 0.0164 | 0.7 |
| 130 | 19.12 | 9.8 | 0.110 | 0.0141 | 0.6 |
| 131 | 19.17 | 9.7 | 0.138 | 0.0159 | 0.8 |
| 132 | 19.22 | 9.7 | 0.122 | 0.0149 | 0.6 |
| 133 | 19.28 | 9.6 | 0.152 | 0.0229 | 0.7 |
| 134 | 19.36 | 9.6 | 0.201 | 0.0223 | 1.3 |
| 135 | 19.50 | 9.5 | 0.218 | 0.0299 | 1.1 |
| 136 | 19.60 | 9.4 | 0.194 | 0.0249 | 1.1 |
| 137 | 19.73 | 9.3 | 0.309 | 0.0297 | 2.5 |
| 138 | 20.39 | 8.9 | 0.021 | 0.0737 | 0.0 |
| 139 | 20.79 | 8.6 | 0.246 | 0.0174 | 2.1 |
| 140 | 21.08 | 8.4 | 0.169 | 0.1074 | 0.4 |
| 141 | 21.79 | 8.0 | 0.183 | 0.0402 | 0.4 |
| 142 | 21.88 | 7.9 | 0.288 | 0.0405 | 1.3 |
| 143 | 22.10 | 7.8 | 0.269 | 0.0282 | 2.2 |
| 144 | 23.01 | 7.3 | 0.090 | 0.0183 | 0.2 |

The heat capacity comes to 2.39 MJ/(m³ K), and the last column to 0.390 W/(m K). The mean mode moves at 0.25 km/s and has a width of 0.17 THz, against a mean spacing between branches of 23.05/144 = 0.16 THz. Weighted by the particle conductivity, the median speed is 1.33 km/s, the median lifetime 7.7 ps and the median mean free path 11 nm.

#### The conductivity

Conductivities are in W/(m K). x, y and z are the Cartesian axes in which the conventional cell's unit vectors are a = (1.000, 0.000, 0.000), b = (0.327, 0.945, 0.001), c = (0.098, 0.303, 0.948).

| T (K) | xx | yy | zz | yz | xz | xy | Mean as particles | Mean between branches | Mean in total | Width ÷ frequency, capped at 100%, mean by heat capacity |
| --- | --- | --- | --- | --- | --- | --- | --- | --- | --- | --- |
| 50 | 3.208 | 2.838 | 2.705 | 0.044 | 0.208 | 0.147 | 2.870 | 0.047 | 2.917 | 0.6% |
| 100 | 1.415 | 1.267 | 1.287 | 0.042 | 0.089 | 0.058 | 1.180 | 0.143 | 1.323 | 1.4% |
| 150 | 1.010 | 0.911 | 0.973 | 0.045 | 0.063 | 0.035 | 0.760 | 0.205 | 0.965 | 2.0% |
| 200 | 0.840 | 0.761 | 0.844 | 0.046 | 0.052 | 0.024 | 0.571 | 0.244 | 0.815 | 2.6% |
| 300 | 0.691 | 0.627 | 0.729 | 0.045 | 0.041 | 0.012 | 0.390 | 0.292 | 0.682 | 3.6% |
| 400 | 0.623 | 0.563 | 0.672 | 0.044 | 0.036 | 0.005 | 0.299 | 0.320 | 0.619 | 4.6% |
| 500 | 0.585 | 0.526 | 0.636 | 0.042 | 0.033 | −0.001 | 0.243 | 0.339 | 0.582 | 5.6% |
| 600 | 0.562 | 0.501 | 0.612 | 0.040 | 0.030 | −0.005 | 0.204 | 0.354 | 0.558 | 6.7% |
| 750 | 0.542 | 0.479 | 0.587 | 0.037 | 0.028 | −0.010 | 0.165 | 0.371 | 0.536 | 8.2% |
| 900 | 0.532 | 0.466 | 0.571 | 0.035 | 0.027 | −0.013 | 0.138 | 0.385 | 0.523 | 9.8% |

At 300 K the principal values are 0.610, 0.667 and 0.770, and the terms between branches give 43% of the mean. From 300 to 600 K the mean goes as T to the power −0.29, where particles with a classical heat capacity would give −1. The value at 50 K hangs on few modes, and is the least sure.

With the heat capacity C, the mean conductivity gives the diffusivity κ/C, which sets how fast a change of temperature spreads, and the effusivity √(κC), which sets how much heat a surface takes up.

| T (K) | κ (W/(m K)) | C (MJ/(m³ K)) | Diffusivity (mm²/s) | Effusivity (W √s/(m² K)) |
| --- | --- | --- | --- | --- |
| 100 | 1.32 | 1.38 | 0.958 | 1350 |
| 300 | 0.682 | 2.39 | 0.286 | 1280 |
| 600 | 0.558 | 2.74 | 0.204 | 1240 |

#### Which phonons carry it

| Frequency (THz) | Particle conductivity at 300 K (mW/(m K)) |
| --- | --- |
| 0.00 to 1.15 | 304.0 |
| 1.15 to 2.31 | 33.7 |
| 2.31 to 3.46 | 8.5 |
| 3.46 to 4.61 | 4.7 |
| 4.61 to 5.76 | 5.1 |
| 5.76 to 6.92 | 5.1 |
| 6.92 to 8.07 | 2.4 |
| 8.07 to 9.22 | 0.8 |
| 9.22 to 10.37 | 0.0 |
| 10.37 to 11.53 | 0.0 |
| 11.53 to 12.68 | 0.0 |
| 12.68 to 13.83 | 1.3 |
| 13.83 to 14.98 | 2.3 |
| 14.98 to 16.14 | 3.6 |
| 16.14 to 17.29 | 0.1 |
| 17.29 to 18.44 | 1.3 |
| 18.44 to 19.59 | 7.3 |
| 19.59 to 20.75 | 3.5 |
| 20.75 to 21.90 | 3.6 |
| 21.90 to 23.05 | 3.1 |

| Mean free path up to (nm) | Share of the particle conductivity |
| --- | --- |
| 0.12 | 0.3% |
| 0.24 | 2.9% |
| 0.48 | 7.7% |
| 0.96 | 11.5% |
| 1.9 | 16.6% |
| 3.9 | 25.4% |
| 7.7 | 39.7% |
| 15 | 60.3% |
| 31 | 91.8% |

Walls a distance L apart add a rate of about v/L to each mode. This is the mean conductivity with them, taking the terms between branches as unchanged, beside that of an isotopically pure crystal.

| T (K) | Large crystal | L = 10 nm | L = 30 nm | L = 100 nm | L = 1,000 nm | No isotopes |
| --- | --- | --- | --- | --- | --- | --- |
| 100 | 1.32 | 0.474 | 0.702 | 0.978 | 1.27 | 1.32 |
| 300 | 0.682 | 0.498 | 0.576 | 0.638 | 0.677 | 0.683 |
| 600 | 0.558 | 0.491 | 0.525 | 0.546 | 0.557 | 0.559 |

#### Convergence

At 300 K, as means over directions in W/(m K):

| Run | Wave vectors | Range of the constants (Å) | As particles | Between branches | Total |
| --- | --- | --- | --- | --- | --- |
| Main | 96 | 5.32 | 0.390 | 0.292 | 0.682 |
| Coarser mesh | 36 | 5.32 | 0.396 | 0.281 | 0.677 |
| Coarser mesh and shorter range | 36 | 4.37 | 0.410 | 0.282 | 0.691 |

The runs' differences give an error bar on the mean at 300 K. Where the finer mesh gives more, what a mesh misses is taken to go as its spacing.

| Source | Arithmetic | Change (W/(m K)) |
| --- | --- | --- |
| Mesh, carried on to an endless one | (0.682 − 0.677)/(∛(96/36) − 1) | 0.013 |
| Range of the constants | 0.691 − 0.677 | 0.014 |

The root of the sum of their squares is 0.019 W/(m K).

A finite mesh misses the longest sound waves, and relaxation times treat collisions that keep the crystal momentum as if they resisted the flow. Both tend to make the value too low, and leaving out four-phonon scattering and defects makes it too high.

### The polymorph's values

| T (K) | Mean over directions (W/(m K)) | Share from coherence between branches | Spread among orderings |
| --- | --- | --- | --- |
| 100 | 1.39 | 11% | 0.034 |
| 200 | 0.850 | 29% | 0.017 |
| 300 | 0.705 | 42% | 0.012 |
| 600 | 0.567 | 62% | 0.0056 |
| 900 | 0.527 | 72% | 0.0030 |

At 300 K the mean is 0.705 ± 0.020 W/(m K). That bar is the mean's alone, and covers the mesh and the range of the third-order constants, but those constants weren't tested against DFT for ordering F2-1, ordering F2-6 or ordering F2-8. It doesn't cover the harmonic supercell's size, four-phonon scattering, the shift of frequencies with temperature or defects, which may matter more.

At 300 K ordering F2-1 conducts 0.688, 0.692 and 0.799 W/(m K) along its conventional axes a, b and c. Half of its particle part comes from mean free paths under 11 nm, and grains of 30 nm would bring the average over the orderings down to 0.594 W/(m K).

The error bar is the weighted mean of the orderings' own, which are 0.020 for ordering F2-1, 0.021 for ordering F2-6 and 0.019 for ordering F2-8. The formula for the coherence counts beating within one layer, chain or molecular unit as flow, even where no force joins that unit to the next. So it can overstate the conductivity across weak bonds, and with it the mean, which the bar doesn't cover. With the force constants interpolated between the supercell's own wave vectors, ordering F2-1 has imaginary modes down to 0.17i THz, which are left out of any sum that meets them. At q = (−1/18, 1/9, 1/9) in the conventional cell's reciprocal axes, interpolation gives 0.17i THz, and a supercell that holds that wave vector gives 0.25 THz. So that mode is an artefact of the interpolation. With the force constants interpolated between the supercell's own wave vectors, ordering F2-6 has imaginary modes down to 0.16i THz, which are left out of any sum that meets them. At q = (−1/19, 2/19, 2/19) in the conventional cell's reciprocal axes, interpolation gives 0.16i THz, and a supercell that holds that wave vector gives 0.24 THz. So that mode is an artefact of the interpolation. With the force constants interpolated between the supercell's own wave vectors, ordering F2-8 has imaginary modes down to 0.16i THz, which are left out of any sum that meets them. At q = (−1/12, 1/12, 1/12) in the conventional cell's reciprocal axes, interpolation gives 0.15i THz, and a supercell that holds that wave vector gives 0.25 THz. So that mode is an artefact of the interpolation. In ordering F2-1 46% of the rms force at 600 K isn't harmonic, so its values at that temperature and above are rough. In ordering F2-6 45% of the rms force at 600 K isn't harmonic, so its values at that temperature and above are rough. In ordering F2-8 45% of the rms force at 600 K isn't harmonic, so its values at that temperature and above are rough. No separate long-range electric term is added to the phonons, so the splitting of longitudinal from transverse optical modes is missing at Γ and rough near it. The values are for a perfect crystal, and assume that the phase survives at each temperature.

These are the first run's values, on a mesh. Those of the later run, with no mesh, replace them.

Further known sources of error: the mesh of k-points or wave vectors.

## Inelastic neutron scattering of polymorph F2

The phonons here are calculated in the learned interatomic potential that was used for the structure search.

A neutron that creates a phonon loses that phonon's energy, so the scattering at each momentum transfer Q maps the spectrum. For one mode of angular frequency ω and eigenvector e, the strength is |Σ b·exp(−Q·U·Q/2)·(Q·e)/√m|²·(n + 1)·ħ/(2ω). Σ runs over the primitive cell's N atoms, b is the natural element's coherent scattering length in pymatgen's table, U the atom's mean square displacement, m its mass and n the mode's occupation. The dynamical matrix is taken at Q with the atoms' positions in its phases, so e already holds the phase factor through which the atoms interfere. S(Q, E) is the sum of the strengths in an energy bin, averaged over the directions of Q, and divided by N and by the bin's width. Modes under 0.1 THz are left out.

Polymorph F2 is an ensemble of orderings. This covers ordering F2-1 (P1, 48 atoms), ordering F2-6 (P1, 48 atoms) and ordering F2-8 (P1, 48 atoms), which stand for 65%, 20% and 15% of its weight at 300 K, each for itself and for any uncalculated orderings that are assigned to it.

### Ordering F2-1

The phonons are the learned potential's, from a supercell of 2880 atoms. In each of 40 shells of Q, 0.25 1/Å thick, 100 vectors were drawn at random. The table gives S(Q, E) in thousandths of fm² per meV and atom, averaged over ranges of Q in 1/Å. Empty rows are skipped. Below the optical modes the scattering comes from few of the vectors, and is the least sure. Warming fills the low modes, but its thermal factor also weakens every one-phonon line, so the warm spectrum can lie under the cold one at high energies.

| Energy (meV) | 20 K, Q 0 to 2 | 20 K, Q 2 to 4 | 20 K, Q 4 to 6 | 20 K, Q 6 to 8 | 20 K, Q 8 to 10 | 300 K, Q 2 to 10 |
| --- | --- | --- | --- | --- | --- | --- |
| 0.0 to 2.5 | 1.5 | 20.5 | 58.9 | 173.7 | 165.4 | 438.9 |
| 2.5 to 5.0 | 5.7 | 59.9 | 170.9 | 320.6 | 370.5 | 619.6 |
| 5.0 to 7.4 | 7.0 | 69.1 | 172.4 | 325.6 | 407.4 | 456.0 |
| 7.4 to 9.9 | 2.1 | 30.6 | 79.7 | 143.1 | 180.9 | 130.8 |
| 9.9 to 12.4 | 2.9 | 65.1 | 172.8 | 274.7 | 356.2 | 217.2 |
| 12.4 to 14.9 | 3.4 | 47.4 | 119.5 | 207.1 | 256.5 | 134.3 |
| 14.9 to 17.3 | 3.9 | 40.7 | 95.9 | 164.4 | 222.0 | 99.3 |
| 17.3 to 19.8 | 2.9 | 26.9 | 69.5 | 118.7 | 154.9 | 64.4 |
| 19.8 to 22.3 | 2.8 | 26.6 | 64.8 | 113.5 | 157.0 | 57.1 |
| 22.3 to 24.8 | 3.5 | 27.2 | 68.6 | 113.9 | 161.6 | 53.8 |
| 24.8 to 27.2 | 4.3 | 27.0 | 63.5 | 110.5 | 157.7 | 47.9 |
| 27.2 to 29.7 | 4.2 | 22.0 | 49.2 | 84.3 | 116.3 | 35.3 |
| 29.7 to 32.2 | 5.3 | 22.2 | 50.6 | 87.3 | 127.2 | 35.6 |
| 32.2 to 34.7 | 2.4 | 8.6 | 20.3 | 36.0 | 50.2 | 13.6 |
| 34.7 to 37.1 | 2.3 | 8.9 | 20.6 | 37.5 | 51.5 | 14.6 |
| 39.6 to 42.1 | 0.9 | 3.8 | 10.4 | 17.9 | 25.8 | 8.1 |
| 42.1 to 44.6 | 0.9 | 3.5 | 9.4 | 17.0 | 24.3 | 7.2 |
| 52.0 to 54.5 | 0.3 | 1.7 | 4.1 | 7.5 | 10.4 | 3.4 |
| 54.5 to 57.0 | 0.4 | 2.2 | 5.8 | 10.5 | 15.3 | 4.7 |
| 57.0 to 59.4 | 0.2 | 1.7 | 4.3 | 6.7 | 10.1 | 3.1 |
| 59.4 to 61.9 | 0.3 | 2.1 | 5.5 | 9.8 | 14.0 | 4.2 |
| 61.9 to 64.4 | 0.4 | 2.8 | 7.2 | 11.9 | 16.7 | 5.0 |
| 64.4 to 66.9 | 0.1 | 0.9 | 2.4 | 3.9 | 5.9 | 1.7 |
| 66.9 to 69.3 | 0.0 | 0.4 | 1.0 | 1.7 | 2.9 | 0.7 |
| 69.3 to 71.8 | 0.1 | 1.5 | 4.3 | 7.7 | 9.9 | 2.4 |
| 71.8 to 74.3 | 0.2 | 3.2 | 8.5 | 14.7 | 18.2 | 4.7 |
| 74.3 to 76.8 | 1.6 | 6.8 | 16.8 | 31.3 | 45.2 | 10.3 |
| 76.8 to 79.2 | 1.5 | 8.1 | 21.1 | 32.1 | 53.5 | 12.1 |
| 79.2 to 81.7 | 1.0 | 5.7 | 15.4 | 23.5 | 38.9 | 8.6 |
| 81.7 to 84.2 | 0.2 | 1.1 | 2.7 | 4.7 | 7.3 | 1.7 |
| 84.2 to 86.7 | 0.3 | 1.8 | 4.8 | 7.9 | 12.4 | 2.8 |
| 86.7 to 89.1 | 0.3 | 1.8 | 4.3 | 7.3 | 11.7 | 2.6 |
| 89.1 to 91.6 | 0.1 | 1.0 | 2.3 | 4.1 | 5.8 | 1.4 |
| 91.6 to 94.1 | 0.1 | 0.8 | 2.1 | 3.7 | 5.0 | 1.2 |
| 94.1 to 96.6 | 0.3 | 0.9 | 2.2 | 4.1 | 6.1 | 1.4 |

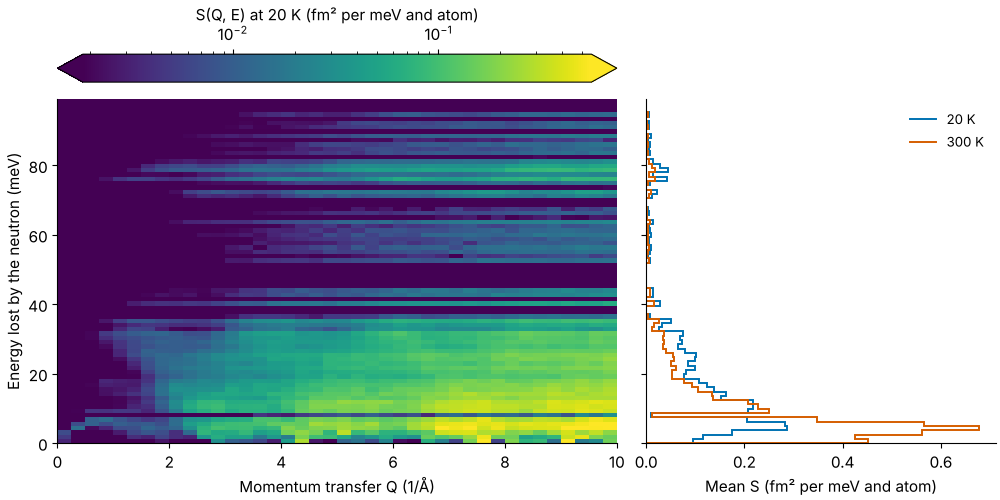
The coherent one-phonon scattering by a powder of ordering F2-1 at 20 K (left, on a logarithmic scale), and its mean over Q from 2 to 10 1/Å at two temperatures (right). The speckle comes from sampling 100 vectors in each shell of Q.

These are the peaks of the mean spectrum at 20 K. A peak is a bin, 1.24 meV wide, that stands over three combined standard errors above the dip between it and any higher one. The search starts after the first bin that lies wholly above 0.1 THz, and at most the ten highest are listed.

| Energy (meV) | THz | S (fm² per meV and atom) | Standard error of S over ten batches of directions |
| --- | --- | --- | --- |
| 4.3 | 1.05 | 0.2856 | ±0.0100 |
| 10.5 | 2.54 | 0.2178 | ±0.0040 |
| 14.2 | 3.44 | 0.1628 | ±0.0022 |
| 21.7 | 5.24 | 0.0991 | ±0.0012 |
| 25.4 | 6.14 | 0.1013 | ±0.0011 |
| 31.6 | 7.63 | 0.0744 | ±0.0013 |
| 35.3 | 8.53 | 0.0511 | ±0.0008 |
| 40.2 | 9.73 | 0.0290 | ±0.0007 |
| 76.1 | 18.41 | 0.0416 | ±0.0007 |
| 78.6 | 19.01 | 0.0436 | ±0.0007 |

### Ordering F2-6

The phonons are the learned potential's, from a supercell of 2880 atoms. In each of 40 shells of Q, 0.25 1/Å thick, 100 vectors were drawn at random. The table gives S(Q, E) in thousandths of fm² per meV and atom, averaged over ranges of Q in 1/Å. Empty rows are skipped. Below the optical modes the scattering comes from few of the vectors, and is the least sure. Warming fills the low modes, but its thermal factor also weakens every one-phonon line, so the warm spectrum can lie under the cold one at high energies.

| Energy (meV) | 20 K, Q 0 to 2 | 20 K, Q 2 to 4 | 20 K, Q 4 to 6 | 20 K, Q 6 to 8 | 20 K, Q 8 to 10 | 300 K, Q 2 to 10 |
| --- | --- | --- | --- | --- | --- | --- |
| 0.0 to 2.5 | 1.6 | 19.8 | 57.3 | 173.5 | 145.9 | 422.6 |
| 2.5 to 4.9 | 5.7 | 60.6 | 172.6 | 328.4 | 367.8 | 631.8 |
| 4.9 to 7.4 | 7.0 | 69.6 | 173.7 | 327.1 | 412.3 | 462.7 |
| 7.4 to 9.9 | 2.3 | 33.4 | 88.4 | 159.5 | 200.1 | 146.3 |
| 9.9 to 12.3 | 2.7 | 63.3 | 166.8 | 263.3 | 345.7 | 211.2 |
| 12.3 to 14.8 | 3.2 | 44.8 | 113.4 | 195.7 | 249.1 | 128.3 |
| 14.8 to 17.3 | 3.9 | 41.8 | 100.0 | 172.3 | 227.3 | 103.3 |
| 17.3 to 19.7 | 3.5 | 31.2 | 78.5 | 134.0 | 174.2 | 73.3 |
| 19.7 to 22.2 | 2.5 | 24.5 | 60.0 | 103.3 | 140.2 | 52.5 |
| 22.2 to 24.7 | 3.4 | 26.9 | 66.6 | 110.5 | 161.0 | 52.9 |
| 24.7 to 27.1 | 4.2 | 26.1 | 62.2 | 108.4 | 152.1 | 46.8 |
| 27.1 to 29.6 | 4.2 | 22.4 | 49.9 | 88.5 | 122.2 | 36.9 |
| 29.6 to 32.0 | 5.2 | 22.5 | 50.4 | 87.9 | 125.7 | 35.7 |
| 32.0 to 34.5 | 2.7 | 10.6 | 25.3 | 44.6 | 61.0 | 17.5 |
| 34.5 to 37.0 | 2.1 | 8.0 | 19.3 | 34.1 | 49.2 | 13.3 |
| 39.4 to 41.9 | 0.9 | 3.8 | 10.5 | 18.0 | 26.0 | 8.2 |
| 41.9 to 44.4 | 0.9 | 3.7 | 9.9 | 17.6 | 25.3 | 7.5 |
| 51.8 to 54.2 | 0.3 | 1.7 | 4.1 | 7.6 | 10.5 | 3.4 |
| 54.2 to 56.7 | 0.3 | 1.4 | 3.7 | 6.7 | 9.4 | 2.9 |
| 56.7 to 59.2 | 0.4 | 2.4 | 6.3 | 11.2 | 16.9 | 5.1 |
| 59.2 to 61.6 | 0.3 | 2.6 | 6.6 | 10.8 | 15.4 | 4.8 |
| 61.6 to 64.1 | 0.3 | 2.1 | 5.4 | 9.0 | 12.7 | 3.9 |
| 64.1 to 66.6 | 0.1 | 0.7 | 1.8 | 3.1 | 4.0 | 1.3 |
| 66.6 to 69.0 | 0.1 | 1.0 | 2.4 | 4.1 | 6.9 | 1.8 |
| 71.5 to 74.0 | 0.3 | 4.7 | 12.9 | 22.5 | 28.3 | 7.2 |
| 74.0 to 76.4 | 1.6 | 6.8 | 16.7 | 31.5 | 45.1 | 10.4 |
| 76.4 to 78.9 | 1.2 | 6.3 | 16.7 | 25.1 | 42.4 | 9.6 |
| 78.9 to 81.4 | 1.2 | 6.9 | 18.7 | 28.3 | 46.2 | 10.5 |
| 81.4 to 83.8 | 0.3 | 1.7 | 4.0 | 7.3 | 12.2 | 2.7 |
| 83.8 to 86.3 | 0.1 | 0.9 | 2.3 | 4.2 | 5.8 | 1.4 |
| 86.3 to 88.7 | 0.4 | 2.3 | 5.7 | 9.8 | 15.0 | 3.5 |
| 88.7 to 91.2 | 0.2 | 1.4 | 3.6 | 5.9 | 8.7 | 2.1 |
| 91.2 to 93.7 | 0.1 | 0.8 | 2.1 | 3.3 | 5.1 | 1.2 |
| 93.7 to 96.1 | 0.3 | 0.9 | 2.1 | 3.8 | 6.1 | 1.3 |

These are the peaks of the mean spectrum at 20 K. A peak is a bin, 1.23 meV wide, that stands over three combined standard errors above the dip between it and any higher one. The search starts after the first bin that lies wholly above 0.1 THz, and at most the ten highest are listed.

| Energy (meV) | THz | S (fm² per meV and atom) | Standard error of S over ten batches of directions |
| --- | --- | --- | --- |
| 4.3 | 1.04 | 0.2892 | ±0.0092 |
| 9.2 | 2.24 | 0.2325 | ±0.0057 |
| 21.6 | 5.22 | 0.0954 | ±0.0017 |
| 24.0 | 5.81 | 0.1017 | ±0.0017 |
| 31.4 | 7.60 | 0.0856 | ±0.0010 |
| 35.1 | 8.49 | 0.0525 | ±0.0008 |
| 40.1 | 9.69 | 0.0292 | ±0.0006 |
| 72.1 | 17.44 | 0.0304 | ±0.0006 |
| 75.8 | 18.33 | 0.0500 | ±0.0008 |
| 78.3 | 18.93 | 0.0450 | ±0.0006 |

### Ordering F2-8

The phonons are the learned potential's, from a supercell of 2880 atoms. In each of 40 shells of Q, 0.25 1/Å thick, 100 vectors were drawn at random. The table gives S(Q, E) in thousandths of fm² per meV and atom, averaged over ranges of Q in 1/Å. Empty rows are skipped. Below the optical modes the scattering comes from few of the vectors, and is the least sure. Warming fills the low modes, but its thermal factor also weakens every one-phonon line, so the warm spectrum can lie under the cold one at high energies.

| Energy (meV) | 20 K, Q 0 to 2 | 20 K, Q 2 to 4 | 20 K, Q 4 to 6 | 20 K, Q 6 to 8 | 20 K, Q 8 to 10 | 300 K, Q 2 to 10 |
| --- | --- | --- | --- | --- | --- | --- |
| 0.0 to 2.5 | 1.4 | 20.2 | 53.7 | 156.7 | 166.0 | 412.5 |
| 2.5 to 5.0 | 5.7 | 59.2 | 172.4 | 319.9 | 377.5 | 628.3 |
| 5.0 to 7.4 | 6.5 | 65.8 | 162.9 | 310.3 | 390.7 | 439.2 |
| 7.4 to 9.9 | 2.6 | 37.2 | 97.3 | 170.6 | 214.3 | 162.4 |
| 9.9 to 12.4 | 2.6 | 56.7 | 150.7 | 242.4 | 316.1 | 192.1 |
| 12.4 to 14.9 | 3.1 | 46.6 | 118.9 | 206.5 | 257.9 | 135.9 |
| 14.9 to 17.3 | 4.0 | 42.7 | 101.8 | 173.9 | 230.4 | 105.6 |
| 17.3 to 19.8 | 3.3 | 33.5 | 85.6 | 146.2 | 193.5 | 79.9 |
| 19.8 to 22.3 | 2.7 | 24.5 | 60.4 | 102.6 | 141.5 | 52.7 |
| 22.3 to 24.8 | 3.5 | 26.9 | 64.9 | 110.8 | 154.5 | 52.1 |
| 24.8 to 27.3 | 4.2 | 25.5 | 60.3 | 105.2 | 148.6 | 46.0 |
| 27.3 to 29.7 | 4.7 | 24.0 | 54.0 | 93.3 | 132.6 | 39.6 |
| 29.7 to 32.2 | 5.8 | 24.1 | 54.8 | 95.7 | 135.7 | 39.2 |
| 32.2 to 34.7 | 2.1 | 7.7 | 18.4 | 32.0 | 45.3 | 12.5 |
| 34.7 to 37.2 | 0.8 | 3.8 | 8.5 | 15.4 | 21.8 | 6.1 |
| 37.2 to 39.7 | 1.1 | 4.3 | 11.1 | 20.4 | 27.9 | 7.7 |
| 39.7 to 42.1 | 0.4 | 1.9 | 5.1 | 8.7 | 12.9 | 4.0 |
| 42.1 to 44.6 | 0.9 | 3.5 | 9.4 | 16.7 | 24.2 | 7.1 |
| 52.0 to 54.5 | 0.3 | 1.7 | 4.1 | 7.6 | 10.5 | 3.5 |
| 54.5 to 57.0 | 0.3 | 1.5 | 4.1 | 7.3 | 10.4 | 3.2 |
| 57.0 to 59.5 | 0.3 | 2.0 | 5.3 | 9.0 | 12.7 | 4.0 |
| 59.5 to 62.0 | 0.3 | 2.5 | 6.0 | 10.2 | 14.9 | 4.5 |
| 62.0 to 64.4 | 0.4 | 2.3 | 6.0 | 10.1 | 14.2 | 4.3 |
| 64.4 to 66.9 | 0.2 | 1.6 | 4.4 | 7.2 | 11.7 | 3.2 |
| 66.9 to 69.4 | 0.0 | 0.1 | 0.2 | 0.3 | 0.4 | 0.1 |
| 69.4 to 71.9 | 0.1 | 1.6 | 4.7 | 8.2 | 10.4 | 2.6 |
| 71.9 to 74.3 | 0.1 | 1.9 | 5.0 | 8.7 | 10.6 | 2.8 |
| 74.3 to 76.8 | 1.5 | 6.7 | 16.6 | 31.3 | 45.5 | 10.5 |
| 76.8 to 79.3 | 1.8 | 10.1 | 26.0 | 40.6 | 63.7 | 15.1 |
| 79.3 to 81.8 | 1.0 | 5.9 | 15.8 | 24.5 | 42.0 | 9.3 |
| 81.8 to 84.3 | 0.0 | 0.2 | 0.5 | 0.7 | 1.2 | 0.3 |
| 84.3 to 86.7 | 0.5 | 1.9 | 4.8 | 9.1 | 12.9 | 3.0 |
| 86.7 to 89.2 | 0.1 | 1.0 | 2.4 | 4.1 | 6.3 | 1.4 |
| 89.2 to 91.7 | 0.4 | 2.4 | 6.4 | 10.1 | 15.3 | 3.6 |
| 91.7 to 94.2 | 0.0 | 0.1 | 0.1 | 0.2 | 0.4 | 0.1 |
| 94.2 to 96.7 | 0.3 | 0.9 | 2.1 | 3.8 | 6.0 | 1.3 |

These are the peaks of the mean spectrum at 20 K. A peak is a bin, 1.24 meV wide, that stands over three combined standard errors above the dip between it and any higher one. The search starts after the first bin that lies wholly above 0.1 THz, and at most the ten highest are listed.

| Energy (meV) | THz | S (fm² per meV and atom) | Standard error of S over ten batches of directions |
| --- | --- | --- | --- |
| 4.3 | 1.05 | 0.2877 | ±0.0081 |
| 9.3 | 2.25 | 0.2108 | ±0.0041 |
| 21.7 | 5.24 | 0.0854 | ±0.0008 |
| 24.2 | 5.84 | 0.0979 | ±0.0013 |
| 29.1 | 7.04 | 0.0833 | ±0.0006 |
| 34.1 | 8.24 | 0.0310 | ±0.0005 |
| 36.6 | 8.84 | 0.0241 | ±0.0005 |
| 63.8 | 15.43 | 0.0163 | ±0.0003 |
| 76.2 | 18.43 | 0.0355 | ±0.0007 |
| 78.7 | 19.03 | 0.0500 | ±0.0003 |

### Limits

As a test, six supercells were drawn from the harmonic phonons' own distribution of displacements, with zero-point motion. This is the rms force that the harmonic constants miss in them, as a share of the whole, at the first of 100, 300 and 600 K where it passes 40%. The test's supercell is smaller than the phonons', and has harmonic constants of its own. A large share need not shift an element's mean frequency much.

| T (K) | All atoms of ordering F2-1 | F | Sb | Ta | Bi |
| --- | --- | --- | --- | --- | --- |
| 600 | 46% | 50% | 37% | 40% | 39% |

| T (K) | All atoms of ordering F2-6 | F | Sb | Ta | Bi |
| --- | --- | --- | --- | --- | --- |
| 600 | 45% | 50% | 32% | 38% | 38% |

| T (K) | All atoms of ordering F2-8 | F | Sb | Ta | Bi |
| --- | --- | --- | --- | --- | --- |
| 600 | 45% | 49% | 35% | 43% | 39% |

The bars cover the sampling alone. Incoherent scattering, absorption, scattering by several phonons and the modes' widths are left out, as is which Q and E an instrument can reach. With the force constants interpolated between the supercell's own wave vectors, ordering F2-1 has imaginary modes down to 0.17i THz, which are left out of any sum that meets them. At q = (−1/18, 1/9, 1/9) in the conventional cell's reciprocal axes, interpolation gives 0.17i THz, and a supercell that holds that wave vector gives 0.25 THz. So that mode is an artefact of the interpolation. With the force constants interpolated between the supercell's own wave vectors, ordering F2-6 has imaginary modes down to 0.16i THz, which are left out of any sum that meets them. At q = (−1/19, 2/19, 2/19) in the conventional cell's reciprocal axes, interpolation gives 0.16i THz, and a supercell that holds that wave vector gives 0.24 THz. So that mode is an artefact of the interpolation. With the force constants interpolated between the supercell's own wave vectors, ordering F2-8 has imaginary modes down to 0.16i THz, which are left out of any sum that meets them. At q = (−1/12, 1/12, 1/12) in the conventional cell's reciprocal axes, interpolation gives 0.15i THz, and a supercell that holds that wave vector gives 0.25 THz. So that mode is an artefact of the interpolation. In ordering F2-1 46% of the rms force at 600 K isn't harmonic, so its values at that temperature and above are rough. In ordering F2-6 45% of the rms force at 600 K isn't harmonic, so its values at that temperature and above are rough. In ordering F2-8 45% of the rms force at 600 K isn't harmonic, so its values at that temperature and above are rough. No separate long-range electric term is added to the phonons, so the splitting of longitudinal from transverse optical modes is missing at Γ and rough near it.

## Powder patterns and thermal motion of polymorph F2

DFT here is VASP in r²SCAN+rVV10.

The phonons here are calculated in the learned interatomic potential that was used for the structure search.

A powder pattern is how a laboratory would recognise the phase. The lines' places follow from the cell by Bragg's law, λ = 2d sin θ, and their strengths from the structure factor F = Σ f·exp(−2π² g·U·g)·exp(2πi g·r), summed over the atoms. Here g is the reciprocal vector of length 1/d, r an atom's place, U its tensor of mean square displacements, and f its scattering strength. For X-rays f starts at the atomic number and falls with sin θ/λ, and for neutrons it's a fixed length, which doesn't grow with the atomic number. Both come from standard tables for neutral, natural atoms. The wavelength is set to λ = 1.5406 Å (copper Kα₁) throughout.

Polymorph F2 is an ensemble of orderings. Patterns were simulated for ordering F2-1 (P1, 48 atoms), ordering F2-6 (P1, 48 atoms) and ordering F2-8 (P1, 48 atoms), which stand for 65%, 20% and 15% of its weight at 300 K, each for itself and for any uncalculated orderings that are assigned to it. The drawn pattern is their sum with those weights. Each is a periodic ordering, so disorder within a crystal isn't included.

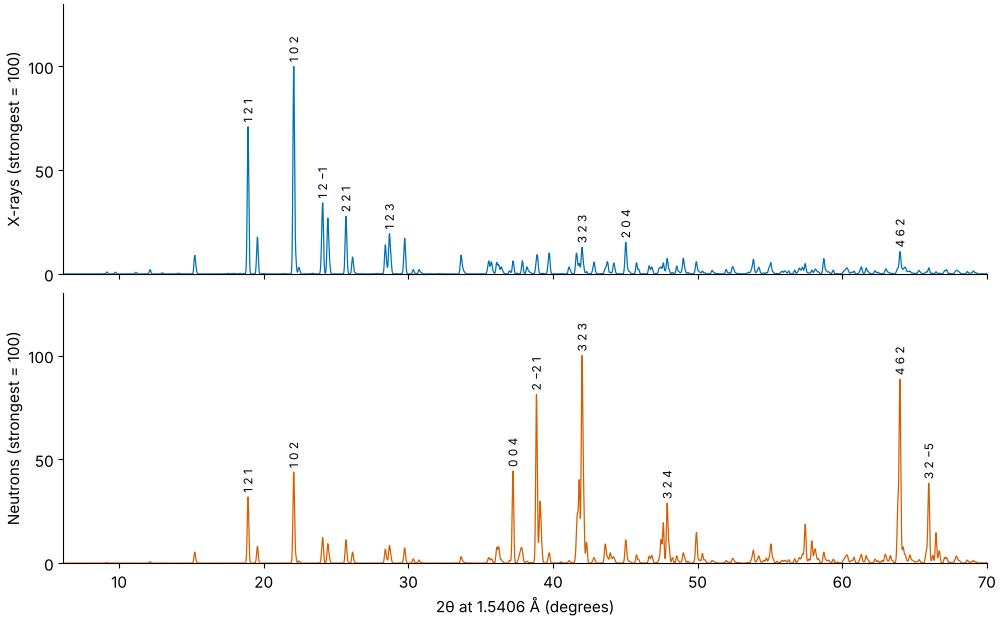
The calculated powder pattern of ordering F2-1, ordering F2-6 and ordering F2-8, added by their weights as separate crystallites, for X-rays (top) and neutrons (bottom). Lines are given a full width of 0.12°, and some strong peaks are labelled, in the conventional cell of ordering F2-1, by the reflection that adds the most at their top.

### Ordering F2-1

DFT's static cell, in P1, has a = 7.591, b = 9.812 and c = 10.032 Å, with α = 70.8°, β = 83.9° and γ = 71.2°. The thermal strain comes from the learned potential's phonons in twelve strained cells. To first order it is the elastic compliance times Σ E·γ/V, where E is a mode's energy with its zero-point part, γ its Grüneisen tensor and V the volume. At 300 K that gives 1.51%, 2.61% and 1.61% along a, b and c. The cell then has a = 7.705, b = 10.068 and c = 10.193 Å, with α = 71.3°, β = 84.0° and γ = 71.0°, which is 6.0% larger in volume. The fractional coordinates are left as DFT's.

#### Thermal motion

An atom of mass m has U = Σ E·e·e*/(m·ω²), averaged over the mesh's wave vectors and summed over the branches, where E is a mode's energy with its zero-point part and e the atom's part of its eigenvector. These come from the learned potential's harmonic phonons, on a mesh of 8×6×6. A finite mesh misses a little of the longest waves' motion. At 300 K the distinct sites have the following, in Å², with B = 8π²U for the mean.

| Element and Wyckoff letter | x | y | z | Least U | Middle | Greatest | Mean U | B |
| --- | --- | --- | --- | --- | --- | --- | --- | --- |
| F a | 0.6953 | 0.2665 | 0.3896 | 0.0182 | 0.0278 | 0.0295 | 0.0252 | 1.99 |
| F a | 0.0953 | 0.8469 | 0.8813 | 0.0117 | 0.0205 | 0.0283 | 0.0201 | 1.59 |
| F a | 0.6955 | 0.8851 | 0.6114 | 0.0183 | 0.0280 | 0.0296 | 0.0253 | 2.00 |
| F a | 0.3024 | 0.0540 | 0.8679 | 0.0184 | 0.0272 | 0.0358 | 0.0271 | 2.14 |
| F a | 0.9073 | 0.0635 | 0.6211 | 0.0132 | 0.0310 | 0.0369 | 0.0270 | 2.13 |
| F a | 0.9065 | 0.9822 | 0.3783 | 0.0135 | 0.0312 | 0.0372 | 0.0273 | 2.16 |
| F a | 0.1150 | 0.1738 | 0.3732 | 0.0177 | 0.0328 | 0.0344 | 0.0283 | 2.23 |
| F a | 0.4995 | 0.7517 | 0.8712 | 0.0178 | 0.0346 | 0.0371 | 0.0298 | 2.35 |
| F a | 0.1159 | 0.7685 | 0.6262 | 0.0177 | 0.0332 | 0.0337 | 0.0282 | 2.23 |
| F a | 0.5234 | 0.0777 | 0.3816 | 0.0117 | 0.0294 | 0.0301 | 0.0237 | 1.87 |
| F a | 0.3070 | 0.9636 | 0.6294 | 0.0185 | 0.0286 | 0.0308 | 0.0260 | 2.05 |
| F a | 0.5209 | 0.1593 | 0.6170 | 0.0118 | 0.0269 | 0.0289 | 0.0225 | 1.78 |
| F a | 0.9046 | 0.6553 | 0.8785 | 0.0166 | 0.0301 | 0.0333 | 0.0266 | 2.10 |
| F a | 0.6970 | 0.9624 | 0.8677 | 0.0146 | 0.0330 | 0.0387 | 0.0288 | 2.27 |
| F a | 0.3100 | 0.2911 | 0.1318 | 0.0185 | 0.0289 | 0.0369 | 0.0281 | 2.22 |
| F a | 0.7132 | 0.1965 | 0.1247 | 0.0148 | 0.0320 | 0.0373 | 0.0281 | 2.22 |
| F a | 0.3105 | 0.8830 | 0.3729 | 0.0186 | 0.0309 | 0.0313 | 0.0269 | 2.13 |
| F a | 0.9124 | 0.3869 | 0.1132 | 0.0153 | 0.0294 | 0.0327 | 0.0258 | 2.04 |
| F a | 0.0923 | 0.1090 | 0.1172 | 0.0123 | 0.0206 | 0.0277 | 0.0202 | 1.59 |
| F a | 0.4962 | 0.9976 | 0.1287 | 0.0179 | 0.0356 | 0.0367 | 0.0301 | 2.37 |
| F a | 0.7099 | 0.7718 | 0.3821 | 0.0183 | 0.0281 | 0.0292 | 0.0252 | 1.99 |
| F a | 0.0922 | 0.3412 | 0.8848 | 0.0124 | 0.0206 | 0.0263 | 0.0198 | 1.56 |
| F a | 0.7098 | 0.3689 | 0.6209 | 0.0183 | 0.0277 | 0.0296 | 0.0252 | 1.99 |
| F a | 0.3065 | 0.5546 | 0.8689 | 0.0183 | 0.0294 | 0.0383 | 0.0287 | 2.26 |
| F a | 0.9157 | 0.5649 | 0.6356 | 0.0131 | 0.0322 | 0.0379 | 0.0277 | 2.19 |
| F a | 0.9160 | 0.4730 | 0.3676 | 0.0129 | 0.0321 | 0.0380 | 0.0277 | 2.18 |
| F a | 0.1123 | 0.6700 | 0.3774 | 0.0174 | 0.0319 | 0.0353 | 0.0282 | 2.23 |
| F a | 0.4948 | 0.2516 | 0.8703 | 0.0176 | 0.0330 | 0.0364 | 0.0290 | 2.29 |
| F a | 0.1128 | 0.2689 | 0.6248 | 0.0176 | 0.0327 | 0.0343 | 0.0282 | 2.23 |
| F a | 0.5148 | 0.5774 | 0.3860 | 0.0114 | 0.0293 | 0.0301 | 0.0236 | 1.87 |
| F a | 0.3101 | 0.4607 | 0.6285 | 0.0185 | 0.0290 | 0.0313 | 0.0262 | 2.07 |
| F a | 0.5185 | 0.6614 | 0.6191 | 0.0113 | 0.0311 | 0.0326 | 0.0250 | 1.97 |
| F a | 0.9084 | 0.1551 | 0.8890 | 0.0154 | 0.0282 | 0.0319 | 0.0252 | 1.99 |
| F a | 0.7109 | 0.4451 | 0.8795 | 0.0145 | 0.0318 | 0.0376 | 0.0280 | 2.21 |
| F a | 0.3010 | 0.7897 | 0.1351 | 0.0185 | 0.0272 | 0.0371 | 0.0276 | 2.18 |
| F a | 0.6921 | 0.6902 | 0.1323 | 0.0145 | 0.0329 | 0.0391 | 0.0288 | 2.28 |
| F a | 0.3079 | 0.3788 | 0.3753 | 0.0185 | 0.0269 | 0.0308 | 0.0254 | 2.00 |
| F a | 0.9053 | 0.8889 | 0.1234 | 0.0167 | 0.0290 | 0.0321 | 0.0259 | 2.05 |
| F a | 0.0954 | 0.6020 | 0.1195 | 0.0117 | 0.0204 | 0.0266 | 0.0196 | 1.55 |
| F a | 0.4977 | 0.4955 | 0.1339 | 0.0174 | 0.0320 | 0.0367 | 0.0287 | 2.27 |
| Sb a | 0.8797 | 0.2791 | 0.0010 | 0.0116 | 0.0133 | 0.0185 | 0.0145 | 1.14 |
| Ta a | 0.7428 | 0.0639 | 0.5000 | 0.0113 | 0.0135 | 0.0173 | 0.0140 | 1.11 |
| Bi a | 0.3098 | 0.7578 | 0.7485 | 0.0108 | 0.0163 | 0.0175 | 0.0149 | 1.17 |
| Bi a | 0.3126 | 0.0874 | 0.2539 | 0.0112 | 0.0165 | 0.0174 | 0.0150 | 1.19 |
| Bi a | 0.8633 | 0.7824 | 0.0010 | 0.0115 | 0.0132 | 0.0187 | 0.0145 | 1.14 |
| Bi a | 0.3106 | 0.2551 | 0.7452 | 0.0113 | 0.0163 | 0.0173 | 0.0150 | 1.18 |
| Bi a | 0.7484 | 0.5606 | 0.5015 | 0.0111 | 0.0123 | 0.0172 | 0.0135 | 1.07 |
| Bi a | 0.3072 | 0.5839 | 0.2556 | 0.0108 | 0.0161 | 0.0175 | 0.0148 | 1.17 |

| T (K) | Mean U of F | Mean U of Sb | Mean U of Ta | Mean U of Bi |
| --- | --- | --- | --- | --- |
| 0 | 0.0052 | 0.0015 | 0.0013 | 0.0013 |
| 100 | 0.0102 | 0.0051 | 0.0048 | 0.0050 |
| 200 | 0.0180 | 0.0097 | 0.0094 | 0.0098 |
| 300 | 0.0262 | 0.0145 | 0.0140 | 0.0146 |
| 400 | 0.0346 | 0.0192 | 0.0186 | 0.0194 |
| 600 | 0.0514 | 0.0288 | 0.0279 | 0.0291 |
| 900 | 0.0769 | 0.0431 | 0.0418 | 0.0437 |

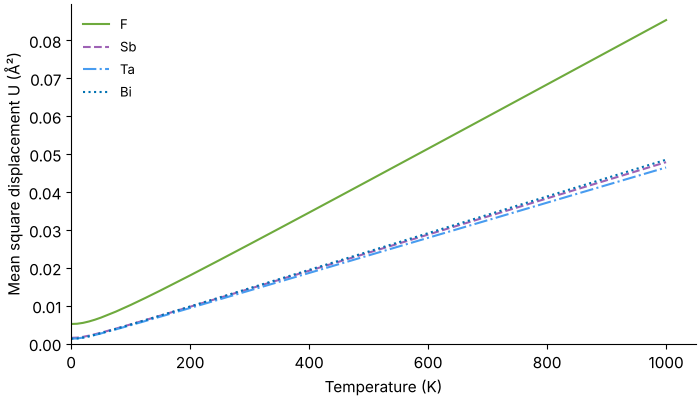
The harmonic mean square displacement along one direction in ordering F2-1, averaged over directions and over each element's atoms. What remains at 0 K is zero-point motion.

#### The strongest X-ray line, worked through

For 1 0 −2, d = 4.0242 Å, so 2θ = 22.07° and sin θ/λ = 0.1242 per Å. Each element's sum is over its atoms in the calculated cell of 48, and holds their phases and thermal factors.

| Element | f (electrons) | Sum, real part | Imaginary part |
| --- | --- | --- | --- |
| F | 7.96 | 0.397 | −0.644 |
| Sb | 45.71 | 0.708 | −0.684 |
| Ta | 67.07 | −0.044 | −0.983 |
| Bi | 76.53 | 2.015 | −5.401 |

Adding f times each sum gives |F| = 548.4 electrons. The line's strength is |F|² times the number of equivalent reflections, 2, times the Lorentz and polarisation factor (1 + cos²2θ)/(sin²θ·cos θ) = 51.7. Neutrons have the same form without the factor 1 + cos²2θ.

#### Lines

From 2θ = 3.1° to 70°, 232 distinct reflections reach 1% of the strongest for X-rays or for neutrons. These are the 150 strongest. Reflections that overlap are listed apart.

| h k l | d (Å) | 2θ (°) | Equivalents | X-ray F (electrons) | X-ray strength (strongest = 100) | Neutron F (fm) | Neutron strength (strongest = 100) |
| --- | --- | --- | --- | --- | --- | --- | --- |
| 1 0 0 | 7.2834 | 12.14 | 2 | 63.3 | 4.5 | 6.7 | 1.2 |
| 1 0 −1 | 5.8155 | 15.22 | 2 | 111.2 | 8.8 | 15.8 | 4.3 |
| 1 0 1 | 5.8128 | 15.23 | 2 | 111.5 | 8.9 | 15.7 | 4.3 |
| 0 2 1 | 4.6891 | 18.91 | 2 | 376.2 | 64.8 | 45.5 | 23.5 |
| 1 2 1 | 4.6880 | 18.91 | 2 | 376.9 | 65.0 | 45.7 | 23.8 |
| 0 2 0 | 4.5309 | 19.58 | 2 | 202.5 | 17.5 | 24.4 | 6.4 |
| 1 2 0 | 4.5305 | 19.58 | 2 | 201.5 | 17.3 | 24.1 | 6.2 |
| 1 0 −2 | 4.0242 | 22.07 | 2 | 548.4 | 100.0 | 64.6 | 35.2 |
| 1 0 2 | 4.0225 | 22.08 | 2 | 548.2 | 99.8 | 64.5 | 35.1 |
| 0 2 2 | 3.9618 | 22.42 | 2 | 105.9 | 3.6 | 10.6 | 0.9 |
| 1 2 2 | 3.9607 | 22.43 | 2 | 105.1 | 3.6 | 10.4 | 0.9 |
| 1 2 −1 | 3.6910 | 24.09 | 2 | 363.9 | 36.7 | 38.5 | 10.6 |
| 0 2 −1 | 3.6909 | 24.09 | 2 | 363.3 | 36.5 | 38.2 | 10.4 |
| 2 0 0 | 3.6417 | 24.42 | 2 | 472.1 | 60.0 | 49.2 | 16.8 |
| −1 2 1 | 3.4677 | 25.67 | 2 | 341.9 | 28.3 | 37.8 | 9.0 |
| 2 2 1 | 3.4664 | 25.68 | 2 | 341.5 | 28.2 | 37.6 | 8.9 |
| 2 0 −1 | 3.4078 | 26.13 | 2 | 188.5 | 8.3 | 27.2 | 4.5 |
| 2 0 1 | 3.4068 | 26.14 | 2 | 187.5 | 8.2 | 26.5 | 4.3 |
| −1 2 2 | 3.1407 | 28.39 | 2 | 286.8 | 16.1 | 34.2 | 6.1 |
| 2 2 2 | 3.1391 | 28.41 | 2 | 286.6 | 16.0 | 34.6 | 6.2 |
| 0 2 3 | 3.1098 | 28.68 | 2 | 345.0 | 22.8 | 39.3 | 7.9 |
| 1 2 3 | 3.1091 | 28.69 | 2 | 345.3 | 22.8 | 39.9 | 8.1 |
| 2 2 −1 | 3.0002 | 29.75 | 2 | 308.9 | 16.9 | 35.2 | 5.9 |
| 1 −2 1 | 3.0000 | 29.76 | 2 | 309.2 | 16.9 | 35.5 | 6.0 |
| −1 2 3 | 2.6626 | 33.63 | 2 | 281.0 | 10.7 | 27.6 | 2.9 |
| 2 2 3 | 2.6612 | 33.65 | 2 | 282.4 | 10.8 | 28.4 | 3.1 |
| 2 2 −2 | 2.5219 | 35.57 | 2 | 238.5 | 6.8 | 25.3 | 2.2 |
| 1 −2 2 | 2.5215 | 35.58 | 2 | 240.7 | 7.0 | 26.0 | 2.3 |
| −2 2 1 | 2.5115 | 35.72 | 2 | 195.1 | 4.5 | 19.4 | 1.3 |
| 3 2 1 | 2.5106 | 35.73 | 2 | 195.0 | 4.5 | 20.1 | 1.4 |
| 1 4 1 | 2.5092 | 35.76 | 2 | 153.6 | 2.8 | 18.0 | 1.1 |
| 2 −2 0 | 2.4861 | 36.10 | 2 | 222.8 | 5.8 | 43.2 | 6.2 |
| 3 2 0 | 2.4857 | 36.10 | 2 | 220.6 | 5.7 | 43.8 | 6.4 |
| 1 4 2 | 2.4760 | 36.25 | 2 | 243.5 | 6.8 | 56.9 | 10.7 |
| 0 2 4 | 2.4651 | 36.42 | 2 | 194.8 | 4.3 | 23.3 | 1.8 |
| 1 2 4 | 2.4647 | 36.42 | 2 | 195.4 | 4.4 | 23.5 | 1.8 |
| 3 0 0 | 2.4278 | 37.00 | 2 | 185.6 | 3.8 | 28.5 | 2.6 |
| 0 0 4 | 2.4133 | 37.23 | 2 | 256.4 | 7.2 | 143.1 | 64.3 |
| 2 0 −3 | 2.4119 | 37.25 | 2 | 157.2 | 2.7 | 17.7 | 1.0 |
| 2 0 3 | 2.4108 | 37.27 | 2 | 157.4 | 2.7 | 17.6 | 1.0 |
| 1 4 0 | 2.3836 | 37.71 | 2 | 14.9 | 0.0 | 49.1 | 7.4 |
| −2 2 2 | 2.3786 | 37.79 | 2 | 23.1 | 0.1 | 44.9 | 6.2 |
| 3 2 2 | 2.3775 | 37.81 | 2 | 23.0 | 0.1 | 44.5 | 6.0 |
| 0 4 1 | 2.3726 | 37.89 | 2 | 252.4 | 6.7 | 28.4 | 2.5 |
| 2 4 1 | 2.3722 | 37.90 | 2 | 252.3 | 6.7 | 28.6 | 2.5 |
| 3 0 −1 | 2.3547 | 38.19 | 2 | 199.6 | 4.1 | 17.8 | 1.0 |
| 3 0 1 | 2.3542 | 38.20 | 2 | 199.3 | 4.1 | 17.4 | 0.9 |
| 3 2 −1 | 2.3156 | 38.86 | 2 | 146.8 | 2.1 | 145.0 | 61.1 |
| 2 −2 1 | 2.3155 | 38.86 | 2 | 146.5 | 2.1 | 145.7 | 61.7 |
| 1 2 −3 | 2.3116 | 38.93 | 2 | 307.1 | 9.3 | 28.7 | 2.4 |
| 0 2 −3 | 2.3114 | 38.93 | 2 | 307.8 | 9.3 | 29.2 | 2.5 |
| 1 4 3 | 2.3011 | 39.11 | 2 | 64.3 | 0.4 | 131.9 | 50.0 |
| 0 4 0 | 2.2654 | 39.76 | 2 | 340.5 | 10.9 | 39.3 | 4.3 |
| 2 4 0 | 2.2653 | 39.76 | 2 | 340.0 | 10.9 | 38.5 | 4.1 |
| 0 4 3 | 2.1945 | 41.10 | 2 | 213.1 | 4.0 | 20.8 | 1.1 |
| 2 4 3 | 2.1939 | 41.11 | 2 | 213.6 | 4.0 | 21.9 | 1.3 |
| 3 0 −2 | 2.1693 | 41.60 | 2 | 346.6 | 10.2 | 46.5 | 5.6 |
| 3 0 2 | 2.1685 | 41.61 | 2 | 346.1 | 10.2 | 46.1 | 5.5 |
| 1 4 −1 | 2.1584 | 41.82 | 2 | 396.3 | 13.2 | 183.5 | 85.8 |
| −2 2 3 | 2.1496 | 42.00 | 2 | 436.1 | 15.8 | 198.8 | 100.0 |
| 3 2 3 | 2.1484 | 42.02 | 2 | 436.3 | 15.8 | 198.7 | 99.8 |
| 2 2 −3 | 2.1090 | 42.84 | 2 | 297.4 | 7.0 | 32.7 | 2.6 |
| 1 −2 3 | 2.1086 | 42.85 | 2 | 296.2 | 7.0 | 32.2 | 2.5 |
| 3 2 −2 | 2.0734 | 43.62 | 2 | 115.7 | 1.0 | 52.6 | 6.6 |
| 2 −2 2 | 2.0730 | 43.63 | 2 | 115.0 | 1.0 | 52.8 | 6.6 |
| 0 4 −1 | 2.0694 | 43.71 | 2 | 207.3 | 3.3 | 30.1 | 2.1 |
| 2 4 −1 | 2.0694 | 43.71 | 2 | 206.2 | 3.2 | 29.8 | 2.1 |
| −1 4 1 | 2.0665 | 43.77 | 2 | 240.2 | 4.4 | 22.8 | 1.2 |
| 3 4 1 | 2.0660 | 43.78 | 2 | 238.5 | 4.3 | 22.2 | 1.2 |
| 1 4 4 | 2.0582 | 43.96 | 2 | 155.5 | 1.8 | 64.4 | 9.7 |
| −1 4 2 | 2.0480 | 44.19 | 2 | 273.1 | 5.5 | 31.8 | 2.3 |
| 3 4 2 | 2.0472 | 44.21 | 2 | 274.1 | 5.6 | 32.3 | 2.4 |
| 2 0 −4 | 2.0121 | 45.02 | 2 | 404.5 | 11.7 | 56.3 | 7.1 |
| 0 2 5 | 2.0114 | 45.04 | 2 | 287.2 | 5.9 | 37.7 | 3.2 |
| 2 0 4 | 2.0113 | 45.04 | 2 | 404.3 | 11.6 | 56.5 | 7.1 |
| 1 2 5 | 2.0111 | 45.04 | 2 | 287.9 | 5.9 | 37.9 | 3.2 |
| 0 4 4 | 1.9809 | 45.77 | 2 | 309.2 | 6.6 | 41.7 | 3.8 |
| 2 4 4 | 1.9804 | 45.78 | 2 | 310.1 | 6.6 | 42.7 | 4.0 |
| −1 4 3 | 1.9457 | 46.64 | 2 | 272.3 | 4.9 | 39.9 | 3.4 |
| 3 4 3 | 1.9449 | 46.66 | 2 | 272.3 | 4.9 | 39.8 | 3.3 |
| 3 0 −3 | 1.9385 | 46.83 | 2 | 208.9 | 2.8 | 36.7 | 2.8 |
| 3 0 3 | 1.9376 | 46.85 | 2 | 207.4 | 2.8 | 35.3 | 2.6 |
| −3 2 1 | 1.9187 | 47.34 | 2 | 238.0 | 3.6 | 31.4 | 2.0 |
| 4 2 1 | 1.9182 | 47.35 | 2 | 239.6 | 3.6 | 32.6 | 2.2 |
| 1 4 −2 | 1.9077 | 47.63 | 2 | 441.3 | 12.2 | 141.7 | 40.9 |
| −2 2 4 | 1.8982 | 47.88 | 2 | 388.4 | 9.3 | 120.4 | 29.2 |
| 3 2 4 | 1.8971 | 47.91 | 2 | 388.0 | 9.3 | 120.9 | 29.4 |
| −1 2 5 | 1.8738 | 48.55 | 2 | 280.0 | 4.7 | 42.4 | 3.5 |
| 2 2 5 | 1.8731 | 48.57 | 2 | 279.2 | 4.7 | 42.2 | 3.5 |
| −3 2 2 | 1.8575 | 49.00 | 2 | 328.9 | 6.4 | 44.7 | 3.9 |
| 1 −4 1 | 1.8568 | 49.02 | 2 | 242.6 | 3.5 | 26.5 | 1.4 |
| 4 2 2 | 1.8568 | 49.02 | 2 | 326.7 | 6.3 | 44.1 | 3.8 |
| 3 4 −1 | 1.8567 | 49.02 | 2 | 241.5 | 3.4 | 26.4 | 1.3 |
| 3 2 −3 | 1.8252 | 49.93 | 2 | 271.9 | 4.2 | 79.1 | 11.8 |
| 2 −2 3 | 1.8247 | 49.94 | 2 | 271.5 | 4.2 | 78.6 | 11.6 |
| 4 0 0 | 1.8209 | 50.05 | 2 | 241.3 | 3.3 | 32.0 | 1.9 |
| 1 4 5 | 1.8115 | 50.33 | 2 | 235.8 | 3.1 | 72.7 | 9.8 |
| 0 4 5 | 1.7582 | 51.97 | 2 | 233.6 | 2.8 | 27.2 | 1.3 |
| 2 4 5 | 1.7577 | 51.98 | 2 | 233.7 | 2.8 | 26.9 | 1.3 |
| −2 4 1 | 1.7450 | 52.39 | 2 | 263.4 | 3.5 | 31.6 | 1.7 |
| 4 4 1 | 1.7445 | 52.41 | 2 | 262.9 | 3.5 | 32.1 | 1.8 |
| 4 0 −2 | 1.7039 | 53.75 | 2 | 231.5 | 2.6 | 35.8 | 2.1 |
| 4 0 2 | 1.7034 | 53.77 | 2 | 232.5 | 2.6 | 36.0 | 2.2 |
| 4 2 −2 | 1.7008 | 53.86 | 2 | 289.2 | 4.0 | 39.3 | 2.6 |
| 3 −2 2 | 1.7005 | 53.87 | 2 | 291.2 | 4.0 | 39.6 | 2.6 |
| 3 4 −2 | 1.6900 | 54.23 | 2 | 275.9 | 3.6 | 43.3 | 3.1 |
| 1 −4 2 | 1.6899 | 54.24 | 2 | 274.9 | 3.5 | 43.2 | 3.1 |
| 1 4 −3 | 1.6752 | 54.75 | 2 | 190.2 | 1.7 | 56.6 | 5.2 |
| −2 4 3 | 1.6705 | 54.92 | 2 | 264.9 | 3.2 | 34.8 | 1.9 |
| 4 4 3 | 1.6697 | 54.95 | 2 | 263.1 | 3.1 | 34.3 | 1.9 |
| 1 6 2 | 1.6669 | 55.05 | 2 | 259.9 | 3.0 | 36.9 | 2.2 |
| 2 6 2 | 1.6668 | 55.05 | 2 | 258.9 | 3.0 | 36.3 | 2.1 |
| −2 2 5 | 1.6664 | 55.07 | 2 | 226.5 | 2.3 | 62.6 | 6.3 |
| 3 2 5 | 1.6655 | 55.10 | 2 | 227.4 | 2.3 | 63.1 | 6.4 |
| 2 −4 1 | 1.6131 | 57.05 | 2 | 253.6 | 2.7 | 36.5 | 2.0 |
| 4 4 −1 | 1.6131 | 57.05 | 2 | 252.3 | 2.6 | 36.3 | 2.0 |
| 1 2 −5 | 1.6080 | 57.25 | 2 | 283.9 | 3.3 | 43.4 | 2.8 |
| 0 2 −5 | 1.6079 | 57.25 | 2 | 283.9 | 3.3 | 44.2 | 2.9 |
| −1 2 6 | 1.6036 | 57.42 | 2 | 241.3 | 2.4 | 37.3 | 2.1 |
| 2 2 6 | 1.6031 | 57.44 | 2 | 241.4 | 2.4 | 37.3 | 2.1 |
| 3 2 −4 | 1.6029 | 57.45 | 2 | 300.2 | 3.7 | 102.2 | 15.6 |
| 2 −2 4 | 1.6024 | 57.46 | 2 | 301.9 | 3.7 | 102.2 | 15.6 |
| 1 4 6 | 1.5914 | 57.90 | 2 | 354.9 | 5.1 | 125.7 | 23.4 |
| 4 0 −3 | 1.5850 | 58.15 | 2 | 200.3 | 1.6 | 40.3 | 2.4 |
| 1 0 −6 | 1.5712 | 58.72 | 2 | 381.6 | 5.7 | 44.5 | 2.9 |
| 1 0 6 | 1.5708 | 58.73 | 2 | 381.2 | 5.7 | 44.4 | 2.9 |
| 2 2 −5 | 1.5350 | 60.24 | 2 | 249.3 | 2.3 | 44.1 | 2.7 |
| 1 −2 5 | 1.5347 | 60.25 | 2 | 249.7 | 2.3 | 44.1 | 2.7 |
| 4 −2 0 | 1.5327 | 60.34 | 2 | 294.5 | 3.2 | 50.0 | 3.5 |
| 5 2 0 | 1.5325 | 60.35 | 2 | 291.0 | 3.1 | 48.0 | 3.2 |
| 3 4 −3 | 1.5220 | 60.81 | 2 | 218.2 | 1.7 | 46.4 | 3.0 |
| 1 −4 3 | 1.5218 | 60.82 | 2 | 218.6 | 1.7 | 45.9 | 2.9 |
| 0 6 0 | 1.5103 | 61.33 | 2 | 308.7 | 3.4 | 47.2 | 3.0 |
| 3 6 0 | 1.5102 | 61.34 | 2 | 307.4 | 3.3 | 47.0 | 3.0 |
| 0 6 4 | 1.5032 | 61.65 | 2 | 313.0 | 3.4 | 49.5 | 3.3 |
| 3 6 4 | 1.5028 | 61.67 | 2 | 312.7 | 3.4 | 49.6 | 3.3 |
| 1 4 −4 | 1.4754 | 62.94 | 2 | 92.1 | 0.3 | 61.6 | 5.0 |
| −2 2 6 | 1.4678 | 63.31 | 2 | 59.0 | 0.1 | 50.1 | 3.2 |
| 3 2 6 | 1.4671 | 63.35 | 2 | 60.1 | 0.1 | 50.1 | 3.2 |
| 5 0 0 | 1.4567 | 63.85 | 2 | 410.4 | 5.4 | 212.1 | 57.5 |
| −1 6 2 | 1.4542 | 63.97 | 2 | 482.0 | 7.5 | 220.4 | 61.9 |
| 4 6 2 | 1.4538 | 63.99 | 2 | 480.8 | 7.4 | 220.1 | 61.7 |
| 2 4 −4 | 1.4461 | 64.37 | 2 | 294.6 | 2.8 | 49.0 | 3.0 |
| 0 4 −4 | 1.4460 | 64.38 | 2 | 293.5 | 2.7 | 48.3 | 2.9 |
| 5 0 −1 | 1.4405 | 64.65 | 2 | 182.2 | 1.0 | 43.9 | 2.4 |
| 5 0 1 | 1.4403 | 64.66 | 2 | 182.7 | 1.1 | 44.4 | 2.5 |
| 3 2 −5 | 1.4146 | 65.99 | 2 | 329.1 | 3.3 | 173.1 | 36.5 |
| 2 −2 5 | 1.4142 | 66.01 | 2 | 328.9 | 3.3 | 173.8 | 36.8 |
| 1 4 7 | 1.4052 | 66.49 | 2 | 305.5 | 2.8 | 163.5 | 32.3 |
| −1 2 7 | 1.3943 | 67.07 | 2 | 215.1 | 1.3 | 44.7 | 2.4 |

### Ordering F2-6

DFT's static cell, in P1, has a = 7.581, b = 9.811 and c = 10.010 Å, with α = 71.1°, β = 84.0° and γ = 71.1°. The thermal strain comes from the learned potential's phonons in twelve strained cells. To first order it is the elastic compliance times Σ E·γ/V, where E is a mode's energy with its zero-point part, γ its Grüneisen tensor and V the volume. At 300 K that gives 1.49%, 2.59% and 1.60% along a, b and c. The cell then has a = 7.693, b = 10.066 and c = 10.170 Å, with α = 71.6°, β = 84.1° and γ = 70.9°, which is 6.0% larger in volume. The fractional coordinates are left as DFT's.

#### Thermal motion

An atom of mass m has U = Σ E·e·e*/(m·ω²), averaged over the mesh's wave vectors and summed over the branches, where E is a mode's energy with its zero-point part and e the atom's part of its eigenvector. These come from the learned potential's harmonic phonons, on a mesh of 8×6×6. A finite mesh misses a little of the longest waves' motion. At 300 K the distinct sites have the following, in Å², with B = 8π²U for the mean.

| Element and Wyckoff letter | x | y | z | Least U | Middle | Greatest | Mean U | B |
| --- | --- | --- | --- | --- | --- | --- | --- | --- |
| F a | 0.7102 | 0.2722 | 0.3766 | 0.0177 | 0.0281 | 0.0292 | 0.0250 | 1.97 |
| F a | 0.0967 | 0.8461 | 0.8833 | 0.0118 | 0.0202 | 0.0267 | 0.0195 | 1.54 |
| F a | 0.7112 | 0.8721 | 0.6200 | 0.0176 | 0.0276 | 0.0290 | 0.0248 | 1.95 |
| F a | 0.3064 | 0.0547 | 0.8673 | 0.0177 | 0.0265 | 0.0366 | 0.0270 | 2.13 |
| F a | 0.9157 | 0.0690 | 0.6328 | 0.0129 | 0.0320 | 0.0368 | 0.0273 | 2.15 |
| F a | 0.9152 | 0.9746 | 0.3649 | 0.0129 | 0.0325 | 0.0370 | 0.0275 | 2.17 |
| F a | 0.1133 | 0.1723 | 0.3761 | 0.0171 | 0.0324 | 0.0352 | 0.0282 | 2.23 |
| F a | 0.5029 | 0.7501 | 0.8674 | 0.0174 | 0.0353 | 0.0360 | 0.0295 | 2.33 |
| F a | 0.1131 | 0.7715 | 0.6242 | 0.0174 | 0.0321 | 0.0343 | 0.0279 | 2.21 |
| F a | 0.5171 | 0.0765 | 0.3818 | 0.0113 | 0.0301 | 0.0313 | 0.0242 | 1.91 |
| F a | 0.3162 | 0.9606 | 0.6253 | 0.0184 | 0.0288 | 0.0307 | 0.0260 | 2.05 |
| F a | 0.5176 | 0.1660 | 0.6162 | 0.0113 | 0.0287 | 0.0302 | 0.0234 | 1.85 |
| F a | 0.9046 | 0.6549 | 0.8798 | 0.0164 | 0.0295 | 0.0329 | 0.0263 | 2.07 |
| F a | 0.6953 | 0.9632 | 0.8690 | 0.0147 | 0.0329 | 0.0389 | 0.0288 | 2.28 |
| F a | 0.3060 | 0.2900 | 0.1331 | 0.0181 | 0.0276 | 0.0373 | 0.0277 | 2.19 |
| F a | 0.7028 | 0.1992 | 0.1210 | 0.0148 | 0.0319 | 0.0366 | 0.0278 | 2.19 |
| F a | 0.3079 | 0.8812 | 0.3707 | 0.0182 | 0.0278 | 0.0312 | 0.0257 | 2.03 |
| F a | 0.9158 | 0.3848 | 0.1116 | 0.0158 | 0.0282 | 0.0349 | 0.0263 | 2.08 |
| F a | 0.0907 | 0.1099 | 0.1165 | 0.0118 | 0.0206 | 0.0262 | 0.0196 | 1.55 |
| F a | 0.4978 | 0.9969 | 0.1303 | 0.0173 | 0.0348 | 0.0366 | 0.0296 | 2.34 |
| F a | 0.7028 | 0.7626 | 0.3875 | 0.0178 | 0.0279 | 0.0286 | 0.0248 | 1.96 |
| F a | 0.0869 | 0.3443 | 0.8804 | 0.0119 | 0.0207 | 0.0276 | 0.0200 | 1.58 |
| F a | 0.7037 | 0.3809 | 0.6171 | 0.0178 | 0.0285 | 0.0289 | 0.0250 | 1.98 |
| F a | 0.3045 | 0.5577 | 0.8679 | 0.0184 | 0.0287 | 0.0370 | 0.0280 | 2.21 |
| F a | 0.8991 | 0.5664 | 0.6245 | 0.0126 | 0.0319 | 0.0381 | 0.0275 | 2.17 |
| F a | 0.9003 | 0.4795 | 0.3799 | 0.0126 | 0.0311 | 0.0381 | 0.0273 | 2.16 |
| F a | 0.1150 | 0.6737 | 0.3780 | 0.0174 | 0.0332 | 0.0335 | 0.0280 | 2.21 |
| F a | 0.4901 | 0.2562 | 0.8720 | 0.0173 | 0.0320 | 0.0367 | 0.0287 | 2.26 |
| F a | 0.1144 | 0.2653 | 0.6241 | 0.0171 | 0.0332 | 0.0342 | 0.0282 | 2.22 |
| F a | 0.5201 | 0.5750 | 0.3895 | 0.0114 | 0.0284 | 0.0298 | 0.0232 | 1.83 |
| F a | 0.3031 | 0.4642 | 0.6299 | 0.0177 | 0.0293 | 0.0302 | 0.0258 | 2.03 |
| F a | 0.5201 | 0.6588 | 0.6156 | 0.0115 | 0.0296 | 0.0309 | 0.0240 | 1.90 |
| F a | 0.9147 | 0.1538 | 0.8891 | 0.0157 | 0.0277 | 0.0352 | 0.0262 | 2.07 |
| F a | 0.7011 | 0.4476 | 0.8793 | 0.0148 | 0.0320 | 0.0381 | 0.0283 | 2.24 |
| F a | 0.3046 | 0.7877 | 0.1333 | 0.0179 | 0.0276 | 0.0364 | 0.0273 | 2.16 |
| F a | 0.6914 | 0.6898 | 0.1316 | 0.0147 | 0.0335 | 0.0403 | 0.0295 | 2.33 |
| F a | 0.3122 | 0.3801 | 0.3773 | 0.0179 | 0.0295 | 0.0309 | 0.0261 | 2.06 |
| F a | 0.9045 | 0.8913 | 0.1233 | 0.0162 | 0.0295 | 0.0333 | 0.0264 | 2.08 |
| F a | 0.0918 | 0.6024 | 0.1232 | 0.0118 | 0.0201 | 0.0281 | 0.0200 | 1.58 |
| F a | 0.4962 | 0.4950 | 0.1336 | 0.0176 | 0.0318 | 0.0363 | 0.0286 | 2.26 |
| Sb a | 0.7323 | 0.5645 | 0.5019 | 0.0108 | 0.0122 | 0.0171 | 0.0134 | 1.05 |
| Ta a | 0.8652 | 0.2828 | 0.9995 | 0.0114 | 0.0136 | 0.0184 | 0.0144 | 1.14 |
| Bi a | 0.3072 | 0.7601 | 0.7470 | 0.0109 | 0.0160 | 0.0176 | 0.0148 | 1.17 |
| Bi a | 0.7477 | 0.0632 | 0.4993 | 0.0110 | 0.0121 | 0.0166 | 0.0133 | 1.05 |
| Bi a | 0.3052 | 0.0861 | 0.2520 | 0.0109 | 0.0158 | 0.0171 | 0.0146 | 1.15 |
| Bi a | 0.8616 | 0.7837 | 0.0018 | 0.0116 | 0.0136 | 0.0181 | 0.0144 | 1.14 |
| Bi a | 0.3043 | 0.2590 | 0.7470 | 0.0109 | 0.0160 | 0.0165 | 0.0145 | 1.14 |
| Bi a | 0.3060 | 0.5847 | 0.2560 | 0.0109 | 0.0163 | 0.0168 | 0.0146 | 1.16 |

| T (K) | Mean U of F | Mean U of Sb | Mean U of Ta | Mean U of Bi |
| --- | --- | --- | --- | --- |
| 0 | 0.0052 | 0.0014 | 0.0013 | 0.0013 |
| 100 | 0.0102 | 0.0047 | 0.0050 | 0.0049 |
| 200 | 0.0179 | 0.0090 | 0.0097 | 0.0096 |
| 300 | 0.0261 | 0.0134 | 0.0144 | 0.0144 |
| 400 | 0.0345 | 0.0177 | 0.0192 | 0.0191 |
| 600 | 0.0513 | 0.0266 | 0.0288 | 0.0286 |
| 900 | 0.0766 | 0.0398 | 0.0431 | 0.0429 |

#### The strongest X-ray line, worked through

For 1 0 −2, d = 4.0203 Å, so 2θ = 22.09° and sin θ/λ = 0.1244 per Å. Each element's sum is over its atoms in the calculated cell of 48, and holds their phases and thermal factors.

| Element | f (electrons) | Sum, real part | Imaginary part |
| --- | --- | --- | --- |
| F | 7.96 | 0.347 | −0.568 |
| Sb | 45.70 | −0.132 | −0.976 |
| Ta | 67.07 | 0.657 | −0.733 |
| Bi | 76.52 | 1.936 | −5.449 |

Adding f times each sum gives |F| = 548.8 electrons. The line's strength is |F|² times the number of equivalent reflections, 2, times the Lorentz and polarisation factor (1 + cos²2θ)/(sin²θ·cos θ) = 51.6. Neutrons have the same form without the factor 1 + cos²2θ.

#### Lines

From 2θ = 3.1° to 70°, 229 distinct reflections reach 1% of the strongest for X-rays or for neutrons. These are the 150 strongest. Reflections that overlap are listed apart.

| h k l | d (Å) | 2θ (°) | Equivalents | X-ray F (electrons) | X-ray strength (strongest = 100) | Neutron F (fm) | Neutron strength (strongest = 100) |
| --- | --- | --- | --- | --- | --- | --- | --- |
| 1 0 0 | 7.2698 | 12.16 | 2 | 60.8 | 4.2 | 6.4 | 1.1 |
| 1 0 −1 | 5.8068 | 15.25 | 2 | 111.6 | 8.9 | 15.4 | 4.1 |
| 1 0 1 | 5.8063 | 15.25 | 2 | 112.1 | 9.0 | 15.4 | 4.1 |
| 1 2 1 | 4.6822 | 18.94 | 2 | 384.1 | 67.4 | 45.5 | 23.7 |
| 0 2 1 | 4.6817 | 18.94 | 2 | 383.2 | 67.0 | 45.4 | 23.5 |
| 1 2 0 | 4.5375 | 19.55 | 2 | 196.0 | 16.4 | 24.2 | 6.3 |
| 0 2 0 | 4.5369 | 19.55 | 2 | 196.5 | 16.5 | 24.3 | 6.3 |
| 1 0 −2 | 4.0203 | 22.09 | 2 | 548.8 | 100.0 | 64.2 | 34.9 |
| 1 0 2 | 4.0200 | 22.09 | 2 | 548.4 | 99.8 | 64.1 | 34.8 |
| 1 2 2 | 3.9487 | 22.50 | 2 | 99.5 | 3.2 | 9.7 | 0.8 |
| 0 2 2 | 3.9485 | 22.50 | 2 | 100.8 | 3.2 | 10.0 | 0.8 |
| 1 2 −1 | 3.7011 | 24.03 | 2 | 360.2 | 36.1 | 38.3 | 10.6 |
| 0 2 −1 | 3.7007 | 24.03 | 2 | 361.1 | 36.3 | 38.5 | 10.7 |
| 2 0 0 | 3.6349 | 24.47 | 2 | 475.4 | 60.6 | 49.5 | 17.0 |
| 2 2 1 | 3.4617 | 25.71 | 2 | 330.4 | 26.4 | 38.6 | 9.4 |
| −1 2 1 | 3.4611 | 25.72 | 2 | 331.0 | 26.5 | 38.4 | 9.3 |
| 2 0 −1 | 3.4017 | 26.18 | 2 | 183.9 | 7.9 | 26.5 | 4.3 |
| 2 0 1 | 3.4015 | 26.18 | 2 | 183.6 | 7.8 | 26.0 | 4.1 |
| 2 2 2 | 3.1316 | 28.48 | 2 | 280.0 | 15.2 | 34.5 | 6.2 |
| −1 2 2 | 3.1313 | 28.48 | 2 | 278.8 | 15.1 | 34.0 | 6.0 |
| 1 2 3 | 3.0989 | 28.79 | 2 | 344.2 | 22.5 | 40.9 | 8.5 |
| 0 2 3 | 3.0989 | 28.79 | 2 | 344.9 | 22.6 | 40.8 | 8.5 |
| 2 2 −1 | 3.0038 | 29.72 | 2 | 328.3 | 19.1 | 35.8 | 6.1 |
| 1 −2 1 | 3.0032 | 29.72 | 2 | 327.3 | 19.0 | 35.8 | 6.2 |
| 2 2 3 | 2.6540 | 33.74 | 2 | 301.6 | 12.3 | 28.9 | 3.2 |
| −1 2 3 | 2.6539 | 33.75 | 2 | 301.8 | 12.3 | 29.4 | 3.3 |
| 2 2 −2 | 2.5259 | 35.51 | 2 | 234.6 | 6.6 | 26.5 | 2.4 |
| 1 −2 2 | 2.5254 | 35.52 | 2 | 237.4 | 6.8 | 27.5 | 2.6 |
| 1 4 1 | 2.5100 | 35.74 | 2 | 188.2 | 4.2 | 15.2 | 0.8 |
| 3 2 1 | 2.5069 | 35.79 | 2 | 228.1 | 6.2 | 18.8 | 1.2 |
| −2 2 1 | 2.5065 | 35.80 | 2 | 227.2 | 6.1 | 19.1 | 1.2 |
| 3 2 0 | 2.4839 | 36.13 | 2 | 217.5 | 5.5 | 43.6 | 6.3 |
| 2 −2 0 | 2.4835 | 36.14 | 2 | 217.8 | 5.5 | 43.9 | 6.4 |
| 1 4 2 | 2.4727 | 36.30 | 2 | 251.7 | 7.3 | 57.9 | 11.1 |
| 1 2 4 | 2.4573 | 36.54 | 2 | 184.9 | 3.9 | 19.9 | 1.3 |
| 0 2 4 | 2.4573 | 36.54 | 2 | 182.2 | 3.8 | 19.1 | 1.2 |
| 3 0 0 | 2.4233 | 37.07 | 2 | 178.3 | 3.5 | 28.1 | 2.5 |
| 0 0 4 | 2.4125 | 37.24 | 2 | 256.9 | 7.2 | 143.0 | 64.5 |
| 2 0 −3 | 2.4090 | 37.30 | 2 | 157.5 | 2.7 | 17.7 | 1.0 |
| 2 0 3 | 2.4088 | 37.30 | 2 | 159.0 | 2.7 | 17.8 | 1.0 |
| 1 4 0 | 2.3878 | 37.64 | 2 | 4.1 | 0.0 | 51.9 | 8.3 |
| 2 4 1 | 2.3727 | 37.89 | 2 | 210.2 | 4.6 | 23.4 | 1.7 |
| 3 2 2 | 2.3726 | 37.89 | 2 | 3.3 | 0.0 | 43.1 | 5.7 |
| 0 4 1 | 2.3724 | 37.89 | 2 | 209.3 | 4.6 | 23.0 | 1.6 |
| −2 2 2 | 2.3723 | 37.89 | 2 | 4.6 | 0.0 | 43.1 | 5.7 |
| 3 0 −1 | 2.3504 | 38.26 | 2 | 197.9 | 4.0 | 17.5 | 0.9 |
| 3 0 1 | 2.3502 | 38.26 | 2 | 197.6 | 4.0 | 17.0 | 0.9 |
| 1 2 −3 | 2.3168 | 38.84 | 2 | 315.2 | 9.9 | 29.8 | 2.6 |
| 0 2 −3 | 2.3167 | 38.84 | 2 | 314.6 | 9.8 | 30.3 | 2.7 |
| 3 2 −1 | 2.3156 | 38.86 | 2 | 130.8 | 1.7 | 146.6 | 62.8 |
| 2 −2 1 | 2.3151 | 38.87 | 2 | 130.3 | 1.7 | 146.6 | 62.8 |
| 1 4 3 | 2.2951 | 39.22 | 2 | 22.0 | 0.0 | 133.4 | 51.1 |
| 2 4 0 | 2.2687 | 39.70 | 2 | 349.5 | 11.5 | 39.2 | 4.3 |
| 0 4 0 | 2.2684 | 39.70 | 2 | 350.4 | 11.6 | 40.1 | 4.5 |
| 2 4 3 | 2.1887 | 41.21 | 2 | 240.0 | 5.0 | 22.4 | 1.3 |
| 0 4 3 | 2.1885 | 41.22 | 2 | 241.2 | 5.1 | 23.1 | 1.4 |
| 3 0 −2 | 2.1656 | 41.67 | 2 | 353.5 | 10.6 | 47.6 | 5.8 |
| 3 0 2 | 2.1654 | 41.68 | 2 | 352.3 | 10.5 | 47.2 | 5.7 |
| 1 4 −1 | 2.1641 | 41.70 | 2 | 352.1 | 10.5 | 178.7 | 82.2 |
| 3 2 3 | 2.1435 | 42.12 | 2 | 415.0 | 14.3 | 198.8 | 100.0 |
| −2 2 3 | 2.1434 | 42.12 | 2 | 415.0 | 14.3 | 198.3 | 99.5 |
| 2 2 −3 | 2.1123 | 42.77 | 2 | 283.6 | 6.4 | 31.8 | 2.5 |
| 1 −2 3 | 2.1120 | 42.78 | 2 | 283.9 | 6.4 | 31.6 | 2.5 |
| 3 2 −2 | 2.0743 | 43.60 | 2 | 119.2 | 1.1 | 52.7 | 6.6 |
| 2 4 −1 | 2.0743 | 43.60 | 2 | 232.8 | 4.2 | 30.5 | 2.2 |
| 0 4 −1 | 2.0741 | 43.60 | 2 | 233.5 | 4.2 | 30.2 | 2.2 |
| 2 −2 2 | 2.0739 | 43.61 | 2 | 120.3 | 1.1 | 52.7 | 6.6 |
| 3 4 1 | 2.0656 | 43.79 | 2 | 259.0 | 5.1 | 26.5 | 1.7 |
| −1 4 1 | 2.0652 | 43.80 | 2 | 261.2 | 5.2 | 27.4 | 1.8 |
| 1 4 4 | 2.0514 | 44.11 | 2 | 145.1 | 1.6 | 64.1 | 9.6 |
| 3 4 2 | 2.0447 | 44.26 | 2 | 283.7 | 6.0 | 31.1 | 2.2 |
| −1 4 2 | 2.0443 | 44.27 | 2 | 283.5 | 6.0 | 30.8 | 2.2 |
| 2 0 −4 | 2.0102 | 45.06 | 2 | 407.6 | 11.8 | 56.3 | 7.1 |
| 2 0 4 | 2.0100 | 45.07 | 2 | 407.4 | 11.8 | 57.0 | 7.3 |
| 0 2 5 | 2.0058 | 45.17 | 2 | 295.6 | 6.2 | 38.9 | 3.4 |
| 1 2 5 | 2.0058 | 45.17 | 2 | 296.4 | 6.2 | 39.2 | 3.4 |
| 2 4 4 | 1.9744 | 45.93 | 2 | 323.8 | 7.1 | 45.6 | 4.5 |
| 0 4 4 | 1.9743 | 45.93 | 2 | 323.6 | 7.1 | 45.1 | 4.4 |
| 3 4 3 | 1.9407 | 46.77 | 2 | 244.6 | 3.9 | 38.2 | 3.1 |
| −1 4 3 | 1.9405 | 46.78 | 2 | 242.4 | 3.8 | 37.3 | 2.9 |
| 3 0 −3 | 1.9356 | 46.90 | 2 | 203.4 | 2.7 | 34.9 | 2.6 |
| 3 0 3 | 1.9354 | 46.91 | 2 | 203.7 | 2.7 | 34.1 | 2.4 |
| 4 2 1 | 1.9152 | 47.43 | 2 | 206.2 | 2.7 | 29.8 | 1.8 |
| −3 2 1 | 1.9149 | 47.44 | 2 | 206.3 | 2.7 | 29.5 | 1.8 |
| 1 4 −2 | 1.9135 | 47.48 | 2 | 452.4 | 12.9 | 145.6 | 43.6 |
| 3 2 4 | 1.8928 | 48.03 | 2 | 378.4 | 8.8 | 118.6 | 28.3 |
| −2 2 4 | 1.8927 | 48.03 | 2 | 377.2 | 8.8 | 118.5 | 28.3 |
| −1 2 5 | 1.8686 | 48.69 | 2 | 268.6 | 4.3 | 40.5 | 3.2 |
| 2 2 5 | 1.8686 | 48.69 | 2 | 266.7 | 4.2 | 39.6 | 3.1 |
| 3 4 −1 | 1.8597 | 48.94 | 2 | 215.6 | 2.7 | 24.6 | 1.2 |
| 1 −4 1 | 1.8593 | 48.95 | 2 | 216.2 | 2.8 | 25.3 | 1.2 |
| 4 2 2 | 1.8532 | 49.12 | 2 | 325.4 | 6.2 | 47.6 | 4.4 |
| −3 2 2 | 1.8531 | 49.13 | 2 | 325.2 | 6.2 | 47.4 | 4.4 |
| 3 2 −3 | 1.8264 | 49.89 | 2 | 302.2 | 5.2 | 81.0 | 12.4 |
| 2 −2 3 | 1.8261 | 49.90 | 2 | 300.3 | 5.1 | 80.8 | 12.3 |
| 4 2 −1 | 1.8257 | 49.91 | 2 | 236.8 | 3.2 | 32.5 | 2.0 |
| 3 −2 1 | 1.8254 | 49.92 | 2 | 235.6 | 3.1 | 32.4 | 2.0 |
| 4 0 0 | 1.8175 | 50.15 | 2 | 250.8 | 3.5 | 33.7 | 2.1 |
| 1 4 5 | 1.8052 | 50.52 | 2 | 264.9 | 3.9 | 73.4 | 10.0 |
| 4 4 1 | 1.7435 | 52.44 | 2 | 245.8 | 3.0 | 29.1 | 1.5 |
| −2 4 1 | 1.7432 | 52.45 | 2 | 244.6 | 3.0 | 28.8 | 1.4 |
| 4 0 −2 | 1.7008 | 53.86 | 2 | 223.2 | 2.4 | 34.8 | 2.0 |
| 4 0 2 | 1.7007 | 53.86 | 2 | 224.1 | 2.4 | 34.7 | 2.0 |
| 4 2 −2 | 1.7003 | 53.88 | 2 | 282.6 | 3.8 | 35.6 | 2.1 |
| 3 −2 2 | 1.6999 | 53.89 | 2 | 283.8 | 3.8 | 35.2 | 2.1 |
| 3 4 −2 | 1.6933 | 54.12 | 2 | 286.9 | 3.9 | 46.1 | 3.5 |
| 1 −4 2 | 1.6930 | 54.13 | 2 | 286.2 | 3.8 | 46.1 | 3.5 |
| 1 4 −3 | 1.6802 | 54.57 | 2 | 219.6 | 2.2 | 57.2 | 5.3 |
| 4 4 3 | 1.6664 | 55.06 | 2 | 271.1 | 3.3 | 36.0 | 2.1 |
| 2 6 2 | 1.6664 | 55.06 | 2 | 258.3 | 3.0 | 36.1 | 2.1 |
| 1 6 2 | 1.6663 | 55.07 | 2 | 258.1 | 3.0 | 35.9 | 2.1 |
| −2 4 3 | 1.6662 | 55.07 | 2 | 272.2 | 3.3 | 36.1 | 2.1 |
| −2 2 5 | 1.6619 | 55.23 | 2 | 258.2 | 3.0 | 65.6 | 6.9 |
| 3 2 5 | 1.6619 | 55.23 | 2 | 258.0 | 3.0 | 65.7 | 6.9 |
| 3 4 5 | 1.6168 | 56.90 | 2 | 247.8 | 2.6 | 35.8 | 2.0 |
| −1 4 5 | 1.6167 | 56.91 | 2 | 248.2 | 2.6 | 36.0 | 2.0 |
| 4 4 −1 | 1.6143 | 57.00 | 2 | 259.2 | 2.8 | 37.2 | 2.1 |
| 2 −4 1 | 1.6140 | 57.01 | 2 | 262.0 | 2.9 | 38.1 | 2.2 |
| 1 2 −5 | 1.6106 | 57.15 | 2 | 279.9 | 3.2 | 43.4 | 2.9 |
| 0 2 −5 | 1.6105 | 57.15 | 2 | 281.0 | 3.3 | 43.8 | 2.9 |
| 3 2 −4 | 1.6041 | 57.40 | 2 | 293.6 | 3.5 | 99.5 | 14.9 |
| 2 −2 4 | 1.6038 | 57.41 | 2 | 296.6 | 3.6 | 100.4 | 15.2 |
| 1 4 6 | 1.5859 | 58.12 | 2 | 367.1 | 5.4 | 128.9 | 24.6 |
| 1 0 −6 | 1.5704 | 58.75 | 2 | 384.2 | 5.8 | 46.0 | 3.1 |
| 1 0 6 | 1.5703 | 58.75 | 2 | 383.4 | 5.7 | 45.9 | 3.1 |
| 2 2 −5 | 1.5370 | 60.16 | 2 | 267.1 | 2.6 | 46.5 | 3.0 |
| 1 −2 5 | 1.5368 | 60.16 | 2 | 264.7 | 2.6 | 45.5 | 2.9 |
| 5 2 0 | 1.5304 | 60.44 | 2 | 287.1 | 3.0 | 45.0 | 2.8 |
| 4 −2 0 | 1.5302 | 60.45 | 2 | 288.2 | 3.0 | 45.5 | 2.9 |
| 3 4 −3 | 1.5253 | 60.67 | 2 | 230.8 | 1.9 | 44.8 | 2.8 |
| 1 −4 3 | 1.5251 | 60.68 | 2 | 231.8 | 1.9 | 43.8 | 2.7 |
| 3 6 0 | 1.5125 | 61.23 | 2 | 307.9 | 3.4 | 49.2 | 3.3 |
| 0 6 0 | 1.5123 | 61.24 | 2 | 308.4 | 3.4 | 48.6 | 3.2 |
| 3 6 4 | 1.4997 | 61.81 | 2 | 309.2 | 3.3 | 46.4 | 2.9 |
| 0 6 4 | 1.4996 | 61.82 | 2 | 308.7 | 3.3 | 46.7 | 2.9 |
| 1 4 −4 | 1.4796 | 62.75 | 2 | 88.3 | 0.3 | 62.3 | 5.1 |
| −2 2 6 | 1.4641 | 63.49 | 2 | 64.9 | 0.1 | 50.2 | 3.3 |
| 3 2 6 | 1.4641 | 63.49 | 2 | 67.0 | 0.1 | 50.4 | 3.3 |
| 5 0 0 | 1.4540 | 63.98 | 2 | 402.2 | 5.2 | 210.5 | 56.8 |
| 4 6 2 | 1.4531 | 64.02 | 2 | 479.1 | 7.4 | 219.4 | 61.6 |
| −1 6 2 | 1.4529 | 64.04 | 2 | 479.5 | 7.4 | 219.6 | 61.7 |
| 2 4 −4 | 1.4500 | 64.18 | 2 | 300.3 | 2.9 | 48.8 | 3.0 |
| 0 4 −4 | 1.4498 | 64.19 | 2 | 298.9 | 2.9 | 47.7 | 2.9 |
| 5 0 −1 | 1.4378 | 64.79 | 2 | 186.8 | 1.1 | 47.4 | 2.8 |
| 5 0 1 | 1.4377 | 64.79 | 2 | 186.6 | 1.1 | 47.0 | 2.8 |
| 3 2 −5 | 1.4157 | 65.93 | 2 | 308.9 | 2.9 | 173.3 | 36.9 |
| 2 −2 5 | 1.4155 | 65.94 | 2 | 310.3 | 2.9 | 174.2 | 37.2 |
| 1 4 7 | 1.4005 | 66.73 | 2 | 267.8 | 2.1 | 159.2 | 30.6 |
| −1 2 7 | 1.3912 | 67.24 | 2 | 232.2 | 1.6 | 46.2 | 2.5 |
| 2 2 7 | 1.3911 | 67.25 | 2 | 233.0 | 1.6 | 47.4 | 2.7 |

### Ordering F2-8

DFT's static cell, in P1, has a = 7.552, b = 9.830 and c = 10.011 Å, with α = 71.0°, β = 84.4° and γ = 71.1°. The thermal strain comes from the learned potential's phonons in twelve strained cells. To first order it is the elastic compliance times Σ E·γ/V, where E is a mode's energy with its zero-point part, γ its Grüneisen tensor and V the volume. At 300 K that gives 1.57%, 2.60% and 1.60% along a, b and c. The cell then has a = 7.671, b = 10.085 and c = 10.171 Å, with α = 71.5°, β = 84.4° and γ = 70.9°, which is 6.0% larger in volume. The fractional coordinates are left as DFT's.

#### Thermal motion

An atom of mass m has U = Σ E·e·e*/(m·ω²), averaged over the mesh's wave vectors and summed over the branches, where E is a mode's energy with its zero-point part and e the atom's part of its eigenvector. These come from the learned potential's harmonic phonons, on a mesh of 8×6×6. A finite mesh misses a little of the longest waves' motion. At 300 K the distinct sites have the following, in Å², with B = 8π²U for the mean.

| Element and Wyckoff letter | x | y | z | Least U | Middle | Greatest | Mean U | B |
| --- | --- | --- | --- | --- | --- | --- | --- | --- |
| F a | 0.7037 | 0.2720 | 0.3756 | 0.0171 | 0.0276 | 0.0296 | 0.0248 | 1.96 |
| F a | 0.0923 | 0.8471 | 0.8803 | 0.0116 | 0.0206 | 0.0264 | 0.0195 | 1.54 |
| F a | 0.7025 | 0.8734 | 0.6191 | 0.0172 | 0.0273 | 0.0277 | 0.0241 | 1.90 |
| F a | 0.3085 | 0.0549 | 0.8684 | 0.0185 | 0.0258 | 0.0360 | 0.0268 | 2.11 |
| F a | 0.9145 | 0.0694 | 0.6295 | 0.0133 | 0.0323 | 0.0356 | 0.0271 | 2.14 |
| F a | 0.9078 | 0.9739 | 0.3648 | 0.0132 | 0.0324 | 0.0343 | 0.0266 | 2.10 |
| F a | 0.1238 | 0.1680 | 0.3714 | 0.0175 | 0.0288 | 0.0344 | 0.0269 | 2.12 |
| F a | 0.4982 | 0.7508 | 0.8701 | 0.0168 | 0.0352 | 0.0365 | 0.0295 | 2.33 |
| F a | 0.1100 | 0.7733 | 0.6211 | 0.0167 | 0.0333 | 0.0350 | 0.0283 | 2.24 |
| F a | 0.5076 | 0.0755 | 0.3752 | 0.0114 | 0.0299 | 0.0314 | 0.0242 | 1.91 |
| F a | 0.3089 | 0.9640 | 0.6277 | 0.0184 | 0.0279 | 0.0304 | 0.0256 | 2.02 |
| F a | 0.5124 | 0.1658 | 0.6139 | 0.0116 | 0.0274 | 0.0297 | 0.0229 | 1.81 |
| F a | 0.8984 | 0.6558 | 0.8784 | 0.0162 | 0.0293 | 0.0330 | 0.0262 | 2.07 |
| F a | 0.6938 | 0.9653 | 0.8646 | 0.0144 | 0.0336 | 0.0414 | 0.0298 | 2.35 |
| F a | 0.3079 | 0.2806 | 0.1423 | 0.0175 | 0.0252 | 0.0385 | 0.0271 | 2.14 |
| F a | 0.7082 | 0.1985 | 0.1247 | 0.0149 | 0.0321 | 0.0363 | 0.0278 | 2.19 |
| F a | 0.3069 | 0.8929 | 0.3641 | 0.0177 | 0.0259 | 0.0319 | 0.0252 | 1.99 |
| F a | 0.9179 | 0.3876 | 0.1132 | 0.0155 | 0.0279 | 0.0340 | 0.0258 | 2.04 |
| F a | 0.0993 | 0.1102 | 0.1279 | 0.0118 | 0.0205 | 0.0267 | 0.0197 | 1.55 |
| F a | 0.4826 | 0.0039 | 0.1350 | 0.0176 | 0.0303 | 0.0371 | 0.0283 | 2.24 |
| F a | 0.7109 | 0.7705 | 0.3815 | 0.0177 | 0.0282 | 0.0289 | 0.0249 | 1.97 |
| F a | 0.0928 | 0.3422 | 0.8861 | 0.0121 | 0.0200 | 0.0263 | 0.0195 | 1.54 |
| F a | 0.7087 | 0.3712 | 0.6231 | 0.0177 | 0.0276 | 0.0300 | 0.0251 | 1.98 |
| F a | 0.3007 | 0.5586 | 0.8662 | 0.0184 | 0.0289 | 0.0381 | 0.0285 | 2.25 |
| F a | 0.9153 | 0.5650 | 0.6390 | 0.0127 | 0.0319 | 0.0365 | 0.0270 | 2.14 |
| F a | 0.9140 | 0.4703 | 0.3682 | 0.0129 | 0.0324 | 0.0369 | 0.0274 | 2.16 |
| F a | 0.1102 | 0.6715 | 0.3761 | 0.0171 | 0.0320 | 0.0363 | 0.0285 | 2.25 |
| F a | 0.4963 | 0.2557 | 0.8722 | 0.0170 | 0.0329 | 0.0364 | 0.0288 | 2.27 |
| F a | 0.1084 | 0.2707 | 0.6277 | 0.0167 | 0.0324 | 0.0343 | 0.0278 | 2.20 |
| F a | 0.5149 | 0.5776 | 0.3851 | 0.0111 | 0.0303 | 0.0323 | 0.0246 | 1.94 |
| F a | 0.3087 | 0.4618 | 0.6287 | 0.0185 | 0.0284 | 0.0301 | 0.0257 | 2.03 |
| F a | 0.5167 | 0.6629 | 0.6178 | 0.0113 | 0.0303 | 0.0328 | 0.0248 | 1.96 |
| F a | 0.9234 | 0.1508 | 0.8969 | 0.0156 | 0.0270 | 0.0345 | 0.0257 | 2.03 |
| F a | 0.7032 | 0.4449 | 0.8808 | 0.0149 | 0.0320 | 0.0358 | 0.0276 | 2.18 |
| F a | 0.2987 | 0.7880 | 0.1313 | 0.0186 | 0.0272 | 0.0374 | 0.0278 | 2.19 |
| F a | 0.6880 | 0.6928 | 0.1302 | 0.0146 | 0.0332 | 0.0416 | 0.0298 | 2.35 |
| F a | 0.3079 | 0.3807 | 0.3761 | 0.0187 | 0.0279 | 0.0294 | 0.0253 | 2.00 |
| F a | 0.8996 | 0.8928 | 0.1212 | 0.0163 | 0.0303 | 0.0327 | 0.0265 | 2.09 |
| F a | 0.0903 | 0.6034 | 0.1195 | 0.0114 | 0.0198 | 0.0272 | 0.0195 | 1.54 |
| F a | 0.4948 | 0.4937 | 0.1329 | 0.0174 | 0.0325 | 0.0351 | 0.0283 | 2.24 |
| Sb a | 0.3052 | 0.0875 | 0.2534 | 0.0108 | 0.0163 | 0.0169 | 0.0147 | 1.16 |
| Ta a | 0.8692 | 0.2831 | 0.0034 | 0.0118 | 0.0131 | 0.0181 | 0.0143 | 1.13 |
| Bi a | 0.3055 | 0.7607 | 0.7452 | 0.0107 | 0.0157 | 0.0173 | 0.0146 | 1.15 |
| Bi a | 0.7423 | 0.0631 | 0.4986 | 0.0114 | 0.0124 | 0.0161 | 0.0133 | 1.05 |
| Bi a | 0.8590 | 0.7849 | 0.9992 | 0.0115 | 0.0132 | 0.0185 | 0.0144 | 1.14 |
| Bi a | 0.3060 | 0.2591 | 0.7494 | 0.0112 | 0.0156 | 0.0173 | 0.0147 | 1.16 |
| Bi a | 0.7496 | 0.5607 | 0.5018 | 0.0110 | 0.0120 | 0.0166 | 0.0132 | 1.04 |
| Bi a | 0.3053 | 0.5844 | 0.2549 | 0.0105 | 0.0161 | 0.0176 | 0.0147 | 1.16 |

| T (K) | Mean U of F | Mean U of Sb | Mean U of Ta | Mean U of Bi |
| --- | --- | --- | --- | --- |
| 0 | 0.0052 | 0.0015 | 0.0013 | 0.0013 |
| 100 | 0.0101 | 0.0051 | 0.0049 | 0.0049 |
| 200 | 0.0178 | 0.0099 | 0.0096 | 0.0095 |
| 300 | 0.0260 | 0.0147 | 0.0143 | 0.0142 |
| 400 | 0.0342 | 0.0195 | 0.0191 | 0.0188 |
| 600 | 0.0509 | 0.0292 | 0.0285 | 0.0282 |
| 900 | 0.0761 | 0.0437 | 0.0428 | 0.0423 |

#### The strongest X-ray line, worked through

For 1 0 −2, d = 4.0291 Å, so 2θ = 22.04° and sin θ/λ = 0.1241 per Å. Each element's sum is over its atoms in the calculated cell of 48, and holds their phases and thermal factors.

| Element | f (electrons) | Sum, real part | Imaginary part |
| --- | --- | --- | --- |
| F | 7.97 | 0.397 | −0.585 |
| Sb | 45.72 | 0.294 | −0.935 |
| Ta | 67.09 | 0.639 | −0.749 |
| Bi | 76.54 | 1.590 | −5.493 |

Adding f times each sum gives |F| = 548.9 electrons. The line's strength is |F|² times the number of equivalent reflections, 2, times the Lorentz and polarisation factor (1 + cos²2θ)/(sin²θ·cos θ) = 51.8. Neutrons have the same form without the factor 1 + cos²2θ.

#### Lines

From 2θ = 3.1° to 70°, 232 distinct reflections reach 1% of the strongest for X-rays or for neutrons. These are the 150 strongest. Reflections that overlap are listed apart.

| h k l | d (Å) | 2θ (°) | Equivalents | X-ray F (electrons) | X-ray strength (strongest = 100) | Neutron F (fm) | Neutron strength (strongest = 100) |
| --- | --- | --- | --- | --- | --- | --- | --- |
| 1 0 −1 | 5.8154 | 15.22 | 2 | 86.0 | 5.3 | 13.8 | 3.3 |
| 1 0 1 | 5.7716 | 15.34 | 2 | 146.4 | 15.0 | 17.4 | 5.3 |
| 0 2 1 | 4.6926 | 18.90 | 2 | 376.7 | 64.8 | 45.9 | 24.3 |
| 1 2 1 | 4.6862 | 18.92 | 2 | 395.1 | 71.1 | 45.8 | 24.1 |
| 1 2 0 | 4.5432 | 19.52 | 2 | 190.9 | 15.6 | 23.6 | 6.0 |
| 0 2 0 | 4.5385 | 19.54 | 2 | 182.8 | 14.2 | 22.6 | 5.5 |
| 1 0 −2 | 4.0291 | 22.04 | 2 | 548.9 | 100.0 | 64.4 | 35.4 |
| 1 0 2 | 4.0000 | 22.21 | 2 | 545.3 | 97.2 | 63.3 | 33.7 |
| 0 2 2 | 3.9597 | 22.44 | 2 | 89.4 | 2.6 | 9.0 | 0.7 |
| 1 2 −1 | 3.7046 | 24.00 | 2 | 356.7 | 35.3 | 38.3 | 10.6 |
| 0 2 −1 | 3.6964 | 24.06 | 2 | 376.0 | 39.1 | 39.3 | 11.1 |
| 2 0 0 | 3.6233 | 24.55 | 2 | 471.1 | 58.8 | 49.5 | 17.0 |
| −1 2 1 | 3.4633 | 25.70 | 2 | 348.9 | 29.3 | 39.4 | 9.9 |
| 2 2 1 | 3.4556 | 25.76 | 2 | 327.8 | 25.7 | 38.5 | 9.4 |
| 2 0 −1 | 3.4006 | 26.18 | 2 | 226.5 | 11.9 | 28.3 | 4.9 |
| 2 0 1 | 3.3831 | 26.32 | 2 | 172.4 | 6.8 | 26.0 | 4.1 |
| −1 2 2 | 3.1386 | 28.41 | 2 | 274.8 | 14.7 | 34.3 | 6.2 |
| 2 2 2 | 3.1225 | 28.56 | 2 | 280.5 | 15.1 | 34.3 | 6.1 |
| 0 2 3 | 3.1061 | 28.72 | 2 | 362.8 | 25.0 | 41.6 | 8.9 |
| 1 2 3 | 3.0976 | 28.80 | 2 | 339.0 | 21.7 | 39.8 | 8.1 |
| 2 2 −1 | 3.0066 | 29.69 | 2 | 326.1 | 18.8 | 35.0 | 5.9 |
| 1 −2 1 | 2.9934 | 29.82 | 2 | 309.3 | 16.8 | 34.5 | 5.7 |
| 1 0 −3 | 2.9471 | 30.30 | 2 | 137.2 | 3.2 | 21.7 | 2.2 |
| −1 2 3 | 2.6616 | 33.65 | 2 | 285.7 | 11.0 | 27.3 | 2.9 |
| 2 2 3 | 2.6455 | 33.86 | 2 | 302.7 | 12.2 | 29.5 | 3.3 |
| 2 2 −2 | 2.5293 | 35.46 | 2 | 238.0 | 6.8 | 27.0 | 2.5 |
| 1 −2 2 | 2.5160 | 35.66 | 2 | 236.8 | 6.7 | 28.1 | 2.7 |
| 1 4 1 | 2.5146 | 35.68 | 2 | 140.7 | 2.4 | 18.4 | 1.2 |
| −2 2 1 | 2.5045 | 35.82 | 2 | 196.9 | 4.6 | 26.2 | 2.3 |
| 3 2 1 | 2.4997 | 35.90 | 2 | 215.2 | 5.4 | 25.0 | 2.1 |
| 3 2 0 | 2.4807 | 36.18 | 2 | 224.7 | 5.8 | 41.5 | 5.8 |
| 1 4 2 | 2.4780 | 36.22 | 2 | 265.6 | 8.1 | 57.0 | 10.9 |
| 2 −2 0 | 2.4768 | 36.24 | 2 | 220.7 | 5.6 | 45.1 | 6.8 |
| 0 2 4 | 2.4617 | 36.47 | 2 | 167.0 | 3.2 | 18.5 | 1.1 |
| 1 2 4 | 2.4557 | 36.56 | 2 | 180.4 | 3.7 | 21.2 | 1.5 |
| 0 0 4 | 2.4110 | 37.26 | 2 | 257.8 | 7.2 | 142.2 | 64.0 |
| 2 0 3 | 2.3953 | 37.52 | 2 | 204.1 | 4.4 | 26.4 | 2.2 |
| 1 4 0 | 2.3908 | 37.59 | 2 | 53.5 | 0.3 | 46.7 | 6.8 |
| 0 4 1 | 2.3758 | 37.84 | 2 | 222.1 | 5.2 | 25.9 | 2.1 |
| 2 4 1 | 2.3755 | 37.84 | 2 | 211.2 | 4.7 | 22.4 | 1.5 |
| −2 2 2 | 2.3746 | 37.86 | 2 | 57.9 | 0.4 | 39.9 | 4.9 |
| 3 2 2 | 2.3631 | 38.05 | 2 | 39.9 | 0.2 | 35.4 | 3.8 |
| 3 0 −1 | 2.3475 | 38.31 | 2 | 190.3 | 3.7 | 15.6 | 0.7 |
| 3 0 1 | 2.3388 | 38.46 | 2 | 251.7 | 6.4 | 26.8 | 2.1 |
| 1 2 −3 | 2.3174 | 38.83 | 2 | 323.0 | 10.3 | 30.6 | 2.8 |
| 3 2 −1 | 2.3158 | 38.86 | 2 | 138.5 | 1.9 | 148.3 | 64.5 |
| 0 2 −3 | 2.3126 | 38.91 | 2 | 304.1 | 9.1 | 28.0 | 2.3 |
| 2 −2 1 | 2.3057 | 39.03 | 2 | 165.0 | 2.7 | 146.5 | 62.5 |
| 1 4 3 | 2.2999 | 39.14 | 2 | 28.4 | 0.1 | 131.9 | 50.4 |
| 2 4 0 | 2.2716 | 39.64 | 2 | 360.7 | 12.3 | 41.3 | 4.8 |
| 0 4 0 | 2.2692 | 39.69 | 2 | 363.3 | 12.4 | 41.3 | 4.8 |
| 0 4 3 | 2.1946 | 41.10 | 2 | 189.5 | 3.1 | 17.1 | 0.8 |
| 2 4 3 | 2.1896 | 41.19 | 2 | 204.1 | 3.6 | 16.5 | 0.7 |
| 3 0 −2 | 2.1665 | 41.65 | 2 | 343.3 | 10.0 | 45.4 | 5.3 |
| 1 4 −1 | 2.1655 | 41.68 | 2 | 357.8 | 10.8 | 179.8 | 83.7 |
| 3 0 2 | 2.1529 | 41.93 | 2 | 343.6 | 9.8 | 49.0 | 6.1 |
| −2 2 3 | 2.1479 | 42.03 | 2 | 423.4 | 14.8 | 197.2 | 99.2 |
| 3 2 3 | 2.1338 | 42.32 | 2 | 411.8 | 13.8 | 199.2 | 100.0 |
| 2 2 −3 | 2.1152 | 42.71 | 2 | 282.8 | 6.4 | 31.9 | 2.5 |
| 1 −2 3 | 2.1042 | 42.95 | 2 | 298.8 | 7.0 | 35.2 | 3.0 |
| 2 4 −1 | 2.0767 | 43.55 | 2 | 199.0 | 3.0 | 24.2 | 1.4 |
| 3 2 −2 | 2.0764 | 43.55 | 2 | 153.8 | 1.8 | 58.6 | 8.2 |
| 0 4 −1 | 2.0729 | 43.63 | 2 | 182.8 | 2.5 | 23.6 | 1.3 |
| −1 4 1 | 2.0660 | 43.78 | 2 | 216.2 | 3.5 | 17.2 | 0.7 |
| 3 4 1 | 2.0656 | 43.79 | 2 | 244.8 | 4.5 | 23.3 | 1.3 |
| 2 −2 2 | 2.0642 | 43.82 | 2 | 145.8 | 1.6 | 55.9 | 7.4 |
| 1 4 4 | 2.0551 | 44.03 | 2 | 192.5 | 2.8 | 74.8 | 13.2 |
| −1 4 2 | 2.0475 | 44.20 | 2 | 297.2 | 6.5 | 33.1 | 2.6 |
| 3 4 2 | 2.0433 | 44.29 | 2 | 291.3 | 6.2 | 34.0 | 2.7 |
| 2 0 −4 | 2.0146 | 44.96 | 2 | 405.2 | 11.7 | 55.6 | 7.0 |
| 0 2 5 | 2.0085 | 45.10 | 2 | 287.4 | 5.8 | 36.4 | 3.0 |
| 1 2 5 | 2.0043 | 45.20 | 2 | 311.2 | 6.8 | 42.1 | 4.0 |
| 2 0 4 | 2.0000 | 45.31 | 2 | 402.1 | 11.3 | 58.0 | 7.5 |
| 0 4 4 | 1.9799 | 45.79 | 2 | 342.7 | 8.0 | 49.8 | 5.5 |
| 2 4 4 | 1.9745 | 45.93 | 2 | 335.4 | 7.6 | 47.9 | 5.0 |
| −1 4 3 | 1.9452 | 46.66 | 2 | 259.3 | 4.4 | 39.0 | 3.2 |
| 3 0 −3 | 1.9385 | 46.83 | 2 | 250.9 | 4.1 | 39.3 | 3.3 |
| 3 4 3 | 1.9383 | 46.83 | 2 | 245.9 | 3.9 | 36.8 | 2.9 |
| 3 0 3 | 1.9239 | 47.21 | 2 | 201.9 | 2.6 | 36.7 | 2.8 |
| 1 4 −2 | 1.9137 | 47.47 | 2 | 462.2 | 13.4 | 145.6 | 43.8 |
| −3 2 1 | 1.9120 | 47.52 | 2 | 216.3 | 2.9 | 30.8 | 2.0 |
| 4 2 1 | 1.9089 | 47.60 | 2 | 210.0 | 2.8 | 32.1 | 2.1 |
| −2 2 4 | 1.8977 | 47.90 | 2 | 379.3 | 8.9 | 117.5 | 28.1 |
| 3 2 4 | 1.8842 | 48.26 | 2 | 380.5 | 8.8 | 116.0 | 27.0 |
| −1 2 5 | 1.8733 | 48.56 | 2 | 288.6 | 5.0 | 41.4 | 3.4 |
| 2 2 5 | 1.8633 | 48.84 | 2 | 264.6 | 4.1 | 40.3 | 3.2 |
| 3 4 −1 | 1.8615 | 48.89 | 2 | 219.7 | 2.8 | 25.7 | 1.3 |
| 1 −4 1 | 1.8560 | 49.04 | 2 | 234.2 | 3.2 | 26.2 | 1.3 |
| −3 2 2 | 1.8530 | 49.13 | 2 | 336.7 | 6.6 | 48.6 | 4.6 |
| 4 2 2 | 1.8453 | 49.35 | 2 | 337.1 | 6.5 | 50.8 | 5.0 |
| 3 2 −3 | 1.8291 | 49.81 | 2 | 276.4 | 4.3 | 71.4 | 9.7 |
| 2 −2 3 | 1.8173 | 50.16 | 2 | 261.9 | 3.8 | 70.6 | 9.4 |
| 4 0 0 | 1.8116 | 50.33 | 2 | 228.8 | 2.9 | 27.3 | 1.4 |
| 1 4 5 | 1.8078 | 50.44 | 2 | 208.8 | 2.4 | 58.3 | 6.3 |
| 4 0 −1 | 1.7831 | 51.19 | 2 | 259.3 | 3.6 | 37.2 | 2.5 |
| −2 4 1 | 1.7422 | 52.48 | 2 | 268.4 | 3.6 | 32.6 | 1.9 |
| 4 4 1 | 1.7418 | 52.49 | 2 | 251.0 | 3.2 | 31.2 | 1.7 |
| 4 2 −2 | 1.7009 | 53.86 | 2 | 297.7 | 4.2 | 38.8 | 2.5 |
| 3 4 −2 | 1.6953 | 54.05 | 2 | 292.9 | 4.0 | 47.2 | 3.7 |
| 3 −2 2 | 1.6915 | 54.18 | 2 | 295.6 | 4.1 | 36.5 | 2.2 |
| 1 −4 2 | 1.6890 | 54.27 | 2 | 292.3 | 4.0 | 45.8 | 3.5 |
| 1 4 −3 | 1.6798 | 54.59 | 2 | 180.5 | 1.5 | 57.2 | 5.4 |
| 1 6 2 | 1.6697 | 54.95 | 2 | 230.8 | 2.4 | 33.9 | 1.9 |
| 2 6 2 | 1.6694 | 54.96 | 2 | 245.1 | 2.7 | 34.6 | 1.9 |
| −2 4 3 | 1.6689 | 54.98 | 2 | 244.7 | 2.7 | 30.5 | 1.5 |
| −2 2 5 | 1.6664 | 55.06 | 2 | 241.7 | 2.6 | 73.4 | 8.7 |
| 4 4 3 | 1.6624 | 55.21 | 2 | 265.6 | 3.1 | 32.7 | 1.7 |
| 3 2 5 | 1.6547 | 55.49 | 2 | 245.5 | 2.7 | 70.1 | 7.8 |
| 1 6 1 | 1.6488 | 55.71 | 2 | 233.2 | 2.4 | 28.7 | 1.3 |
| 2 6 3 | 1.6410 | 55.99 | 2 | 239.3 | 2.5 | 38.8 | 2.4 |
| 4 4 −1 | 1.6151 | 56.97 | 2 | 264.1 | 2.9 | 40.7 | 2.5 |
| 1 2 −5 | 1.6105 | 57.15 | 2 | 277.2 | 3.2 | 43.0 | 2.8 |
| 2 −4 1 | 1.6097 | 57.18 | 2 | 237.2 | 2.3 | 34.8 | 1.8 |
| 0 2 −5 | 1.6079 | 57.25 | 2 | 292.0 | 3.5 | 46.5 | 3.3 |
| 3 2 −4 | 1.6067 | 57.30 | 2 | 306.3 | 3.8 | 103.2 | 16.2 |
| 2 −2 4 | 1.5964 | 57.70 | 2 | 306.1 | 3.8 | 104.9 | 16.5 |
| 1 4 6 | 1.5877 | 58.05 | 2 | 382.9 | 5.8 | 132.0 | 25.9 |
| 1 6 0 | 1.5840 | 58.20 | 2 | 172.7 | 1.2 | 41.8 | 2.6 |
| 4 0 −3 | 1.5836 | 58.21 | 2 | 200.0 | 1.6 | 40.2 | 2.4 |
| 1 0 −6 | 1.5718 | 58.69 | 2 | 384.7 | 5.8 | 45.7 | 3.1 |
| 1 0 6 | 1.5666 | 58.90 | 2 | 382.4 | 5.6 | 47.8 | 3.3 |
| 0 6 3 | 1.5642 | 59.00 | 2 | 216.4 | 1.8 | 40.3 | 2.4 |
| 2 2 −5 | 1.5386 | 60.09 | 2 | 266.6 | 2.6 | 48.7 | 3.4 |
| 1 −2 5 | 1.5319 | 60.37 | 2 | 248.5 | 2.3 | 44.1 | 2.7 |
| 3 4 −3 | 1.5271 | 60.58 | 2 | 222.3 | 1.8 | 44.3 | 2.7 |
| 5 2 0 | 1.5269 | 60.59 | 2 | 301.6 | 3.3 | 48.3 | 3.3 |
| 4 −2 0 | 1.5253 | 60.66 | 2 | 304.7 | 3.4 | 48.5 | 3.3 |
| 1 −4 3 | 1.5209 | 60.86 | 2 | 200.5 | 1.4 | 42.2 | 2.5 |
| 3 6 0 | 1.5144 | 61.15 | 2 | 303.2 | 3.3 | 51.9 | 3.7 |
| 0 6 0 | 1.5128 | 61.22 | 2 | 292.0 | 3.0 | 49.5 | 3.4 |
| 0 6 4 | 1.5036 | 61.63 | 2 | 286.7 | 2.9 | 40.9 | 2.3 |
| 3 6 4 | 1.5006 | 61.77 | 2 | 301.0 | 3.1 | 43.8 | 2.6 |
| 1 4 −4 | 1.4789 | 62.78 | 2 | 120.4 | 0.5 | 58.7 | 4.6 |
| 1 6 5 | 1.4742 | 63.00 | 2 | 232.1 | 1.8 | 42.3 | 2.4 |
| 5 4 1 | 1.4698 | 63.22 | 2 | 269.7 | 2.4 | 43.2 | 2.4 |
| −2 2 6 | 1.4680 | 63.30 | 2 | 81.8 | 0.2 | 44.4 | 2.6 |
| 3 2 6 | 1.4582 | 63.77 | 2 | 89.4 | 0.3 | 43.3 | 2.4 |
| −1 6 2 | 1.4546 | 63.95 | 2 | 468.1 | 7.0 | 216.9 | 60.6 |
| 4 6 2 | 1.4534 | 64.01 | 2 | 476.5 | 7.3 | 218.7 | 61.5 |
| 2 4 −4 | 1.4507 | 64.14 | 2 | 307.4 | 3.0 | 48.6 | 3.0 |
| 5 0 0 | 1.4493 | 64.21 | 2 | 377.5 | 4.5 | 207.0 | 54.8 |
| 0 4 −4 | 1.4474 | 64.31 | 2 | 304.9 | 3.0 | 46.7 | 2.8 |
| 5 0 −1 | 1.4349 | 64.94 | 2 | 188.3 | 1.1 | 46.8 | 2.8 |
| 5 0 1 | 1.4316 | 65.11 | 2 | 232.6 | 1.7 | 51.4 | 3.3 |
| 3 2 −5 | 1.4180 | 65.81 | 2 | 307.0 | 2.8 | 172.0 | 36.6 |
| 2 −2 5 | 1.4093 | 66.27 | 2 | 309.1 | 2.8 | 170.7 | 35.7 |
| 1 4 7 | 1.4018 | 66.67 | 2 | 268.2 | 2.1 | 156.4 | 29.7 |
| −1 2 7 | 1.3938 | 67.10 | 2 | 222.6 | 1.4 | 46.0 | 2.5 |
| 2 2 7 | 1.3878 | 67.43 | 2 | 234.0 | 1.6 | 46.4 | 2.6 |
| 2 −4 3 | 1.3757 | 68.10 | 2 | 235.4 | 1.6 | 44.9 | 2.4 |

### Limits

As a test, six supercells were drawn from the harmonic phonons' own distribution of displacements, with zero-point motion. This is the rms force that the harmonic constants miss in them, as a share of the whole, at the first of 100, 300 and 600 K where it passes 40%. The test's supercell is smaller than the phonons', and has harmonic constants of its own. A large share need not shift an element's mean frequency much.

| T (K) | All atoms of ordering F2-1 | F | Sb | Ta | Bi |
| --- | --- | --- | --- | --- | --- |
| 600 | 46% | 50% | 37% | 40% | 39% |

| T (K) | All atoms of ordering F2-6 | F | Sb | Ta | Bi |
| --- | --- | --- | --- | --- | --- |
| 600 | 45% | 50% | 32% | 38% | 38% |

| T (K) | All atoms of ordering F2-8 | F | Sb | Ta | Bi |
| --- | --- | --- | --- | --- | --- |
| 600 | 45% | 49% | 35% | 43% | 39% |

Texture, absorption, anomalous scattering and diffuse scattering are left out. Each ordering is periodic, so lines that come only from its order would be weaker, broader or absent in a disordered sample. With the force constants interpolated between the supercell's own wave vectors, ordering F2-1 has imaginary modes down to 0.17i THz, which are left out of any sum that meets them. At q = (−1/18, 1/9, 1/9) in the conventional cell's reciprocal axes, interpolation gives 0.17i THz, and a supercell that holds that wave vector gives 0.25 THz. So that mode is an artefact of the interpolation. With the force constants interpolated between the supercell's own wave vectors, ordering F2-6 has imaginary modes down to 0.16i THz, which are left out of any sum that meets them. At q = (−1/19, 2/19, 2/19) in the conventional cell's reciprocal axes, interpolation gives 0.16i THz, and a supercell that holds that wave vector gives 0.24 THz. So that mode is an artefact of the interpolation. With the force constants interpolated between the supercell's own wave vectors, ordering F2-8 has imaginary modes down to 0.16i THz, which are left out of any sum that meets them. At q = (−1/12, 1/12, 1/12) in the conventional cell's reciprocal axes, interpolation gives 0.15i THz, and a supercell that holds that wave vector gives 0.25 THz. So that mode is an artefact of the interpolation. In ordering F2-1 46% of the rms force at 600 K isn't harmonic, so its values at that temperature and above are rough. In ordering F2-6 45% of the rms force at 600 K isn't harmonic, so its values at that temperature and above are rough. In ordering F2-8 45% of the rms force at 600 K isn't harmonic, so its values at that temperature and above are rough. No separate long-range electric term is added to the phonons, so the splitting of longitudinal from transverse optical modes is missing at Γ and rough near it.

## Local structure and the atoms' vibrations of polymorph F2

The phonons here are calculated in the learned interatomic potential that was used for the structure search.

Total scattering and X-ray absorption fine structure see distances between atoms, blurred by vibration. Neighbours tend to move together, so the blur is less than their separate motions would give. For two atoms joined by the unit vector d, the mean square relative displacement is σ² = d·U₁·d + d·U₂·d − 2⟨(d·u₁)(d·u₂)⟩, where U is an atom's own mean square displacement and the last term is summed over all the phonons with their phases.

Polymorph F2 is an ensemble of orderings. This covers ordering F2-1 (P1, 48 atoms), ordering F2-6 (P1, 48 atoms) and ordering F2-8 (P1, 48 atoms), which stand for 65%, 20% and 15% of its weight at 300 K, each for itself and for any uncalculated orderings that are assigned to it.

### Ordering F2-1

The phonons are the learned potential's, from a supercell of 2880 atoms and a mesh of 8×6×6 wave vectors. Distances are those of its static structure, with no thermal expansion.

#### Near contacts

Each row is a set of contacts that symmetry makes equal, in the first shell of its two elements. Two elements are listed if their shortest distance is within 1.25 times the larger of their nearest-neighbour distances. A shell ends at the widest gap in their distances that begins within 1.35 times the shortest. σ² is in Å². The last column is the share of the two atoms' separate motion at 300 K that their moving together removes.

| Pair | Length (Å) | In the primitive cell | σ² at 20 K | σ² at 100 K | σ² at 200 K | σ² at 300 K | σ² at 450 K | σ² at 600 K | Correlation |
| --- | --- | --- | --- | --- | --- | --- | --- | --- | --- |
| Sb–F | 1.839 | 1 | 0.0014 | 0.0014 | 0.0015 | 0.0016 | 0.0018 | 0.0021 | 95% |
| Sb–F | 1.841 | 1 | 0.0015 | 0.0015 | 0.0015 | 0.0016 | 0.0018 | 0.0021 | 95% |
| Sb–F | 1.842 | 1 | 0.0015 | 0.0015 | 0.0015 | 0.0016 | 0.0018 | 0.0022 | 95% |
| Sb–F | 1.843 | 1 | 0.0015 | 0.0015 | 0.0015 | 0.0016 | 0.0018 | 0.0022 | 95% |
| Sb–F | 2.008 | 1 | 0.0023 | 0.0024 | 0.0027 | 0.0033 | 0.0043 | 0.0054 | 88% |
| Sb–F | 2.014 | 1 | 0.0024 | 0.0024 | 0.0028 | 0.0034 | 0.0044 | 0.0056 | 88% |
| Ta–F | 1.821 | 1 | 0.0013 | 0.0013 | 0.0014 | 0.0014 | 0.0016 | 0.0019 | 94% |
| Ta–F | 1.821 | 1 | 0.0013 | 0.0013 | 0.0014 | 0.0014 | 0.0016 | 0.0019 | 95% |
| Ta–F | 1.855 | 1 | 0.0014 | 0.0014 | 0.0015 | 0.0016 | 0.0018 | 0.0022 | 96% |
| Ta–F | 1.857 | 1 | 0.0014 | 0.0014 | 0.0015 | 0.0016 | 0.0019 | 0.0022 | 96% |
| Ta–F | 2.091 | 1 | 0.0023 | 0.0025 | 0.0031 | 0.0038 | 0.0052 | 0.0066 | 84% |
| Ta–F | 2.093 | 1 | 0.0023 | 0.0025 | 0.0031 | 0.0039 | 0.0053 | 0.0067 | 84% |
| Bi–F | 1.931 | 1 | 0.0015 | 0.0015 | 0.0016 | 0.0017 | 0.0020 | 0.0024 | 95% |
| Bi–F | 1.932 | 1 | 0.0015 | 0.0015 | 0.0016 | 0.0017 | 0.0020 | 0.0024 | 95% |
| Bi–F | 1.935 | 1 | 0.0016 | 0.0016 | 0.0016 | 0.0017 | 0.0021 | 0.0025 | 95% |
| Bi–F | 1.935 | 1 | 0.0016 | 0.0016 | 0.0016 | 0.0017 | 0.0021 | 0.0025 | 95% |
| Bi–F | 1.936 | 1 | 0.0016 | 0.0016 | 0.0016 | 0.0017 | 0.0021 | 0.0025 | 95% |
| Bi–F | 1.936 | 1 | 0.0016 | 0.0016 | 0.0016 | 0.0017 | 0.0021 | 0.0025 | 95% |
| Bi–F | 1.937 | 1 | 0.0015 | 0.0015 | 0.0016 | 0.0017 | 0.0020 | 0.0024 | 93% |
| Bi–F | 1.937 | 1 | 0.0015 | 0.0015 | 0.0016 | 0.0017 | 0.0020 | 0.0024 | 93% |
| Bi–F | 1.937 | 1 | 0.0015 | 0.0015 | 0.0016 | 0.0017 | 0.0020 | 0.0024 | 94% |
| Bi–F | 1.938 | 1 | 0.0016 | 0.0016 | 0.0016 | 0.0017 | 0.0021 | 0.0025 | 95% |
| Bi–F | 1.939 | 1 | 0.0016 | 0.0016 | 0.0016 | 0.0017 | 0.0021 | 0.0025 | 95% |
| Bi–F | 1.939 | 1 | 0.0015 | 0.0015 | 0.0016 | 0.0017 | 0.0020 | 0.0024 | 94% |
| Bi–F | 1.939 | 1 | 0.0016 | 0.0016 | 0.0016 | 0.0017 | 0.0021 | 0.0025 | 95% |
| Bi–F | 1.940 | 1 | 0.0016 | 0.0016 | 0.0016 | 0.0017 | 0.0021 | 0.0025 | 95% |
| Bi–F | 1.940 | 1 | 0.0016 | 0.0016 | 0.0016 | 0.0018 | 0.0021 | 0.0025 | 95% |
| Bi–F | 1.941 | 1 | 0.0016 | 0.0016 | 0.0016 | 0.0018 | 0.0021 | 0.0025 | 95% |
| Bi–F | 1.942 | 1 | 0.0016 | 0.0016 | 0.0016 | 0.0018 | 0.0021 | 0.0025 | 95% |
| Bi–F | 1.942 | 1 | 0.0016 | 0.0016 | 0.0016 | 0.0018 | 0.0021 | 0.0025 | 95% |
| Bi–F | 1.943 | 1 | 0.0016 | 0.0016 | 0.0016 | 0.0018 | 0.0021 | 0.0026 | 95% |
| Bi–F | 1.943 | 1 | 0.0016 | 0.0016 | 0.0016 | 0.0018 | 0.0021 | 0.0026 | 95% |
| Bi–F | 1.943 | 1 | 0.0016 | 0.0016 | 0.0016 | 0.0018 | 0.0021 | 0.0025 | 95% |
| Bi–F | 1.944 | 1 | 0.0016 | 0.0016 | 0.0016 | 0.0018 | 0.0021 | 0.0026 | 95% |
| Bi–F | 1.946 | 1 | 0.0016 | 0.0016 | 0.0016 | 0.0018 | 0.0021 | 0.0026 | 95% |
| Bi–F | 1.946 | 1 | 0.0016 | 0.0016 | 0.0016 | 0.0018 | 0.0021 | 0.0026 | 95% |
| Bi–F | 2.085 | 1 | 0.0021 | 0.0022 | 0.0025 | 0.0031 | 0.0040 | 0.0051 | 87% |
| Bi–F | 2.088 | 1 | 0.0021 | 0.0022 | 0.0026 | 0.0031 | 0.0041 | 0.0052 | 87% |
| Bi–F | 2.099 | 1 | 0.0022 | 0.0023 | 0.0027 | 0.0033 | 0.0044 | 0.0056 | 85% |
| Bi–F | 2.103 | 1 | 0.0022 | 0.0023 | 0.0028 | 0.0034 | 0.0045 | 0.0057 | 85% |
| Bi–F | 2.114 | 1 | 0.0024 | 0.0025 | 0.0029 | 0.0035 | 0.0047 | 0.0060 | 85% |
| Bi–F | 2.118 | 1 | 0.0024 | 0.0025 | 0.0029 | 0.0036 | 0.0048 | 0.0061 | 84% |
| Bi–F | 2.128 | 1 | 0.0023 | 0.0025 | 0.0031 | 0.0039 | 0.0052 | 0.0067 | 83% |
| Bi–F | 2.130 | 1 | 0.0023 | 0.0025 | 0.0031 | 0.0039 | 0.0053 | 0.0068 | 83% |
| Bi–F | 2.140 | 1 | 0.0025 | 0.0027 | 0.0032 | 0.0040 | 0.0054 | 0.0069 | 85% |
| Bi–F | 2.147 | 1 | 0.0026 | 0.0027 | 0.0033 | 0.0041 | 0.0056 | 0.0072 | 85% |
| Bi–F | 2.157 | 1 | 0.0025 | 0.0027 | 0.0032 | 0.0041 | 0.0055 | 0.0071 | 83% |
| Bi–F | 2.161 | 1 | 0.0025 | 0.0027 | 0.0033 | 0.0042 | 0.0056 | 0.0072 | 83% |

Where a shell is narrow, a measurement sees its thermal σ² and the static variance of its lengths added together. By kind, and split at any gap of over 0.2 Å, these are:

| Pair | Contacts in the primitive cell | Mean length (Å) | Static variance (Å²) | Thermal σ² at 20 K (Å²) | At 300 K | Range of lengths (Å) | Range of σ² at 300 K |
| --- | --- | --- | --- | --- | --- | --- | --- |
| Sb–F | 6 | 1.898 | 0.0064 | 0.0018 | 0.0021 | 1.839 to 2.014 | 0.0016 to 0.0034 |
| Ta–F from 1.82 Å | 4 | 1.839 | 0.0003 | 0.0014 | 0.0015 | 1.821 to 1.857 | 0.0014 to 0.0016 |
| Ta–F from 2.09 Å | 2 | 2.092 | 0.0000 | 0.0023 | 0.0039 | 2.091 to 2.093 | 0.0038 to 0.0039 |
| Bi–F | 36 | 2.000 | 0.0077 | 0.0018 | 0.0024 | 1.931 to 2.161 | 0.0017 to 0.0042 |

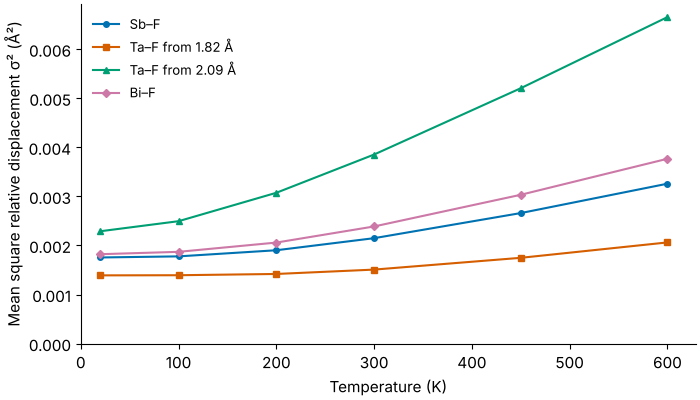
The mean σ² of each kind of near contact in ordering F2-1. A stiff bond has a small value that rises slowly.

#### Pair distribution

Every pair within 13.5 Å adds a Gaussian of variance σ² at its distance. With ρᵢⱼ(r) the pairs of two elements per Å and per atom, each counted from both of its atoms, ρ the atoms per Å³ and w an element's weight, G(r) = Σ wᵢ·wⱼ·ρᵢⱼ(r)/(⟨w⟩²·r) − 4πr·ρ. Here ρ = 1/14.270. For X-rays w is taken as the atomic number, and for neutrons it is the natural element's scattering length in pymatgen's table. At 300 K, in 1/Å²:

| r (Å) | X-rays | neutrons |
| --- | --- | --- |
| 1.20 | −1.06 | −1.06 |
| 1.30 | −1.14 | −1.14 |
| 1.40 | −1.23 | −1.23 |
| 1.50 | −1.32 | −1.32 |
| 1.60 | −1.41 | −1.41 |
| 1.70 | −1.49 | −1.49 |
| 1.80 | −0.02 | −0.45 |
| 1.90 | 4.95 | 3.23 |
| 2.00 | 2.11 | 1.11 |
| 2.10 | 1.13 | 0.34 |
| 2.20 | −0.66 | −0.99 |
| 2.30 | −1.94 | −1.93 |
| 2.40 | −2.06 | −1.87 |
| 2.50 | −1.99 | −1.24 |
| 2.60 | −1.72 | 0.30 |
| 2.70 | −1.33 | 2.35 |
| 2.80 | −1.17 | 3.38 |
| 2.90 | −1.35 | 2.89 |
| 3.00 | −1.67 | 1.64 |
| 3.10 | −1.97 | 0.28 |
| 3.20 | −2.07 | −0.78 |
| 3.30 | −1.83 | −1.33 |
| 3.40 | −1.33 | −1.39 |
| 3.50 | −0.87 | −1.26 |
| 3.60 | −0.81 | −1.18 |
| 3.70 | −1.11 | −1.29 |
| 3.80 | −0.94 | −1.02 |
| 3.90 | 0.55 | −0.47 |
| 4.00 | 0.28 | −0.85 |
| 4.10 | −0.46 | −0.97 |
| 4.20 | 1.84 | −0.66 |
| 4.30 | −0.17 | −0.79 |
| 4.40 | −0.38 | −0.51 |
| 4.50 | 0.57 | 0.13 |
| 4.60 | 1.49 | 0.86 |
| 4.70 | 2.73 | 1.69 |
| 4.80 | 4.27 | 2.55 |
| 4.90 | 5.16 | 3.06 |
| 5.00 | 4.45 | 2.79 |
| 5.10 | 2.50 | 1.64 |
| 5.20 | 0.53 | 0.14 |
| 5.30 | −0.69 | −1.02 |
| 5.40 | −1.40 | −1.48 |
| 5.50 | −1.88 | −1.34 |
| 5.60 | −1.98 | −0.92 |
| 5.70 | −1.81 | −0.61 |
| 5.80 | −1.58 | −0.51 |
| 5.90 | −1.15 | −0.45 |
| 6.00 | −0.46 | −0.36 |
| 6.10 | 0.35 | −0.25 |
| 6.20 | 1.26 | 0.00 |
| 6.30 | 1.79 | 0.33 |
| 6.40 | 1.27 | 0.46 |
| 6.50 | 0.01 | 0.26 |
| 6.60 | −0.96 | −0.03 |
| 6.70 | −1.28 | −0.31 |
| 6.80 | −1.25 | −0.58 |
| 6.90 | −1.34 | −0.86 |
| 7.00 | −1.69 | −1.05 |
| 7.10 | −2.05 | −0.95 |
| 7.20 | −1.99 | −0.37 |
| 7.30 | −1.22 | 0.68 |
| 7.40 | 0.35 | 1.90 |
| 7.50 | 2.31 | 2.80 |
| 7.60 | 3.16 | 2.81 |
| 7.70 | 1.76 | 1.74 |
| 7.80 | −0.50 | 0.09 |
| 7.90 | −1.50 | −1.37 |
| 8.00 | −1.38 | −2.24 |

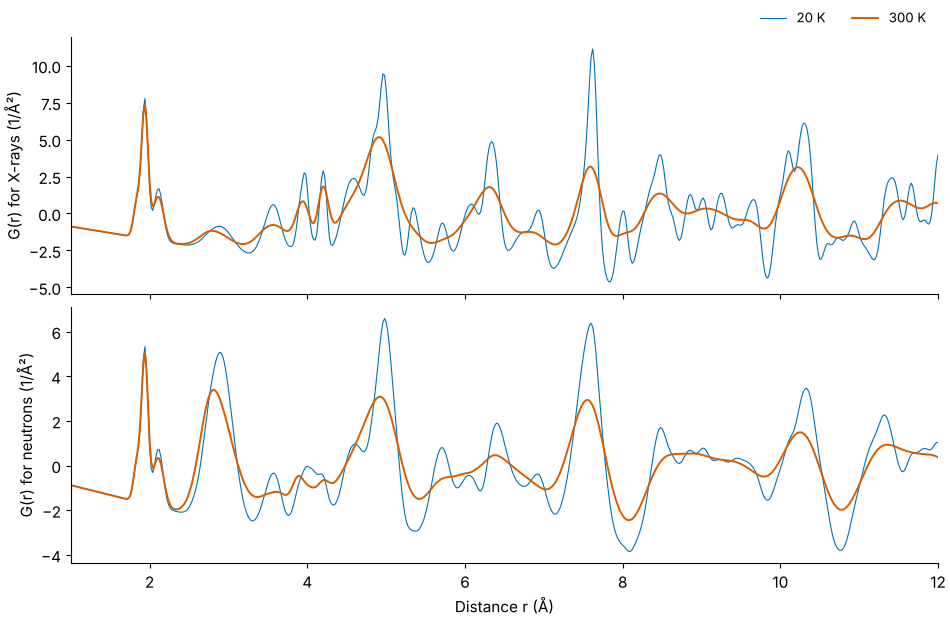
The reduced pair distribution function of ordering F2-1 at 20 and 300 K, weighted for X-rays and for neutrons. The peaks' widths come from harmonic vibration alone, with no instrument's blur.

#### Kinetic energies and isotopes

An atom's kinetic energy K is half of its share of every mode's energy, and its mean force constant is its mass times its mean square angular frequency. K exceeds the classical 3kT/2 by an amount that, when hot, goes as the force constant over the mass, so among one element's sites the stiffest draws the heavy isotopes most. Modes too soft to count elsewhere are given their classical energy here. For a nominal isotope one unit heavier than the element's mean mass m, whether or not it has one, ln β = (K/kT − 3/2)/(m + 1), to first order in the mass. For the first site below at 300 K that is (49.902/25.852 − 1.5)/(19.00 + 1) = 21.52×10⁻³. Between two phases at equilibrium the difference of their 1000 ln β is the vibrational part of the fractionation, per thousand. In the heaviest elements the nucleus's size matters more.

| Element | Atoms | Nearest neighbour (Å) | K at 20 K (meV) | K at 300 K | K at 600 K | Force constant (N/m) | 1000 ln β at 300 K | At 600 K |
| --- | --- | --- | --- | --- | --- | --- | --- | --- |
| F | 1 | 1.855 | 31.021 | 49.902 | 83.694 | 192 | 21.52 | 5.94 |
| F | 1 | 2.114 | 28.244 | 46.436 | 81.557 | 122 | 14.81 | 3.87 |
| F | 1 | 1.857 | 30.956 | 49.850 | 83.662 | 191 | 21.42 | 5.91 |
| F | 1 | 1.941 | 28.483 | 48.085 | 82.597 | 157 | 18.00 | 4.88 |
| F | 1 | 1.821 | 31.955 | 50.852 | 84.305 | 213 | 23.35 | 6.53 |
| F | 1 | 1.821 | 31.915 | 50.827 | 84.290 | 212 | 23.31 | 6.51 |
| F | 1 | 1.940 | 28.007 | 47.991 | 82.554 | 155 | 17.82 | 4.83 |
| F | 1 | 1.939 | 27.558 | 47.881 | 82.499 | 154 | 17.61 | 4.78 |
| F | 1 | 1.942 | 27.945 | 47.930 | 82.516 | 154 | 17.70 | 4.80 |
| F | 1 | 2.085 | 27.630 | 46.830 | 81.831 | 132 | 15.58 | 4.13 |
| F | 1 | 1.946 | 28.288 | 47.929 | 82.504 | 154 | 17.70 | 4.79 |
| F | 1 | 2.088 | 27.671 | 46.778 | 81.798 | 131 | 15.47 | 4.10 |
| F | 1 | 1.931 | 28.692 | 48.327 | 82.750 | 162 | 18.47 | 5.02 |
| F | 1 | 1.939 | 27.731 | 48.048 | 82.607 | 157 | 17.93 | 4.89 |
| F | 1 | 1.939 | 28.374 | 48.108 | 82.616 | 157 | 18.05 | 4.89 |
| F | 1 | 1.841 | 30.857 | 49.918 | 83.718 | 193 | 21.55 | 5.96 |
| F | 1 | 1.943 | 28.194 | 47.969 | 82.533 | 154 | 17.78 | 4.81 |
| F | 1 | 1.842 | 31.669 | 50.149 | 83.829 | 196 | 21.99 | 6.07 |
| F | 1 | 2.014 | 29.858 | 47.317 | 82.038 | 137 | 16.52 | 4.33 |
| F | 1 | 1.938 | 27.580 | 47.909 | 82.516 | 154 | 17.66 | 4.80 |
| F | 1 | 1.936 | 28.662 | 48.194 | 82.665 | 159 | 18.21 | 4.94 |
| F | 1 | 2.008 | 29.976 | 47.378 | 82.073 | 138 | 16.63 | 4.37 |
| F | 1 | 1.935 | 28.659 | 48.208 | 82.674 | 159 | 18.24 | 4.95 |
| F | 1 | 1.942 | 28.149 | 47.998 | 82.553 | 155 | 17.83 | 4.83 |
| F | 1 | 1.937 | 27.847 | 48.091 | 82.630 | 158 | 18.01 | 4.91 |
| F | 1 | 1.937 | 27.866 | 48.103 | 82.637 | 158 | 18.04 | 4.91 |
| F | 1 | 1.943 | 27.880 | 47.881 | 82.487 | 153 | 17.61 | 4.77 |
| F | 1 | 1.935 | 27.867 | 48.042 | 82.592 | 157 | 17.92 | 4.87 |
| F | 1 | 1.940 | 27.947 | 47.943 | 82.525 | 154 | 17.73 | 4.81 |
| F | 1 | 2.103 | 25.970 | 45.926 | 81.326 | 116 | 13.83 | 3.65 |
| F | 1 | 1.943 | 28.293 | 47.999 | 82.549 | 155 | 17.84 | 4.83 |
| F | 1 | 2.099 | 25.900 | 45.970 | 81.354 | 117 | 13.91 | 3.67 |
| F | 1 | 1.843 | 31.675 | 50.133 | 83.818 | 196 | 21.96 | 6.06 |
| F | 1 | 1.839 | 30.876 | 49.972 | 83.755 | 194 | 21.65 | 5.99 |
| F | 1 | 1.944 | 28.277 | 47.981 | 82.537 | 155 | 17.80 | 4.82 |
| F | 1 | 1.937 | 27.742 | 48.101 | 82.641 | 158 | 18.03 | 4.92 |
| F | 1 | 1.946 | 28.393 | 47.961 | 82.521 | 154 | 17.76 | 4.80 |
| F | 1 | 1.932 | 28.704 | 48.304 | 82.735 | 161 | 18.43 | 5.01 |
| F | 1 | 2.118 | 28.370 | 46.486 | 81.584 | 123 | 14.91 | 3.90 |
| F | 1 | 1.936 | 27.857 | 48.020 | 82.579 | 156 | 17.88 | 4.86 |
| Sb | 1 | 1.839 | 22.788 | 46.350 | 81.732 | 838 | 2.39 | 0.66 |
| Ta | 1 | 1.821 | 16.873 | 43.718 | 80.276 | 810 | 1.05 | 0.29 |
| Bi | 1 | 1.939 | 14.547 | 42.534 | 79.582 | 691 | 0.69 | 0.19 |
| Bi | 1 | 1.938 | 14.493 | 42.536 | 79.586 | 693 | 0.69 | 0.19 |
| Bi | 1 | 1.931 | 14.315 | 42.547 | 79.599 | 698 | 0.69 | 0.19 |
| Bi | 1 | 1.935 | 14.443 | 42.518 | 79.576 | 689 | 0.69 | 0.19 |
| Bi | 1 | 1.935 | 14.592 | 42.531 | 79.587 | 694 | 0.69 | 0.19 |
| Bi | 1 | 1.936 | 14.502 | 42.516 | 79.572 | 688 | 0.69 | 0.19 |

### Ordering F2-6

The phonons are the learned potential's, from a supercell of 2880 atoms and a mesh of 8×6×6 wave vectors. Distances are those of its static structure, with no thermal expansion.

#### Near contacts

Each row is a set of contacts that symmetry makes equal, in the first shell of its two elements. Two elements are listed if their shortest distance is within 1.25 times the larger of their nearest-neighbour distances. A shell ends at the widest gap in their distances that begins within 1.35 times the shortest. σ² is in Å². The last column is the share of the two atoms' separate motion at 300 K that their moving together removes.

| Pair | Length (Å) | In the primitive cell | σ² at 20 K | σ² at 100 K | σ² at 200 K | σ² at 300 K | σ² at 450 K | σ² at 600 K | Correlation |
| --- | --- | --- | --- | --- | --- | --- | --- | --- | --- |
| Sb–F | 1.839 | 1 | 0.0014 | 0.0014 | 0.0015 | 0.0016 | 0.0018 | 0.0021 | 94% |
| Sb–F | 1.841 | 1 | 0.0014 | 0.0015 | 0.0015 | 0.0016 | 0.0018 | 0.0021 | 94% |
| Sb–F | 1.844 | 1 | 0.0015 | 0.0015 | 0.0015 | 0.0016 | 0.0018 | 0.0022 | 95% |
| Sb–F | 1.844 | 1 | 0.0015 | 0.0015 | 0.0015 | 0.0016 | 0.0019 | 0.0022 | 95% |
| Sb–F | 2.000 | 1 | 0.0022 | 0.0023 | 0.0026 | 0.0032 | 0.0041 | 0.0052 | 86% |
| Sb–F | 2.003 | 1 | 0.0022 | 0.0023 | 0.0027 | 0.0032 | 0.0042 | 0.0053 | 86% |
| Ta–F | 1.822 | 1 | 0.0013 | 0.0013 | 0.0014 | 0.0014 | 0.0017 | 0.0019 | 95% |
| Ta–F | 1.823 | 1 | 0.0013 | 0.0013 | 0.0014 | 0.0014 | 0.0017 | 0.0019 | 95% |
| Ta–F | 1.854 | 1 | 0.0014 | 0.0014 | 0.0015 | 0.0016 | 0.0018 | 0.0022 | 95% |
| Ta–F | 1.855 | 1 | 0.0014 | 0.0014 | 0.0015 | 0.0016 | 0.0018 | 0.0022 | 95% |
| Ta–F | 2.093 | 1 | 0.0025 | 0.0026 | 0.0031 | 0.0039 | 0.0053 | 0.0068 | 86% |
| Ta–F | 2.100 | 1 | 0.0025 | 0.0027 | 0.0032 | 0.0041 | 0.0055 | 0.0070 | 85% |
| Bi–F | 1.931 | 1 | 0.0015 | 0.0015 | 0.0016 | 0.0017 | 0.0020 | 0.0024 | 95% |
| Bi–F | 1.932 | 1 | 0.0015 | 0.0015 | 0.0016 | 0.0017 | 0.0020 | 0.0024 | 95% |
| Bi–F | 1.933 | 1 | 0.0016 | 0.0016 | 0.0016 | 0.0017 | 0.0021 | 0.0025 | 95% |
| Bi–F | 1.934 | 1 | 0.0016 | 0.0016 | 0.0016 | 0.0017 | 0.0021 | 0.0025 | 95% |
| Bi–F | 1.934 | 1 | 0.0015 | 0.0015 | 0.0016 | 0.0017 | 0.0020 | 0.0024 | 94% |
| Bi–F | 1.935 | 1 | 0.0015 | 0.0015 | 0.0016 | 0.0017 | 0.0020 | 0.0024 | 94% |
| Bi–F | 1.936 | 1 | 0.0016 | 0.0016 | 0.0016 | 0.0017 | 0.0021 | 0.0025 | 95% |
| Bi–F | 1.937 | 1 | 0.0015 | 0.0015 | 0.0016 | 0.0017 | 0.0020 | 0.0024 | 93% |
| Bi–F | 1.937 | 1 | 0.0016 | 0.0016 | 0.0016 | 0.0017 | 0.0021 | 0.0025 | 95% |
| Bi–F | 1.939 | 1 | 0.0015 | 0.0015 | 0.0016 | 0.0017 | 0.0020 | 0.0024 | 93% |
| Bi–F | 1.939 | 1 | 0.0016 | 0.0016 | 0.0016 | 0.0017 | 0.0021 | 0.0025 | 95% |
| Bi–F | 1.939 | 1 | 0.0016 | 0.0016 | 0.0016 | 0.0017 | 0.0021 | 0.0025 | 95% |
| Bi–F | 1.940 | 1 | 0.0016 | 0.0016 | 0.0016 | 0.0018 | 0.0021 | 0.0025 | 95% |
| Bi–F | 1.940 | 1 | 0.0016 | 0.0016 | 0.0016 | 0.0018 | 0.0021 | 0.0025 | 95% |
| Bi–F | 1.941 | 1 | 0.0016 | 0.0016 | 0.0016 | 0.0018 | 0.0021 | 0.0025 | 95% |
| Bi–F | 1.941 | 1 | 0.0016 | 0.0016 | 0.0016 | 0.0018 | 0.0021 | 0.0025 | 95% |
| Bi–F | 1.941 | 1 | 0.0016 | 0.0016 | 0.0016 | 0.0018 | 0.0021 | 0.0025 | 95% |
| Bi–F | 1.941 | 1 | 0.0016 | 0.0016 | 0.0016 | 0.0018 | 0.0021 | 0.0025 | 95% |
| Bi–F | 1.942 | 1 | 0.0016 | 0.0016 | 0.0016 | 0.0018 | 0.0021 | 0.0025 | 95% |
| Bi–F | 1.943 | 1 | 0.0016 | 0.0016 | 0.0016 | 0.0018 | 0.0021 | 0.0025 | 95% |
| Bi–F | 1.943 | 1 | 0.0016 | 0.0016 | 0.0016 | 0.0018 | 0.0021 | 0.0025 | 95% |
| Bi–F | 1.944 | 1 | 0.0016 | 0.0016 | 0.0016 | 0.0018 | 0.0021 | 0.0026 | 95% |
| Bi–F | 1.944 | 1 | 0.0016 | 0.0016 | 0.0016 | 0.0018 | 0.0021 | 0.0026 | 95% |
| Bi–F | 1.944 | 1 | 0.0016 | 0.0016 | 0.0016 | 0.0018 | 0.0021 | 0.0026 | 95% |
| Bi–F | 2.103 | 1 | 0.0023 | 0.0024 | 0.0028 | 0.0034 | 0.0045 | 0.0057 | 85% |
| Bi–F | 2.104 | 1 | 0.0022 | 0.0023 | 0.0027 | 0.0033 | 0.0043 | 0.0055 | 86% |
| Bi–F | 2.105 | 1 | 0.0022 | 0.0024 | 0.0028 | 0.0034 | 0.0045 | 0.0058 | 85% |
| Bi–F | 2.107 | 1 | 0.0022 | 0.0024 | 0.0028 | 0.0034 | 0.0046 | 0.0058 | 85% |
| Bi–F | 2.107 | 1 | 0.0022 | 0.0023 | 0.0027 | 0.0033 | 0.0044 | 0.0056 | 86% |
| Bi–F | 2.107 | 1 | 0.0023 | 0.0024 | 0.0028 | 0.0034 | 0.0045 | 0.0058 | 85% |
| Bi–F | 2.126 | 1 | 0.0023 | 0.0025 | 0.0030 | 0.0038 | 0.0051 | 0.0065 | 83% |
| Bi–F | 2.131 | 1 | 0.0023 | 0.0025 | 0.0031 | 0.0039 | 0.0053 | 0.0067 | 83% |
| Bi–F | 2.140 | 1 | 0.0023 | 0.0025 | 0.0031 | 0.0039 | 0.0053 | 0.0068 | 83% |
| Bi–F | 2.143 | 1 | 0.0023 | 0.0025 | 0.0031 | 0.0039 | 0.0053 | 0.0068 | 83% |
| Bi–F | 2.149 | 1 | 0.0026 | 0.0027 | 0.0033 | 0.0042 | 0.0057 | 0.0072 | 85% |
| Bi–F | 2.157 | 1 | 0.0026 | 0.0028 | 0.0034 | 0.0043 | 0.0059 | 0.0075 | 84% |

Where a shell is narrow, a measurement sees its thermal σ² and the static variance of its lengths added together. By kind, and split at any gap of over 0.2 Å, these are:

| Pair | Contacts in the primitive cell | Mean length (Å) | Static variance (Å²) | Thermal σ² at 20 K (Å²) | At 300 K | Range of lengths (Å) | Range of σ² at 300 K |
| --- | --- | --- | --- | --- | --- | --- | --- |
| Sb–F | 6 | 1.895 | 0.0057 | 0.0017 | 0.0021 | 1.839 to 2.003 | 0.0016 to 0.0032 |
| Ta–F from 1.82 Å | 4 | 1.839 | 0.0003 | 0.0014 | 0.0015 | 1.822 to 1.855 | 0.0014 to 0.0016 |
| Ta–F from 2.09 Å | 2 | 2.096 | 0.0000 | 0.0025 | 0.0040 | 2.093 to 2.100 | 0.0039 to 0.0041 |
| Bi–F | 36 | 2.000 | 0.0077 | 0.0018 | 0.0024 | 1.931 to 2.157 | 0.0017 to 0.0043 |

#### Pair distribution

Every pair within 13.5 Å adds a Gaussian of variance σ² at its distance. With ρᵢⱼ(r) the pairs of two elements per Å and per atom, each counted from both of its atoms, ρ the atoms per Å³ and w an element's weight, G(r) = Σ wᵢ·wⱼ·ρᵢⱼ(r)/(⟨w⟩²·r) − 4πr·ρ. Here ρ = 1/14.270. For X-rays w is taken as the atomic number, and for neutrons it is the natural element's scattering length in pymatgen's table. At 300 K, in 1/Å²:

| r (Å) | X-rays | neutrons |
| --- | --- | --- |
| 1.20 | −1.06 | −1.06 |
| 1.30 | −1.14 | −1.14 |
| 1.40 | −1.23 | −1.23 |
| 1.50 | −1.32 | −1.32 |
| 1.60 | −1.41 | −1.41 |
| 1.70 | −1.49 | −1.49 |
| 1.80 | −0.04 | −0.47 |
| 1.90 | 5.00 | 3.27 |
| 2.00 | 2.04 | 1.07 |
| 2.10 | 1.15 | 0.36 |
| 2.20 | −0.65 | −0.98 |
| 2.30 | −1.95 | −1.93 |
| 2.40 | −2.06 | −1.86 |
| 2.50 | −1.98 | −1.22 |
| 2.60 | −1.71 | 0.32 |
| 2.70 | −1.34 | 2.34 |
| 2.80 | −1.18 | 3.37 |
| 2.90 | −1.35 | 2.87 |
| 3.00 | −1.68 | 1.61 |
| 3.10 | −1.98 | 0.26 |
| 3.20 | −2.07 | −0.78 |
| 3.30 | −1.84 | −1.32 |
| 3.40 | −1.34 | −1.38 |
| 3.50 | −0.90 | −1.26 |
| 3.60 | −0.82 | −1.18 |
| 3.70 | −1.13 | −1.29 |
| 3.80 | −1.09 | −1.04 |
| 3.90 | 0.82 | −0.48 |
| 4.00 | 1.08 | −0.79 |
| 4.10 | −0.10 | −0.90 |
| 4.20 | 0.86 | −0.74 |
| 4.30 | −0.17 | −0.74 |
| 4.40 | −0.30 | −0.43 |
| 4.50 | 0.57 | 0.19 |
| 4.60 | 1.32 | 0.84 |
| 4.70 | 2.31 | 1.57 |
| 4.80 | 3.78 | 2.40 |
| 4.90 | 4.88 | 2.99 |
| 5.00 | 4.43 | 2.79 |
| 5.10 | 2.53 | 1.66 |
| 5.20 | 0.66 | 0.15 |
| 5.30 | −0.35 | −1.01 |
| 5.40 | −1.03 | −1.48 |
| 5.50 | −1.71 | −1.36 |
| 5.60 | −1.94 | −0.93 |
| 5.70 | −1.76 | −0.58 |
| 5.80 | −1.56 | −0.48 |
| 5.90 | −1.14 | −0.40 |
| 6.00 | −0.47 | −0.29 |
| 6.10 | 0.33 | −0.18 |
| 6.20 | 1.35 | 0.10 |
| 6.30 | 1.95 | 0.36 |
| 6.40 | 1.41 | 0.40 |
| 6.50 | 0.08 | 0.19 |
| 6.60 | −0.96 | −0.09 |
| 6.70 | −1.32 | −0.37 |
| 6.80 | −1.32 | −0.65 |
| 6.90 | −1.40 | −0.92 |
| 7.00 | −1.72 | −1.09 |
| 7.10 | −2.05 | −0.95 |
| 7.20 | −1.98 | −0.34 |
| 7.30 | −1.26 | 0.72 |
| 7.40 | 0.25 | 1.94 |
| 7.50 | 2.16 | 2.83 |
| 7.60 | 3.01 | 2.84 |
| 7.70 | 1.67 | 1.77 |
| 7.80 | −0.47 | 0.12 |
| 7.90 | −1.34 | −1.34 |
| 8.00 | −1.25 | −2.21 |

#### Kinetic energies and isotopes

An atom's kinetic energy K is half of its share of every mode's energy, and its mean force constant is its mass times its mean square angular frequency. K exceeds the classical 3kT/2 by an amount that, when hot, goes as the force constant over the mass, so among one element's sites the stiffest draws the heavy isotopes most. Modes too soft to count elsewhere are given their classical energy here. For a nominal isotope one unit heavier than the element's mean mass m, whether or not it has one, ln β = (K/kT − 3/2)/(m + 1), to first order in the mass. For the first site below at 300 K that is (48.243/25.852 − 1.5)/(19.00 + 1) = 18.31×10⁻³. Between two phases at equilibrium the difference of their 1000 ln β is the vibrational part of the fractionation, per thousand. In the heaviest elements the nucleus's size matters more.

| Element | Atoms | Nearest neighbour (Å) | K at 20 K (meV) | K at 300 K | K at 600 K | Force constant (N/m) | 1000 ln β at 300 K | At 600 K |
| --- | --- | --- | --- | --- | --- | --- | --- | --- |
| F | 1 | 1.934 | 28.726 | 48.243 | 82.694 | 160 | 18.31 | 4.97 |
| F | 1 | 2.103 | 28.290 | 46.459 | 81.570 | 123 | 14.86 | 3.88 |
| F | 1 | 1.933 | 28.776 | 48.270 | 82.710 | 160 | 18.36 | 4.98 |
| F | 1 | 1.944 | 28.370 | 47.992 | 82.542 | 155 | 17.82 | 4.82 |
| F | 1 | 1.937 | 27.855 | 48.082 | 82.624 | 158 | 18.00 | 4.90 |
| F | 1 | 1.939 | 27.832 | 48.059 | 82.609 | 157 | 17.95 | 4.89 |
| F | 1 | 1.941 | 27.902 | 47.937 | 82.523 | 154 | 17.72 | 4.80 |
| F | 1 | 1.940 | 27.552 | 47.857 | 82.483 | 153 | 17.56 | 4.76 |
| F | 1 | 1.939 | 27.983 | 47.978 | 82.547 | 155 | 17.79 | 4.83 |
| F | 1 | 2.105 | 25.901 | 45.907 | 81.316 | 115 | 13.79 | 3.64 |
| F | 1 | 1.941 | 28.379 | 48.046 | 82.576 | 156 | 17.93 | 4.86 |
| F | 1 | 2.107 | 25.946 | 45.924 | 81.326 | 116 | 13.82 | 3.65 |
| F | 1 | 1.932 | 28.664 | 48.292 | 82.728 | 161 | 18.40 | 5.00 |
| F | 1 | 1.935 | 27.777 | 48.133 | 82.660 | 159 | 18.09 | 4.94 |
| F | 1 | 1.943 | 28.324 | 48.011 | 82.555 | 155 | 17.86 | 4.83 |
| F | 1 | 1.823 | 31.688 | 50.728 | 84.233 | 210 | 23.11 | 6.46 |
| F | 1 | 1.944 | 28.431 | 48.017 | 82.556 | 155 | 17.87 | 4.84 |
| F | 1 | 1.855 | 31.022 | 49.961 | 83.732 | 193 | 21.63 | 5.97 |
| F | 1 | 2.100 | 29.673 | 47.259 | 82.014 | 137 | 16.40 | 4.31 |
| F | 1 | 1.941 | 27.540 | 47.831 | 82.467 | 153 | 17.51 | 4.75 |
| F | 1 | 1.844 | 31.662 | 50.083 | 83.784 | 195 | 21.87 | 6.02 |
| F | 1 | 2.093 | 29.706 | 47.300 | 82.038 | 138 | 16.48 | 4.33 |
| F | 1 | 1.844 | 31.603 | 50.048 | 83.762 | 194 | 21.80 | 6.00 |
| F | 1 | 1.941 | 28.307 | 48.041 | 82.574 | 156 | 17.92 | 4.85 |
| F | 1 | 1.841 | 30.975 | 49.972 | 83.747 | 194 | 21.65 | 5.99 |
| F | 1 | 1.839 | 31.006 | 50.004 | 83.769 | 195 | 21.71 | 6.01 |
| F | 1 | 1.936 | 28.035 | 48.075 | 82.608 | 157 | 17.98 | 4.89 |
| F | 1 | 1.940 | 27.734 | 47.898 | 82.504 | 154 | 17.64 | 4.79 |
| F | 1 | 1.937 | 28.004 | 48.058 | 82.598 | 157 | 17.95 | 4.88 |
| F | 1 | 2.000 | 27.660 | 46.786 | 81.799 | 131 | 15.49 | 4.10 |
| F | 1 | 1.944 | 28.307 | 47.976 | 82.534 | 154 | 17.79 | 4.81 |
| F | 1 | 2.003 | 27.603 | 46.764 | 81.786 | 130 | 15.45 | 4.09 |
| F | 1 | 1.854 | 31.044 | 49.986 | 83.748 | 194 | 21.68 | 5.99 |
| F | 1 | 1.822 | 31.678 | 50.753 | 84.251 | 211 | 23.16 | 6.48 |
| F | 1 | 1.943 | 28.345 | 48.020 | 82.560 | 155 | 17.88 | 4.84 |
| F | 1 | 1.934 | 27.727 | 48.149 | 82.673 | 159 | 18.13 | 4.95 |
| F | 1 | 1.942 | 28.251 | 48.004 | 82.553 | 155 | 17.84 | 4.83 |
| F | 1 | 1.931 | 28.648 | 48.309 | 82.740 | 161 | 18.44 | 5.01 |
| F | 1 | 2.107 | 28.312 | 46.497 | 81.592 | 124 | 14.93 | 3.90 |
| F | 1 | 1.939 | 27.748 | 47.916 | 82.515 | 154 | 17.68 | 4.80 |
| Sb | 1 | 1.839 | 23.079 | 46.322 | 81.713 | 834 | 2.38 | 0.65 |
| Ta | 1 | 1.822 | 16.734 | 43.756 | 80.298 | 817 | 1.06 | 0.29 |
| Bi | 1 | 1.939 | 14.358 | 42.498 | 79.565 | 685 | 0.69 | 0.19 |
| Bi | 1 | 1.933 | 14.636 | 42.539 | 79.591 | 695 | 0.69 | 0.19 |
| Bi | 1 | 1.941 | 14.624 | 42.556 | 79.594 | 695 | 0.70 | 0.19 |
| Bi | 1 | 1.931 | 14.214 | 42.529 | 79.590 | 695 | 0.69 | 0.19 |
| Bi | 1 | 1.937 | 14.608 | 42.553 | 79.593 | 695 | 0.70 | 0.19 |
| Bi | 1 | 1.936 | 14.335 | 42.492 | 79.562 | 685 | 0.68 | 0.18 |

### Ordering F2-8

The phonons are the learned potential's, from a supercell of 2880 atoms and a mesh of 8×6×6 wave vectors. Distances are those of its static structure, with no thermal expansion.

#### Near contacts

Each row is a set of contacts that symmetry makes equal, in the first shell of its two elements. Two elements are listed if their shortest distance is within 1.25 times the larger of their nearest-neighbour distances. A shell ends at the widest gap in their distances that begins within 1.35 times the shortest. σ² is in Å². The last column is the share of the two atoms' separate motion at 300 K that their moving together removes.

| Pair | Length (Å) | In the primitive cell | σ² at 20 K | σ² at 100 K | σ² at 200 K | σ² at 300 K | σ² at 450 K | σ² at 600 K | Correlation |
| --- | --- | --- | --- | --- | --- | --- | --- | --- | --- |
| Sb–F | 1.848 | 1 | 0.0015 | 0.0015 | 0.0015 | 0.0016 | 0.0019 | 0.0022 | 95% |
| Sb–F | 1.848 | 1 | 0.0015 | 0.0015 | 0.0015 | 0.0016 | 0.0019 | 0.0022 | 95% |
| Sb–F | 1.849 | 1 | 0.0015 | 0.0015 | 0.0015 | 0.0016 | 0.0019 | 0.0022 | 95% |
| Sb–F | 1.850 | 1 | 0.0015 | 0.0015 | 0.0015 | 0.0016 | 0.0019 | 0.0022 | 95% |
| Sb–F | 1.977 | 1 | 0.0021 | 0.0022 | 0.0024 | 0.0029 | 0.0037 | 0.0047 | 87% |
| Sb–F | 1.985 | 1 | 0.0021 | 0.0022 | 0.0024 | 0.0029 | 0.0037 | 0.0046 | 88% |
| Ta–F | 1.819 | 1 | 0.0013 | 0.0013 | 0.0014 | 0.0014 | 0.0016 | 0.0019 | 95% |
| Ta–F | 1.820 | 1 | 0.0013 | 0.0013 | 0.0014 | 0.0014 | 0.0016 | 0.0019 | 95% |
| Ta–F | 1.850 | 1 | 0.0014 | 0.0014 | 0.0014 | 0.0015 | 0.0018 | 0.0021 | 95% |
| Ta–F | 1.853 | 1 | 0.0014 | 0.0014 | 0.0015 | 0.0016 | 0.0018 | 0.0021 | 95% |
| Ta–F | 2.091 | 1 | 0.0025 | 0.0026 | 0.0031 | 0.0039 | 0.0053 | 0.0067 | 86% |
| Ta–F | 2.135 | 1 | 0.0026 | 0.0028 | 0.0036 | 0.0046 | 0.0063 | 0.0081 | 84% |
| Bi–F | 1.931 | 1 | 0.0015 | 0.0015 | 0.0016 | 0.0017 | 0.0020 | 0.0024 | 95% |
| Bi–F | 1.932 | 1 | 0.0015 | 0.0015 | 0.0016 | 0.0017 | 0.0021 | 0.0025 | 95% |
| Bi–F | 1.932 | 1 | 0.0015 | 0.0015 | 0.0016 | 0.0017 | 0.0020 | 0.0025 | 95% |
| Bi–F | 1.932 | 1 | 0.0015 | 0.0015 | 0.0016 | 0.0017 | 0.0020 | 0.0025 | 95% |
| Bi–F | 1.933 | 1 | 0.0015 | 0.0015 | 0.0016 | 0.0017 | 0.0020 | 0.0025 | 95% |
| Bi–F | 1.935 | 1 | 0.0015 | 0.0015 | 0.0016 | 0.0017 | 0.0020 | 0.0024 | 93% |
| Bi–F | 1.935 | 1 | 0.0015 | 0.0015 | 0.0016 | 0.0017 | 0.0020 | 0.0024 | 93% |
| Bi–F | 1.936 | 1 | 0.0016 | 0.0016 | 0.0016 | 0.0017 | 0.0021 | 0.0025 | 95% |
| Bi–F | 1.936 | 1 | 0.0015 | 0.0015 | 0.0016 | 0.0017 | 0.0020 | 0.0024 | 93% |
| Bi–F | 1.937 | 1 | 0.0015 | 0.0015 | 0.0016 | 0.0017 | 0.0020 | 0.0024 | 94% |
| Bi–F | 1.937 | 1 | 0.0015 | 0.0015 | 0.0016 | 0.0017 | 0.0020 | 0.0024 | 94% |
| Bi–F | 1.939 | 1 | 0.0015 | 0.0015 | 0.0016 | 0.0017 | 0.0020 | 0.0024 | 93% |
| Bi–F | 1.940 | 1 | 0.0016 | 0.0016 | 0.0016 | 0.0018 | 0.0021 | 0.0025 | 95% |
| Bi–F | 1.940 | 1 | 0.0016 | 0.0016 | 0.0016 | 0.0018 | 0.0021 | 0.0025 | 95% |
| Bi–F | 1.941 | 1 | 0.0016 | 0.0016 | 0.0016 | 0.0018 | 0.0021 | 0.0025 | 95% |
| Bi–F | 1.941 | 1 | 0.0016 | 0.0016 | 0.0016 | 0.0018 | 0.0021 | 0.0025 | 95% |
| Bi–F | 1.942 | 1 | 0.0016 | 0.0016 | 0.0016 | 0.0018 | 0.0021 | 0.0025 | 95% |
| Bi–F | 1.942 | 1 | 0.0016 | 0.0016 | 0.0016 | 0.0018 | 0.0021 | 0.0025 | 95% |
| Bi–F | 1.942 | 1 | 0.0016 | 0.0016 | 0.0016 | 0.0018 | 0.0021 | 0.0025 | 95% |
| Bi–F | 1.942 | 1 | 0.0016 | 0.0016 | 0.0016 | 0.0018 | 0.0021 | 0.0025 | 95% |
| Bi–F | 1.942 | 1 | 0.0016 | 0.0016 | 0.0016 | 0.0018 | 0.0021 | 0.0025 | 95% |
| Bi–F | 1.943 | 1 | 0.0016 | 0.0016 | 0.0016 | 0.0018 | 0.0021 | 0.0025 | 95% |
| Bi–F | 1.943 | 1 | 0.0016 | 0.0016 | 0.0016 | 0.0018 | 0.0021 | 0.0026 | 95% |
| Bi–F | 1.944 | 1 | 0.0016 | 0.0016 | 0.0016 | 0.0018 | 0.0021 | 0.0026 | 95% |
| Bi–F | 2.100 | 1 | 0.0022 | 0.0023 | 0.0027 | 0.0033 | 0.0044 | 0.0056 | 85% |
| Bi–F | 2.101 | 1 | 0.0022 | 0.0023 | 0.0028 | 0.0034 | 0.0045 | 0.0057 | 85% |
| Bi–F | 2.108 | 1 | 0.0023 | 0.0024 | 0.0027 | 0.0033 | 0.0044 | 0.0056 | 86% |
| Bi–F | 2.113 | 1 | 0.0024 | 0.0025 | 0.0029 | 0.0035 | 0.0047 | 0.0060 | 85% |
| Bi–F | 2.114 | 1 | 0.0024 | 0.0025 | 0.0029 | 0.0035 | 0.0047 | 0.0059 | 84% |
| Bi–F | 2.116 | 1 | 0.0023 | 0.0024 | 0.0029 | 0.0036 | 0.0048 | 0.0061 | 85% |
| Bi–F | 2.118 | 1 | 0.0023 | 0.0025 | 0.0030 | 0.0037 | 0.0050 | 0.0064 | 84% |
| Bi–F | 2.124 | 1 | 0.0023 | 0.0025 | 0.0030 | 0.0038 | 0.0051 | 0.0065 | 83% |
| Bi–F | 2.134 | 1 | 0.0023 | 0.0026 | 0.0032 | 0.0040 | 0.0054 | 0.0069 | 83% |
| Bi–F | 2.138 | 1 | 0.0025 | 0.0026 | 0.0032 | 0.0040 | 0.0054 | 0.0069 | 85% |
| Bi–F | 2.147 | 1 | 0.0026 | 0.0027 | 0.0033 | 0.0041 | 0.0056 | 0.0072 | 85% |
| Bi–F | 2.184 | 1 | 0.0025 | 0.0029 | 0.0038 | 0.0049 | 0.0068 | 0.0087 | 79% |

Where a shell is narrow, a measurement sees its thermal σ² and the static variance of its lengths added together. By kind, and split at any gap of over 0.2 Å, these are:

| Pair | Contacts in the primitive cell | Mean length (Å) | Static variance (Å²) | Thermal σ² at 20 K (Å²) | At 300 K | Range of lengths (Å) | Range of σ² at 300 K |
| --- | --- | --- | --- | --- | --- | --- | --- |
| Sb–F | 6 | 1.893 | 0.0039 | 0.0017 | 0.0020 | 1.848 to 1.985 | 0.0016 to 0.0029 |
| Ta–F from 1.82 Å | 4 | 1.836 | 0.0003 | 0.0014 | 0.0015 | 1.819 to 1.853 | 0.0014 to 0.0016 |
| Ta–F from 2.09 Å | 2 | 2.113 | 0.0005 | 0.0025 | 0.0042 | 2.091 to 2.135 | 0.0039 to 0.0046 |
| Bi–F | 36 | 2.000 | 0.0079 | 0.0018 | 0.0024 | 1.931 to 2.184 | 0.0017 to 0.0049 |

#### Pair distribution

Every pair within 13.5 Å adds a Gaussian of variance σ² at its distance. With ρᵢⱼ(r) the pairs of two elements per Å and per atom, each counted from both of its atoms, ρ the atoms per Å³ and w an element's weight, G(r) = Σ wᵢ·wⱼ·ρᵢⱼ(r)/(⟨w⟩²·r) − 4πr·ρ. Here ρ = 1/14.253. For X-rays w is taken as the atomic number, and for neutrons it is the natural element's scattering length in pymatgen's table. At 300 K, in 1/Å²:

| r (Å) | X-rays | neutrons |
| --- | --- | --- |
| 1.20 | −1.06 | −1.06 |
| 1.30 | −1.15 | −1.15 |
| 1.40 | −1.23 | −1.23 |
| 1.50 | −1.32 | −1.32 |
| 1.60 | −1.41 | −1.41 |
| 1.70 | −1.49 | −1.49 |
| 1.80 | −0.08 | −0.51 |
| 1.90 | 5.18 | 3.41 |
| 2.00 | 1.93 | 0.98 |
| 2.10 | 1.04 | 0.28 |
| 2.20 | −0.59 | −0.94 |
| 2.30 | −1.92 | −1.91 |
| 2.40 | −2.06 | −1.88 |
| 2.50 | −1.99 | −1.22 |
| 2.60 | −1.70 | 0.39 |
| 2.70 | −1.33 | 2.39 |
| 2.80 | −1.17 | 3.39 |
| 2.90 | −1.36 | 2.84 |
| 3.00 | −1.69 | 1.53 |
| 3.10 | −1.97 | 0.22 |
| 3.20 | −2.05 | −0.77 |
| 3.30 | −1.82 | −1.29 |
| 3.40 | −1.35 | −1.38 |
| 3.50 | −0.94 | −1.28 |
| 3.60 | −0.86 | −1.20 |
| 3.70 | −1.09 | −1.19 |
| 3.80 | −0.89 | −1.05 |
| 3.90 | 0.73 | −0.55 |
| 4.00 | 0.48 | −0.75 |
| 4.10 | −0.76 | −0.97 |
| 4.20 | 1.49 | −0.75 |
| 4.30 | 0.16 | −0.80 |
| 4.40 | −0.30 | −0.45 |
| 4.50 | 0.70 | 0.27 |
| 4.60 | 1.60 | 0.96 |
| 4.70 | 2.62 | 1.67 |
| 4.80 | 3.87 | 2.42 |
| 4.90 | 4.72 | 2.92 |
| 5.00 | 4.30 | 2.70 |
| 5.10 | 2.64 | 1.64 |
| 5.20 | 0.82 | 0.22 |
| 5.30 | −0.40 | −0.92 |
| 5.40 | −1.25 | −1.42 |
| 5.50 | −1.92 | −1.34 |
| 5.60 | −2.13 | −0.97 |
| 5.70 | −1.92 | −0.66 |
| 5.80 | −1.65 | −0.56 |
| 5.90 | −1.28 | −0.55 |
| 6.00 | −0.59 | −0.45 |
| 6.10 | 0.51 | −0.15 |
| 6.20 | 1.55 | 0.14 |
| 6.30 | 2.04 | 0.39 |
| 6.40 | 1.45 | 0.47 |
| 6.50 | 0.10 | 0.26 |
| 6.60 | −0.94 | −0.02 |
| 6.70 | −1.32 | −0.31 |
| 6.80 | −1.39 | −0.59 |
| 6.90 | −1.54 | −0.87 |
| 7.00 | −1.87 | −1.06 |
| 7.10 | −2.15 | −0.94 |
| 7.20 | −2.03 | −0.34 |
| 7.30 | −1.22 | 0.70 |
| 7.40 | 0.46 | 1.91 |
| 7.50 | 2.51 | 2.78 |
| 7.60 | 3.27 | 2.75 |
| 7.70 | 1.77 | 1.66 |
| 7.80 | −0.38 | 0.04 |
| 7.90 | −1.29 | −1.39 |
| 8.00 | −1.19 | −2.22 |

#### Kinetic energies and isotopes

An atom's kinetic energy K is half of its share of every mode's energy, and its mean force constant is its mass times its mean square angular frequency. K exceeds the classical 3kT/2 by an amount that, when hot, goes as the force constant over the mass, so among one element's sites the stiffest draws the heavy isotopes most. Modes too soft to count elsewhere are given their classical energy here. For a nominal isotope one unit heavier than the element's mean mass m, whether or not it has one, ln β = (K/kT − 3/2)/(m + 1), to first order in the mass. For the first site below at 300 K that is (48.278/25.852 − 1.5)/(19.00 + 1) = 18.38×10⁻³. Between two phases at equilibrium the difference of their 1000 ln β is the vibrational part of the fractionation, per thousand. In the heaviest elements the nucleus's size matters more.

| Element | Atoms | Nearest neighbour (Å) | K at 20 K (meV) | K at 300 K | K at 600 K | Force constant (N/m) | 1000 ln β at 300 K | At 600 K |
| --- | --- | --- | --- | --- | --- | --- | --- | --- |
| F | 1 | 1.932 | 28.764 | 48.278 | 82.716 | 160 | 18.38 | 4.99 |
| F | 1 | 2.113 | 28.259 | 46.433 | 81.556 | 122 | 14.81 | 3.87 |
| F | 1 | 1.932 | 28.875 | 48.314 | 82.736 | 161 | 18.45 | 5.01 |
| F | 1 | 1.940 | 28.608 | 48.122 | 82.617 | 157 | 18.07 | 4.89 |
| F | 1 | 1.935 | 27.960 | 48.166 | 82.675 | 159 | 18.16 | 4.95 |
| F | 1 | 1.935 | 27.972 | 48.132 | 82.653 | 159 | 18.09 | 4.93 |
| F | 1 | 1.848 | 31.027 | 49.817 | 83.630 | 190 | 21.35 | 5.87 |
| F | 1 | 1.942 | 27.549 | 47.836 | 82.470 | 153 | 17.52 | 4.75 |
| F | 1 | 1.942 | 27.814 | 47.890 | 82.495 | 153 | 17.62 | 4.78 |
| F | 1 | 1.977 | 27.504 | 46.698 | 81.749 | 129 | 15.32 | 4.06 |
| F | 1 | 1.942 | 28.401 | 48.043 | 82.574 | 156 | 17.92 | 4.85 |
| F | 1 | 2.116 | 25.963 | 45.878 | 81.297 | 115 | 13.73 | 3.62 |
| F | 1 | 1.933 | 28.684 | 48.280 | 82.720 | 161 | 18.38 | 4.99 |
| F | 1 | 1.937 | 27.787 | 48.117 | 82.649 | 159 | 18.06 | 4.93 |
| F | 1 | 1.849 | 31.483 | 49.955 | 83.700 | 192 | 21.62 | 5.94 |
| F | 1 | 1.820 | 31.849 | 50.861 | 84.317 | 213 | 23.37 | 6.54 |
| F | 1 | 1.850 | 31.208 | 49.803 | 83.613 | 189 | 21.33 | 5.86 |
| F | 1 | 1.850 | 31.255 | 50.133 | 83.841 | 197 | 21.96 | 6.08 |
| F | 1 | 1.985 | 31.216 | 48.140 | 82.503 | 152 | 18.11 | 4.78 |
| F | 1 | 1.848 | 30.694 | 49.729 | 83.585 | 189 | 21.18 | 5.83 |
| F | 1 | 1.932 | 28.777 | 48.305 | 82.733 | 161 | 18.43 | 5.01 |
| F | 1 | 2.091 | 29.788 | 47.309 | 82.041 | 138 | 16.50 | 4.34 |
| F | 1 | 1.936 | 28.630 | 48.188 | 82.662 | 159 | 18.20 | 4.94 |
| F | 1 | 1.943 | 28.208 | 47.983 | 82.540 | 155 | 17.80 | 4.82 |
| F | 1 | 1.939 | 27.867 | 48.057 | 82.607 | 157 | 17.95 | 4.89 |
| F | 1 | 1.936 | 27.863 | 48.105 | 82.638 | 158 | 18.04 | 4.92 |
| F | 1 | 1.943 | 27.850 | 47.887 | 82.492 | 153 | 17.62 | 4.77 |
| F | 1 | 1.940 | 27.676 | 47.885 | 82.498 | 154 | 17.62 | 4.78 |
| F | 1 | 1.942 | 27.941 | 47.934 | 82.520 | 154 | 17.71 | 4.80 |
| F | 1 | 2.100 | 26.022 | 46.033 | 81.389 | 118 | 14.03 | 3.71 |
| F | 1 | 1.944 | 28.423 | 48.010 | 82.551 | 155 | 17.86 | 4.83 |
| F | 1 | 2.101 | 25.834 | 45.888 | 81.306 | 115 | 13.75 | 3.63 |
| F | 1 | 1.853 | 31.207 | 50.060 | 83.791 | 195 | 21.82 | 6.03 |
| F | 1 | 1.819 | 31.871 | 50.855 | 84.313 | 213 | 23.36 | 6.53 |
| F | 1 | 1.941 | 28.380 | 48.057 | 82.583 | 156 | 17.95 | 4.86 |
| F | 1 | 1.937 | 27.666 | 48.087 | 82.634 | 158 | 18.01 | 4.91 |
| F | 1 | 1.942 | 28.561 | 48.080 | 82.591 | 156 | 17.99 | 4.87 |
| F | 1 | 1.931 | 28.692 | 48.316 | 82.743 | 161 | 18.45 | 5.02 |
| F | 1 | 2.114 | 28.521 | 46.579 | 81.635 | 125 | 15.09 | 3.95 |
| F | 1 | 1.941 | 27.690 | 47.854 | 82.478 | 153 | 17.56 | 4.76 |
| Sb | 1 | 1.848 | 23.055 | 46.336 | 81.709 | 832 | 2.38 | 0.65 |
| Ta | 1 | 1.819 | 16.679 | 43.772 | 80.312 | 822 | 1.06 | 0.29 |
| Bi | 1 | 1.942 | 14.559 | 42.532 | 79.581 | 691 | 0.69 | 0.19 |
| Bi | 1 | 1.932 | 14.384 | 42.498 | 79.573 | 689 | 0.69 | 0.19 |
| Bi | 1 | 1.931 | 14.326 | 42.550 | 79.600 | 699 | 0.69 | 0.19 |
| Bi | 1 | 1.940 | 14.511 | 42.525 | 79.578 | 690 | 0.69 | 0.19 |
| Bi | 1 | 1.932 | 14.603 | 42.531 | 79.588 | 694 | 0.69 | 0.19 |
| Bi | 1 | 1.941 | 14.530 | 42.530 | 79.580 | 690 | 0.69 | 0.19 |

### Limits

As a test, six supercells were drawn from the harmonic phonons' own distribution of displacements, with zero-point motion. This is the rms force that the harmonic constants miss in them, as a share of the whole, at the first of 100, 300 and 600 K where it passes 40%. The test's supercell is smaller than the phonons', and has harmonic constants of its own. A large share need not shift an element's mean frequency much.

| T (K) | All atoms of ordering F2-1 | F | Sb | Ta | Bi |
| --- | --- | --- | --- | --- | --- |
| 600 | 46% | 50% | 37% | 40% | 39% |

| T (K) | All atoms of ordering F2-6 | F | Sb | Ta | Bi |
| --- | --- | --- | --- | --- | --- |
| 600 | 45% | 50% | 32% | 38% | 38% |

| T (K) | All atoms of ordering F2-8 | F | Sb | Ta | Bi |
| --- | --- | --- | --- | --- | --- |
| 600 | 45% | 49% | 35% | 43% | 39% |

The motion is harmonic, so the peaks are symmetric. These values have no error bar of their own. With the force constants interpolated between the supercell's own wave vectors, ordering F2-1 has imaginary modes down to 0.17i THz, which are left out of any sum that meets them. At q = (−1/18, 1/9, 1/9) in the conventional cell's reciprocal axes, interpolation gives 0.17i THz, and a supercell that holds that wave vector gives 0.25 THz. So that mode is an artefact of the interpolation. With the force constants interpolated between the supercell's own wave vectors, ordering F2-6 has imaginary modes down to 0.16i THz, which are left out of any sum that meets them. At q = (−1/19, 2/19, 2/19) in the conventional cell's reciprocal axes, interpolation gives 0.16i THz, and a supercell that holds that wave vector gives 0.24 THz. So that mode is an artefact of the interpolation. With the force constants interpolated between the supercell's own wave vectors, ordering F2-8 has imaginary modes down to 0.16i THz, which are left out of any sum that meets them. At q = (−1/12, 1/12, 1/12) in the conventional cell's reciprocal axes, interpolation gives 0.15i THz, and a supercell that holds that wave vector gives 0.25 THz. So that mode is an artefact of the interpolation. In ordering F2-1 46% of the rms force at 600 K isn't harmonic, so its values at that temperature and above are rough. In ordering F2-6 45% of the rms force at 600 K isn't harmonic, so its values at that temperature and above are rough. In ordering F2-8 45% of the rms force at 600 K isn't harmonic, so its values at that temperature and above are rough. No separate long-range electric term is added to the phonons, so the splitting of longitudinal from transverse optical modes is missing at Γ and rough near it.

## Optical properties of TaBi6SbF40 in polymorph F2

Values are weighted means over 2 orderings of this polymorph, ordering F2-1 (P1) (65%) and ordering F2-6 (P1) (20%), which together stand for 85% of its weight at 300 K. Each one's share includes the orderings that it stands for, which have no DFT of their own.

### Ordering F2-1 (P1)

#### Set-up

The cell has 48 atoms, and these vectors in Å, which fix the axes x, y and z and all fractional coordinates: a₁ = (7.5908, -0.0256, 0.0105); a₂ = (3.1988, 9.2755, 0.0479); a₃ = (1.0591, 3.0786, 9.4891). The ground state is that of r²SCAN+rVV10 in VASP, at 600 eV on a 3×2×2 mesh, with 410 valence electrons.

```
       N       E                     dE             d eps       ncg     rms          rms(c)
DAV:   1    -0.641652131965E+03   -0.64165E+03   -0.71627E+00  6392   0.258E+01    0.333E+01
DAV:   2    -0.641591798671E+03    0.60333E-01   -0.92901E-01  7984   0.845E+00    0.282E+01
DAV:   3    -0.641758560888E+03   -0.16676E+00   -0.86115E-01  7832   0.113E+01    0.377E+01
DAV:   4    -0.641587318634E+03    0.17124E+00   -0.51821E-01  8024   0.101E+01    0.413E+00
DAV:   5    -0.641593830110E+03   -0.65115E-02   -0.67229E-02  7184   0.113E+00    0.253E+00
DAV:   6    -0.641594070821E+03   -0.24071E-03   -0.42029E-03  7896   0.724E-01    0.844E-01
DAV:   7    -0.641594236769E+03   -0.16595E-03   -0.78449E-04  7656   0.150E-01    0.206E-01
DAV:   8    -0.641594160652E+03    0.76117E-04   -0.57542E-05  4104   0.137E-01    0.181E-01
DAV:   9    -0.641594140332E+03    0.20320E-04   -0.11178E-04  5056   0.683E-02    0.115E-01
DAV:  10    -0.641594130489E+03    0.98431E-05   -0.17159E-05  2840   0.419E-02
   1 F= -.64159413E+03 E0= -.64159413E+03  d E =-.453008E-12
```

Its density was then held while many empty bands were found on other meshes. ε₂ is the sum of the squared dipoles of all the vertical transitions at each energy, broadened by Gaussians of 0.1 eV, since tetrahedra need too much memory in so large a cell. This treats electrons and holes as independent, so it has no excitons, no local fields and no transitions that need a phonon. These are the optical run's main settings.

```
ENCUT = 600
NBANDS = 399
ISMEAR = 0
SIGMA = 0.1
METAGGA = R2SCAN
LUSE_VDW = True
BPARAM = 11.95
CPARAM = 0.0093
ICHARG = 11
LOPTICS = True
OMEGAMAX = 120
NEDOS = 12001
CSHIFT = 1e-06
```

#### Convergence

On the 3×2×2 mesh VASP's real part begins with the static tensor:

```
  frequency dependent      REAL DIELECTRIC FUNCTION (independent particle, no local field effects) density-density
     E(ev)        X           Y           Z
    0.000000    2.649231    2.771485    2.744997
```

On the 4×3×3 mesh VASP's real part begins with the static tensor:

```
  frequency dependent      REAL DIELECTRIC FUNCTION (independent particle, no local field effects) density-density
     E(ev)        X           Y           Z
    0.000000    2.648713    2.770327    2.744077
```

| Mesh | Distinct points | Bands | Complete to (eV) | Least direct gap (eV) | ε₁(0) along x | Along y | Along z | Mean |
| --- | --- | --- | --- | --- | --- | --- | --- | --- |
| 3×2×2 | 8 | 400 | 29.9 | 2.794 | 2.649 | 2.771 | 2.745 | 2.722 |
| 4×3×3 | 19 | 400 | 29.88 | 2.794 | 2.648 | 2.770 | 2.744 | 2.721 |

A run is complete up to its top band's lowest level, measured from the valence top. VASP rounds the number of bands up to suit its processors, so two meshes can have unlike numbers. The finer mesh is the one used from here on. As a check, the static limit was also summed directly from the dipoles at the mesh's points, as ε = 1 + (8π e²/V) Σ w r²/ΔE, where r² is the squared dipole as a mean over x, y and z, with e² = 14.400 eV Å, V = 667.77 Å³ and w each point's weight with its spins. That gives 2.721, against 2.721 from VASP. Up to 27 eV, where both runs are complete, this sum is 2.633 on the coarser mesh and 2.632 on the finer. The table shows how this sum and the oscillator strengths build up with the transitions' energy.

| Up to (eV) | ε₁(0) so far | Electrons' worth of strength |
| --- | --- | --- |
| 3 | 1.002 | 0.01 |
| 4 | 1.146 | 0.90 |
| 5 | 1.305 | 2.45 |
| 6 | 1.409 | 3.96 |
| 7 | 1.658 | 9.20 |
| 8 | 1.810 | 13.20 |
| 9 | 1.859 | 14.90 |
| 10 | 1.906 | 16.99 |
| 12 | 2.124 | 30.01 |
| 14 | 2.250 | 39.98 |
| 16 | 2.297 | 45.13 |
| 18 | 2.366 | 54.98 |
| 20 | 2.457 | 70.85 |
| 22 | 2.528 | 85.98 |
| 24 | 2.582 | 99.79 |
| 26 | 2.619 | 110.90 |
| 28 | 2.645 | 119.91 |
| 30 | 2.665 | 127.87 |
| all | 2.721 | 172.23 |

A complete set of bands would give about the cell's 410 electrons, so 238 are missing, all in transitions above 29.88 eV. One electron's strength at the energy ΔE adds (4π e² ħ²/mV)/ΔE² = 2.06 eV²/ΔE² to the static permittivity. So the permittivity here is too low, by at most 238 × 2.06/29.88² = 0.55, and by less as far as those transitions lie higher.

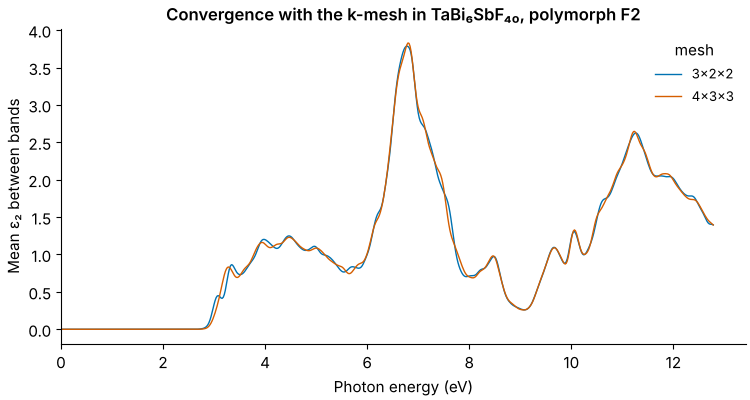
Ordering F2-1 (P1). The mean ε₂ of transitions between bands on each k-mesh, as calculated, with no shift and no further smoothing.

#### The gap

The band edges were sought on the finer mesh and in a further run at the held density, at Γ and at the band edges' own points. These are VASP's levels in eV round the gap, where the edges and the least direct gap lie.

```
 k-point     6 :       0.5000    0.3333    0.0000
  band No.  band energies     occupation
    204      -2.6430      2.00000
    205      -2.6103      2.00000
    206       0.5601      0.00000
    207       0.7879      0.00000
 k-point     1 :       0.0000    0.0000    0.0000
  band No.  band energies     occupation
    204      -2.6639      2.00000
    205      -2.6250      2.00000
    206       0.1694      0.00000
    207       0.9310      0.00000
```

So r²SCAN+rVV10 has the valence top at (0.5, 0.333, 0) and the conduction bottom at Γ, and its gap is 0.1694 − (-2.6103) = 2.780 eV. The least direct gap is 2.794 eV, at Γ.

A semilocal functional tends to make gaps too narrow, so the levels were calculated again in the hybrid HSE06. A gap needs fewer k-points than a spectrum does. It was run at 500 eV on a 3×2×2 mesh, with the band edges' own points added at no weight where the mesh lacks them. r²SCAN was run first with the same settings and no rVV10, to give the starting orbitals and a gap to compare with.

```
 k-point     4 :       0.3333    0.5000    0.0000
  band No.  band energies     occupation
    204      -2.6409      2.00000
    205      -2.6065      2.00000
    206       0.4901      0.00000
    207       0.8657      0.00000
 k-point     1 :       0.0000    0.0000    0.0000
  band No.  band energies     occupation
    204      -2.6582      2.00000
    205      -2.6194      2.00000
    206       0.1834      0.00000
    207       0.9356      0.00000
```

Its gap is 0.1834 − (-2.6065) = 2.790 eV, and its least direct gap among these few points 2.803 eV. The hybrid then took these settings and cycles.

```
ENCUT = 500
NBANDS = 216
GGA = PE
LHFCALC = True
HFSCREEN = 0.20787
PRECFOCK = Fast
```

```
       N       E                     dE             d eps       ncg     rms          rms(c)
DAV:   1    -0.276644293233E+03   -0.27664E+03   -0.50609E+00  7096   0.121E+01    0.720E+01
DAV:   2    -0.276727187790E+03   -0.82895E-01   -0.60290E-01  7592   0.478E+00    0.853E+01
DAV:   3    -0.276725439406E+03    0.17484E-02   -0.61834E-02  6296   0.114E+00    0.799E+01
DAV:   4    -0.276723611945E+03    0.18275E-02   -0.13626E-02  5072   0.661E-01    0.682E+01
DAV:   5    -0.276722914481E+03    0.69746E-03   -0.36031E-03  3336   0.448E-01    0.551E+01
DAV:   6    -0.276722720251E+03    0.19423E-03   -0.18566E-03  2656   0.412E-01    0.427E+01
DAV:   7    -0.276722734465E+03   -0.14214E-04   -0.12714E-03  2384   0.393E-01
   1 F= -.27672273E+03 E0= -.27672273E+03  d E =-.875022E-22
```

These are its levels at every point that was run.

```
 k-point     1 :       0.0000    0.0000    0.0000
  band No.  band energies     occupation
    204      -3.7835      2.00000
    205      -3.7652      2.00000
    206       0.4603      0.00000
    207       1.2789      0.00000
 k-point     2 :       0.3333    0.0000    0.0000
  band No.  band energies     occupation
    204      -3.7814      2.00000
    205      -3.7618      2.00000
    206       0.7107      0.00000
    207       1.1941      0.00000
 k-point     3 :       0.0000    0.5000    0.0000
  band No.  band energies     occupation
    204      -3.8191      2.00000
    205      -3.7968      2.00000
    206       0.6358      0.00000
    207       1.1523      0.00000
 k-point     4 :       0.3333    0.5000    0.0000
  band No.  band energies     occupation
    204      -3.8040      2.00000
    205      -3.7700      2.00000
    206       0.7794      0.00000
    207       1.1973      0.00000
 k-point     5 :       0.0000    0.0000    0.5000
  band No.  band energies     occupation
    204      -3.7898      2.00000
    205      -3.7537      2.00000
    206       0.7482      0.00000
    207       0.8851      0.00000
 k-point     6 :       0.3333    0.0000    0.5000
  band No.  band energies     occupation
    204      -3.7809      2.00000
    205      -3.7601      2.00000
    206       0.8730      0.00000
    207       1.0287      0.00000
 k-point     7 :       0.0000    0.5000    0.5000
  band No.  band energies     occupation
    204      -3.8053      2.00000
    205      -3.7875      2.00000
    206       0.7956      0.00000
    207       0.9554      0.00000
 k-point     8 :       0.3333    0.5000    0.5000
  band No.  band energies     occupation
    204      -3.8055      2.00000
    205      -3.7804      2.00000
    206       0.8773      0.00000
    207       1.0489      0.00000
 k-point     9 :       0.3333    0.3333    0.0000
  band No.  band energies     occupation
    204      -3.8035      2.00000
    205      -3.7653      2.00000
    206       0.7286      0.00000
    207       1.1945      0.00000
```

The valence top lies at (0, 0, 0.5) and the conduction bottom at Γ, so the gap is 0.4603 − (-3.7537) = 4.214 eV. Among these points the least direct gap is 4.226 eV, at Γ. At the same settings the hybrid thus changes the gap by +1.424 eV. Those settings, with no rVV10, a lower cutoff and fewer points, take the gap from r²SCAN+rVV10's 2.780 to 2.790 eV, which no error bar here covers. Against the gap of the spectrum's own bands, HSE06's lies 4.2140 − 2.7797 = 1.4343 eV higher. Moving all their empty levels up by that puts their least direct gap at 2.794 + 1.434 = 4.23 eV.

For an error bar both were run again on a 2×2×2 mesh. First r²SCAN, then HSE06:

```
 k-point     4 :       0.5000    0.5000    0.0000
  band No.  band energies     occupation
    204      -2.6346      2.00000
    205      -2.6008      2.00000
    206       0.5729      0.00000
    207       0.7873      0.00000
 k-point     1 :       0.0000    0.0000    0.0000
  band No.  band energies     occupation
    204      -2.6582      2.00000
    205      -2.6194      2.00000
    206       0.1834      0.00000
    207       0.9356      0.00000
```

```
 k-point     5 :       0.0000    0.0000    0.5000
  band No.  band energies     occupation
    204      -3.7898      2.00000
    205      -3.7537      2.00000
    206       0.7484      0.00000
    207       0.8852      0.00000
 k-point     1 :       0.0000    0.0000    0.0000
  band No.  band energies     occupation
    204      -3.7835      2.00000
    205      -3.7652      2.00000
    206       0.4605      0.00000
    207       1.2790      0.00000
```

Here the gaps are 0.1834 − (-2.6008) = 2.784 eV and 0.4605 − (-3.7537) = 4.214 eV, so the hybrid's change is +1.430 eV. HSE06's gaps on the two meshes differ by |4.2140 − 4.2142| = 0.0002 eV.

Spin–orbit coupling was left out, since no p, d or f shell of arsenic or a heavier element makes up 5% of either band edge.

#### Which transitions are allowed

A transition's oscillator strength along an axis is f = ΔE |r|² / (ħ²/2m), with r the dipole between its two states, read from VASP's file WAVEDER. It is added up over degenerate levels, for one spin. ħ²/2m is 3.810 eV Å². Here and below, physical constants are CODATA's. V1 is the highest filled band and C1 the lowest empty one. Here a transition counts as allowed if f reaches 0.05 along some axis, as forbidden if it stays under 0.001, and as weak in between. These are the lowest at the points of the further run, among those from at most the 11 highest filled bands to at most the 7 lowest empty ones, with r²SCAN+rVV10's own energies.

At Γ:

| ΔE (eV) | From | To | r² along x, y, z (Å²) | f along x | f along y | f along z | Kind |
| --- | --- | --- | --- | --- | --- | --- | --- |
| 2.794 | V1 (F p 99%) | C1 (F p 56% and Bi s 35%) | 0.0026, 0.0052, 0.0018 | 0.0019 | 0.0038 | 0.0013 | weak |
| 2.833 | V2 (F p 99%) | C1 (F p 56% and Bi s 35%) | 0.0002, 0.0014, 0.0001 | 0.0001 | 0.0010 | 0.0001 | weak |
| 2.864 | V3 (F p 98%) | C1 (F p 56% and Bi s 35%) | 0.0133, 0.0220, 0.0005 | 0.0100 | 0.0165 | 0.0004 | weak |
| 2.895 | V4 (F p 99%) | C1 (F p 56% and Bi s 35%) | 0.0021, 0.0067, 0.0010 | 0.0016 | 0.0051 | 0.0007 | weak |
| 2.933 | V5 (F p 99%) | C1 (F p 56% and Bi s 35%) | 0.0000, 0.0000, 0.0013 | 0.0000 | 0.0000 | 0.0010 | forbidden |
| 2.961 | V6 (F p 98%) | C1 (F p 56% and Bi s 35%) | 0.0547, 0.0000, 0.0056 | 0.0425 | 0.0000 | 0.0043 | weak |
| 2.963 | V7 (F p 98%) | C1 (F p 56% and Bi s 35%) | 0.0075, 0.0143, 0.0149 | 0.0058 | 0.0111 | 0.0116 | weak |
| 2.991 | V8 (F p 98%) | C1 (F p 56% and Bi s 35%) | 0.0247, 0.0085, 0.0030 | 0.0194 | 0.0067 | 0.0024 | weak |
| 2.997 | V9 (F p 97%) | C1 (F p 56% and Bi s 35%) | 0.1750, 0.0749, 0.0018 | 0.1376 | 0.0589 | 0.0014 | allowed |
| 3.008 | V10 (F p 98%) | C1 (F p 56% and Bi s 35%) | 0.0147, 0.0518, 0.0000 | 0.0116 | 0.0409 | 0.0000 | weak |
| 3.033 | V11 (F p 98%) | C1 (F p 56% and Bi s 35%) | 0.1490, 0.0653, 0.0047 | 0.1186 | 0.0520 | 0.0038 | allowed |
| 3.556 | V1 (F p 99%) | C2 (F p 56% and Bi s 37%) | 0.0001, 0.0034, 0.0000 | 0.0001 | 0.0032 | 0.0000 | weak |

At (0.333, 0.333, 0):

| ΔE (eV) | From | To | r² along x, y, z (Å²) | f along x | f along y | f along z | Kind |
| --- | --- | --- | --- | --- | --- | --- | --- |
| 3.046 | V1 (F p 99%) | C1 (F p 57% and Bi s 35%) | 0.0000, 0.0095, 0.0015 | 0.0000 | 0.0076 | 0.0012 | weak |
| 3.085 | V2 (F p 100%) | C1 (F p 57% and Bi s 35%) | 0.0013, 0.0050, 0.0007 | 0.0011 | 0.0041 | 0.0006 | weak |
| 3.135 | V3 (F p 99%) | C1 (F p 57% and Bi s 35%) | 0.0034, 0.0060, 0.0064 | 0.0028 | 0.0050 | 0.0053 | weak |
| 3.165 | V4 (F p 99%) | C1 (F p 57% and Bi s 35%) | 0.0018, 0.0055, 0.0102 | 0.0015 | 0.0045 | 0.0084 | weak |
| 3.216 | V5 (F p 98%) | C1 (F p 57% and Bi s 35%) | 0.0030, 0.0280, 0.0043 | 0.0025 | 0.0237 | 0.0036 | weak |
| 3.232 | V6 (F p 98%) | C1 (F p 57% and Bi s 35%) | 0.0118, 0.0227, 0.0085 | 0.0100 | 0.0193 | 0.0073 | weak |
| 3.243 | V7 (F p 98%) | C1 (F p 57% and Bi s 35%) | 0.0023, 0.0009, 0.0003 | 0.0019 | 0.0008 | 0.0003 | weak |
| 3.274 | V8 (F p 98%) | C1 (F p 57% and Bi s 35%) | 0.0207, 0.0138, 0.0183 | 0.0178 | 0.0118 | 0.0157 | weak |
| 3.288 | V9 (F p 98%) | C1 (F p 57% and Bi s 35%) | 0.0095, 0.0483, 0.0240 | 0.0082 | 0.0417 | 0.0207 | weak |
| 3.299 | V10 (F p 98%) | C1 (F p 57% and Bi s 35%) | 0.0035, 0.0148, 0.0094 | 0.0030 | 0.0128 | 0.0081 | weak |
| 3.312 | V11 (F p 98%) | C1 (F p 57% and Bi s 35%) | 0.0022, 0.0100, 0.0080 | 0.0019 | 0.0087 | 0.0070 | weak |
| 3.469 | V1 (F p 99%) | C2 (F p 56% and Bi s 37%) | 0.0006, 0.0026, 0.0005 | 0.0005 | 0.0023 | 0.0004 | weak |

The lowest transition, at Γ, goes from F p 99% to F p 56% and Bi s 35%. It is weak, with f = 0.004 along y. The lowest allowed one at the points listed lies 0.203 eV higher, at Γ.

#### The spectrum

These are rows of VASP's imaginary part, every 0.1 eV and then every 0.5, on the 4×3×3 mesh, from just under the gap, before any shift.

```
  frequency dependent IMAGINARY DIELECTRIC FUNCTION (independent particle, no local field effects) density-density
     E(ev)      X         Y         Z
    2.500000    0.000000    0.000000    0.000000
    2.600000    0.000020    0.000040    0.000012
    2.700000    0.000587    0.001114    0.000242
    2.800000    0.006483    0.009140    0.001982
    2.900000    0.057927    0.052885    0.018612
    3.000000    0.244236    0.188658    0.113279
    3.100000    0.574522    0.379306    0.298857
    3.200000    0.905822    0.709894    0.550222
    3.300000    0.930537    0.843928    0.712085
    3.400000    0.771092    0.693340    0.694358
    3.500000    0.872259    0.640118    0.633299
    3.600000    0.915929    0.806734    0.710535
    3.700000    0.860196    0.938245    0.873943
    3.800000    0.919474    1.151926    1.021694
    3.900000    0.982757    1.264282    1.200821
    4.000000    0.992570    1.210111    1.218289
    4.100000    0.971213    1.095684    1.205377
    4.200000    0.997521    1.139658    1.241725
    4.300000    0.952720    1.197041    1.283535
    4.400000    0.965499    1.234174    1.398431
    4.500000    1.049590    1.259214    1.367636
    4.600000    1.047429    1.306628    1.155098
    4.700000    1.035236    1.245884    1.021040
    4.800000    1.039304    1.102334    1.033400
    4.900000    1.039849    1.037849    1.095424
    5.000000    1.097613    1.089137    1.075385
    5.100000    1.058805    1.067751    1.017718
    5.200000    0.950107    0.966712    1.004144
    5.300000    0.891766    0.873685    0.971442
    5.400000    0.773219    0.870785    0.938913
    5.500000    0.731193    0.899079    0.875210
    5.600000    0.711525    0.822538    0.749800
    5.700000    0.704256    0.899160    0.689353
    5.800000    0.738884    1.073092    0.753601
    5.900000    0.724790    1.110210    0.840042
    6.000000    0.671022    1.255960    1.102085
    6.100000    0.771923    1.514527    1.544546
    6.200000    0.978120    1.737874    1.684016
    6.300000    1.363606    2.120543    1.591332
    6.400000    1.778283    2.923594    1.751170
    6.500000    2.156295    3.784892    2.406835
    6.600000    2.647551    4.134368    3.199089
    6.700000    3.142707    3.903751    3.785720
    6.800000    3.508710    3.689880    4.288950
    6.900000    3.252121    3.458070    3.741503
    7.000000    2.632584    2.973690    3.342702
    7.100000    2.221983    2.683322    3.420244
    7.200000    1.912180    2.544402    2.966895
    7.300000    1.981427    2.419222    2.444800
    7.400000    2.070274    2.259195    2.033713
    7.500000    1.732310    2.125000    1.794842
    7.600000    1.140555    1.572650    1.494111
    7.700000    0.908485    1.231070    1.296752
    7.800000    0.862470    1.064589    0.937498
    7.900000    0.637256    0.979242    0.724845
    8.000000    0.470200    0.927528    0.699206
    8.100000    0.521692    0.810258    0.760882
    8.200000    0.754932    0.708569    0.834904
    8.300000    0.738523    0.741631    0.977042
    8.400000    0.977656    0.779407    1.033853
    8.500000    1.193760    0.664907    1.028312
    8.600000    1.132984    0.455895    0.607620
    8.700000    0.734893    0.371821    0.345239
    8.800000    0.372396    0.333460    0.387433
    8.900000    0.268932    0.274100    0.384120
    9.000000    0.302334    0.234769    0.258857
    9.100000    0.295180    0.268353    0.215417
    9.200000    0.300050    0.387475    0.258433
    9.300000    0.418133    0.572997    0.421277
    9.400000    0.589182    0.739856    0.674930
    9.500000    0.742837    0.968748    0.843775
    9.600000    0.831519    1.299002    0.993072
    9.700000    0.771694    1.385363    1.078485
    9.800000    0.665446    1.180683    1.032537
    9.900000    0.649401    0.855156    1.164320
   10.000000    1.105787    0.780891    1.733601
   10.100000    1.648266    0.923407    1.245073
   10.200000    1.213127    0.970765    0.916057
   10.300000    1.035730    0.964341    1.063836
   10.400000    1.259851    1.006826    1.373673
   10.500000    1.516609    1.204049    1.778517
   10.600000    1.766845    1.228063    1.897477
   10.700000    2.049863    1.349331    1.896171
   10.800000    2.125213    1.518738    2.068755
   10.900000    2.406740    1.617990    2.260665
   11.000000    2.565374    1.718152    2.304829
   11.100000    2.739076    2.032869    2.378700
   11.200000    2.842288    2.411631    2.638672
   11.300000    2.724369    2.387725    2.579595
   11.400000    2.473278    2.370558    2.410941
   11.500000    2.169290    2.326683    2.272655
   11.600000    1.872811    2.223680    2.127747
   11.700000    1.778577    2.290066    2.071527
   11.800000    1.780718    2.354169    2.113910
   11.900000    1.807458    2.293494    2.123807
   12.000000    1.736921    2.220120    2.017594
   12.100000    1.658426    2.170242    1.841331
   12.200000    1.580513    2.140899    1.688942
   12.300000    1.554594    2.065693    1.600763
   12.400000    1.606464    1.936247    1.663903
   12.500000    1.612371    1.756654    1.647271
   12.600000    1.547986    1.612832    1.462736
   12.700000    1.481202    1.523523    1.325154
   13.000000    1.166985    1.221543    1.097925
   13.500000    0.795567    0.829833    0.898643
   14.000000    0.766400    0.591883    0.680498
   14.500000    0.656524    0.502348    0.588057
   15.000000    0.536755    0.468729    0.510311
   15.500000    0.595383    0.569385    0.567707
   16.000000    0.677626    0.581992    0.653312
   16.500000    0.792736    0.761696    0.762144
   17.000000    0.956084    1.001361    0.989780
   17.500000    1.116393    1.050155    1.061434
   18.000000    1.170524    1.048940    1.277274
   18.500000    1.416237    1.177144    1.303270
   19.000000    1.462000    1.483443    1.413071
   19.500000    1.400513    1.472292    1.277179
   20.000000    1.299792    1.385742    1.214673
   20.500000    1.271777    1.258669    1.086780
   21.000000    1.172650    1.145045    1.079298
   21.500000    1.163386    1.133373    1.106904
   22.000000    1.154007    1.148009    1.144577
   22.500000    0.960106    1.047911    1.033136
   23.000000    0.909867    0.933832    1.026626
   23.500000    0.885541    0.910080    0.949180
```

Every transition under 30 eV was moved up by the 1.434 eV that brings the gap to HSE06's, with its dipole kept, and ε₁ was found again. That takes the mean static permittivity from 2.72 to 2.47, with principal values from 2.40 to 2.56.

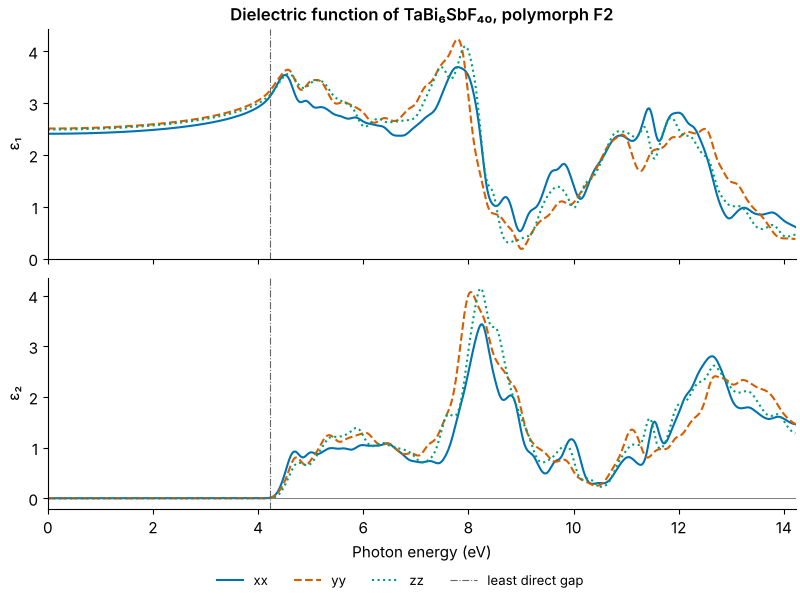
Ordering F2-1 (P1). The real (top) and imaginary (bottom) diagonal parts of the dielectric tensor from independent transitions in r²SCAN+rVV10, moved up by 1.43 eV to HSE06's gap, smoothed by 0.05 eV.

The table gives the tensor that results, in the axes above, each value as a mean over 0.02 eV. The complex index is n + ik = √ε, the absorption coefficient is α = 4πk/λ, and the reflectance face on is |(√ε − 1)/(√ε + 1)|². In the table n, k and α are those of the mean of the tensor's diagonal, and R is the mean over its three principal polarisations.

| Energy (eV) | ε₁ xx | ε₁ yy | ε₁ zz | ε₁ xy | ε₁ xz | ε₁ yz | ε₂ xx | ε₂ yy | ε₂ zz | ε₂ xy | ε₂ xz | ε₂ yz | n | k | α (1/µm) | R (%) |
| --- | --- | --- | --- | --- | --- | --- | --- | --- | --- | --- | --- | --- | --- | --- | --- | --- |
| 0.0 | 2.41 | 2.51 | 2.49 | 0.04 | -0.02 | -0.05 | 0.00 | 0.00 | 0.00 | 0.00 | 0.00 | 0.00 | 1.572 | 0.000 | 0.00 | 4.9 |
| 0.5 | 2.41 | 2.51 | 2.50 | 0.04 | -0.02 | -0.05 | 0.00 | 0.00 | 0.00 | 0.00 | 0.00 | 0.00 | 1.573 | 0.000 | 0.00 | 5.0 |
| 1.0 | 2.43 | 2.53 | 2.51 | 0.04 | -0.02 | -0.05 | 0.00 | 0.00 | 0.00 | 0.00 | 0.00 | 0.00 | 1.577 | 0.000 | 0.00 | 5.0 |
| 1.5 | 2.45 | 2.55 | 2.53 | 0.04 | -0.02 | -0.05 | 0.00 | 0.00 | 0.00 | 0.00 | 0.00 | 0.00 | 1.585 | 0.000 | 0.00 | 5.1 |
| 2.0 | 2.48 | 2.59 | 2.57 | 0.04 | -0.02 | -0.05 | 0.00 | 0.00 | 0.00 | 0.00 | 0.00 | 0.00 | 1.596 | 0.000 | 0.00 | 5.3 |
| 2.5 | 2.53 | 2.65 | 2.62 | 0.04 | -0.02 | -0.05 | 0.00 | 0.00 | 0.00 | 0.00 | 0.00 | 0.00 | 1.613 | 0.000 | 0.00 | 5.5 |
| 3.0 | 2.61 | 2.72 | 2.70 | 0.05 | -0.02 | -0.06 | 0.00 | 0.00 | 0.00 | 0.00 | 0.00 | 0.00 | 1.636 | 0.000 | 0.00 | 5.8 |
| 3.3 | 2.67 | 2.79 | 2.76 | 0.05 | -0.02 | -0.06 | 0.00 | 0.00 | 0.00 | 0.00 | 0.00 | 0.00 | 1.654 | 0.000 | 0.00 | 6.1 |
| 3.4 | 2.69 | 2.81 | 2.78 | 0.05 | -0.02 | -0.06 | 0.00 | 0.00 | 0.00 | 0.00 | 0.00 | 0.00 | 1.662 | 0.000 | 0.00 | 6.2 |
| 3.5 | 2.72 | 2.84 | 2.81 | 0.05 | -0.02 | -0.06 | 0.00 | 0.00 | 0.00 | 0.00 | 0.00 | 0.00 | 1.670 | 0.000 | 0.00 | 6.3 |
| 3.6 | 2.75 | 2.87 | 2.84 | 0.05 | -0.02 | -0.06 | 0.00 | 0.00 | 0.00 | 0.00 | 0.00 | 0.00 | 1.679 | 0.000 | 0.00 | 6.4 |
| 3.7 | 2.78 | 2.91 | 2.87 | 0.05 | -0.02 | -0.06 | 0.00 | 0.00 | 0.00 | 0.00 | 0.00 | 0.00 | 1.689 | 0.000 | 0.00 | 6.6 |
| 3.8 | 2.82 | 2.95 | 2.90 | 0.05 | -0.02 | -0.07 | 0.00 | 0.00 | 0.00 | 0.00 | 0.00 | 0.00 | 1.700 | 0.000 | 0.00 | 6.7 |
| 3.9 | 2.87 | 2.99 | 2.95 | 0.05 | -0.03 | -0.07 | 0.00 | 0.00 | 0.00 | 0.00 | 0.00 | 0.00 | 1.713 | 0.000 | 0.00 | 6.9 |
| 4.0 | 2.92 | 3.05 | 3.00 | 0.05 | -0.03 | -0.07 | 0.00 | 0.00 | 0.00 | 0.00 | 0.00 | 0.00 | 1.729 | 0.000 | 0.00 | 7.1 |
| 4.1 | 2.99 | 3.12 | 3.05 | 0.06 | -0.03 | -0.07 | 0.00 | 0.00 | 0.00 | 0.00 | 0.00 | 0.00 | 1.748 | 0.000 | 0.00 | 7.4 |
| 4.2 | 3.09 | 3.21 | 3.13 | 0.06 | -0.03 | -0.07 | 0.00 | 0.00 | 0.00 | 0.00 | 0.00 | 0.00 | 1.773 | 0.000 | 0.00 | 7.8 |
| 4.3 | 3.24 | 3.34 | 3.24 | 0.05 | -0.03 | -0.08 | 0.03 | 0.03 | 0.01 | 0.00 | 0.00 | 0.00 | 1.809 | 0.006 | 0.27 | 8.3 |
| 4.4 | 3.44 | 3.50 | 3.40 | 0.05 | -0.03 | -0.08 | 0.16 | 0.13 | 0.06 | 0.00 | -0.01 | -0.01 | 1.856 | 0.032 | 1.44 | 9.0 |
| 4.5 | 3.57 | 3.62 | 3.53 | 0.04 | -0.02 | -0.06 | 0.45 | 0.30 | 0.23 | 0.01 | -0.02 | -0.01 | 1.893 | 0.086 | 3.94 | 9.6 |
| 4.6 | 3.47 | 3.67 | 3.59 | 0.02 | 0.00 | -0.06 | 0.82 | 0.60 | 0.46 | -0.01 | 0.00 | 0.01 | 1.899 | 0.165 | 7.68 | 9.9 |
| 4.7 | 3.16 | 3.44 | 3.47 | 0.04 | -0.03 | -0.08 | 0.96 | 0.84 | 0.68 | -0.06 | 0.03 | 0.03 | 1.845 | 0.224 | 10.68 | 9.4 |
| 4.8 | 2.98 | 3.23 | 3.31 | 0.08 | -0.04 | -0.10 | 0.81 | 0.75 | 0.71 | -0.05 | 0.01 | 0.02 | 1.794 | 0.212 | 10.29 | 8.6 |
| 4.9 | 3.07 | 3.31 | 3.28 | 0.08 | -0.05 | -0.12 | 0.81 | 0.62 | 0.65 | -0.06 | 0.01 | 0.03 | 1.805 | 0.193 | 9.56 | 8.7 |
| 5.0 | 2.97 | 3.45 | 3.40 | 0.12 | -0.06 | -0.16 | 0.93 | 0.75 | 0.66 | -0.07 | 0.00 | 0.00 | 1.821 | 0.214 | 10.86 | 9.0 |
| 5.1 | 2.90 | 3.44 | 3.45 | 0.15 | -0.06 | -0.13 | 0.86 | 0.89 | 0.82 | -0.04 | 0.00 | -0.04 | 1.822 | 0.235 | 12.16 | 9.1 |
| 5.2 | 2.93 | 3.44 | 3.43 | 0.18 | -0.08 | -0.13 | 0.89 | 1.08 | 0.97 | -0.03 | -0.01 | -0.02 | 1.828 | 0.268 | 14.13 | 9.4 |
| 5.3 | 2.89 | 3.26 | 3.35 | 0.20 | -0.09 | -0.16 | 0.97 | 1.24 | 1.15 | 0.01 | -0.06 | -0.05 | 1.807 | 0.310 | 16.65 | 9.4 |
| 5.4 | 2.81 | 3.05 | 3.18 | 0.21 | -0.03 | -0.14 | 1.00 | 1.25 | 1.22 | 0.08 | -0.09 | -0.10 | 1.766 | 0.327 | 17.92 | 8.9 |
| 5.5 | 2.76 | 2.97 | 3.08 | 0.14 | 0.01 | -0.10 | 0.97 | 1.12 | 1.21 | 0.12 | -0.07 | -0.12 | 1.743 | 0.315 | 17.57 | 8.5 |
| 5.6 | 2.74 | 3.03 | 3.04 | 0.11 | 0.03 | -0.04 | 0.99 | 1.11 | 1.23 | 0.10 | -0.03 | -0.08 | 1.743 | 0.319 | 18.08 | 8.6 |
| 5.7 | 2.69 | 3.00 | 2.98 | 0.12 | 0.01 | -0.06 | 0.97 | 1.19 | 1.26 | 0.08 | 0.03 | -0.03 | 1.732 | 0.329 | 19.02 | 8.5 |
| 5.8 | 2.72 | 2.95 | 2.93 | 0.12 | -0.05 | -0.09 | 0.95 | 1.22 | 1.35 | 0.10 | 0.03 | -0.04 | 1.727 | 0.340 | 19.98 | 8.5 |
| 5.9 | 2.72 | 2.90 | 2.70 | 0.10 | -0.06 | -0.10 | 1.03 | 1.25 | 1.41 | 0.12 | -0.03 | -0.05 | 1.704 | 0.361 | 21.57 | 8.4 |
| 6.0 | 2.64 | 2.83 | 2.53 | 0.08 | -0.03 | -0.08 | 1.06 | 1.29 | 1.23 | 0.13 | -0.04 | -0.06 | 1.672 | 0.357 | 21.72 | 8.0 |
| 6.1 | 2.61 | 2.68 | 2.57 | 0.03 | -0.01 | -0.09 | 1.03 | 1.29 | 1.05 | 0.14 | -0.02 | -0.02 | 1.654 | 0.339 | 20.98 | 7.6 |
| 6.2 | 2.58 | 2.61 | 2.68 | -0.02 | -0.03 | -0.13 | 1.04 | 1.15 | 1.02 | 0.09 | -0.01 | -0.05 | 1.651 | 0.324 | 20.38 | 7.4 |
| 6.3 | 2.56 | 2.66 | 2.71 | -0.01 | -0.02 | -0.13 | 1.03 | 1.05 | 1.08 | 0.02 | -0.02 | -0.08 | 1.657 | 0.317 | 20.26 | 7.4 |
| 6.4 | 2.55 | 2.73 | 2.64 | 0.04 | -0.01 | -0.11 | 1.08 | 1.07 | 1.10 | -0.02 | 0.00 | -0.12 | 1.657 | 0.326 | 21.16 | 7.5 |
| 6.5 | 2.43 | 2.68 | 2.62 | 0.08 | -0.05 | -0.07 | 1.09 | 1.09 | 1.03 | 0.00 | 0.01 | -0.13 | 1.639 | 0.326 | 21.47 | 7.3 |
| 6.6 | 2.37 | 2.64 | 2.64 | 0.08 | -0.07 | -0.03 | 0.98 | 1.01 | 1.01 | -0.01 | -0.03 | -0.11 | 1.627 | 0.307 | 20.55 | 7.0 |
| 6.7 | 2.37 | 2.70 | 2.66 | 0.12 | -0.03 | -0.01 | 0.91 | 0.89 | 0.98 | -0.03 | -0.05 | -0.08 | 1.630 | 0.285 | 19.32 | 6.8 |
| 6.8 | 2.38 | 2.83 | 2.67 | 0.18 | -0.01 | 0.03 | 0.81 | 0.86 | 0.96 | -0.01 | -0.04 | -0.04 | 1.642 | 0.267 | 18.42 | 6.9 |
| 6.9 | 2.48 | 2.92 | 2.67 | 0.19 | 0.01 | 0.00 | 0.74 | 0.90 | 0.90 | 0.05 | -0.01 | 0.07 | 1.660 | 0.255 | 17.81 | 7.0 |
| 7.0 | 2.55 | 2.97 | 2.72 | 0.17 | -0.01 | -0.11 | 0.73 | 0.85 | 0.79 | 0.05 | 0.03 | 0.11 | 1.675 | 0.236 | 16.76 | 7.1 |
| 7.1 | 2.64 | 3.20 | 2.90 | 0.21 | -0.05 | -0.19 | 0.70 | 0.84 | 0.70 | 0.06 | 0.05 | 0.07 | 1.721 | 0.217 | 15.61 | 7.6 |
| 7.2 | 2.74 | 3.35 | 3.12 | 0.22 | -0.11 | -0.23 | 0.73 | 1.02 | 0.72 | 0.10 | 0.01 | 0.02 | 1.768 | 0.233 | 16.99 | 8.3 |
| 7.3 | 2.80 | 3.40 | 3.33 | 0.22 | -0.08 | -0.21 | 0.74 | 1.10 | 0.80 | 0.12 | -0.05 | -0.04 | 1.799 | 0.245 | 18.10 | 8.8 |
| 7.4 | 2.92 | 3.60 | 3.61 | 0.26 | -0.04 | -0.19 | 0.68 | 1.19 | 0.98 | 0.12 | -0.02 | 0.02 | 1.855 | 0.256 | 19.24 | 9.7 |
| 7.5 | 3.18 | 3.78 | 3.74 | 0.32 | -0.06 | -0.28 | 0.71 | 1.43 | 1.39 | 0.22 | 0.03 | 0.07 | 1.914 | 0.309 | 23.46 | 10.8 |
| 7.6 | 3.43 | 3.86 | 3.52 | 0.28 | -0.15 | -0.44 | 0.90 | 1.68 | 1.70 | 0.33 | 0.04 | 0.04 | 1.933 | 0.369 | 28.39 | 11.6 |
| 7.7 | 3.66 | 4.09 | 3.45 | 0.24 | -0.21 | -0.57 | 1.20 | 1.94 | 1.61 | 0.39 | -0.03 | -0.07 | 1.973 | 0.401 | 31.33 | 12.3 |
| 7.8 | 3.71 | 4.30 | 3.74 | 0.21 | -0.25 | -0.73 | 1.64 | 2.59 | 1.65 | 0.47 | -0.15 | -0.35 | 2.036 | 0.481 | 38.02 | 13.6 |
| 7.9 | 3.66 | 4.00 | 4.12 | 0.08 | -0.12 | -0.55 | 2.02 | 3.50 | 2.12 | 0.63 | -0.30 | -0.76 | 2.075 | 0.613 | 49.11 | 15.5 |
| 8.0 | 3.56 | 3.15 | 4.06 | -0.16 | 0.03 | -0.11 | 2.48 | 4.09 | 2.95 | 0.61 | -0.24 | -0.91 | 2.048 | 0.775 | 62.86 | 17.3 |
| 8.1 | 3.22 | 2.21 | 3.60 | -0.36 | 0.11 | 0.29 | 2.99 | 4.04 | 3.59 | 0.50 | -0.13 | -0.60 | 1.956 | 0.904 | 74.21 | 18.6 |
| 8.2 | 2.65 | 1.74 | 2.84 | -0.45 | -0.01 | 0.08 | 3.39 | 3.74 | 4.20 | 0.22 | 0.05 | -0.17 | 1.856 | 1.018 | 84.61 | 19.5 |
| 8.3 | 1.69 | 1.28 | 1.66 | -0.30 | -0.21 | -0.24 | 3.46 | 3.58 | 4.02 | 0.06 | -0.08 | -0.34 | 1.665 | 1.108 | 93.17 | 20.2 |
| 8.4 | 1.11 | 0.88 | 1.37 | -0.20 | -0.16 | -0.21 | 2.82 | 3.12 | 3.36 | 0.00 | -0.30 | -0.67 | 1.486 | 1.043 | 88.80 | 18.2 |
| 8.5 | 1.00 | 0.87 | 1.23 | -0.03 | 0.03 | 0.16 | 2.37 | 2.76 | 3.42 | 0.04 | -0.37 | -0.88 | 1.425 | 1.000 | 86.12 | 16.7 |
| 8.6 | 1.05 | 0.82 | 0.58 | -0.06 | 0.18 | 0.53 | 1.97 | 2.60 | 3.19 | 0.20 | -0.28 | -0.57 | 1.329 | 0.973 | 84.85 | 16.4 |
| 8.7 | 1.23 | 0.69 | 0.32 | -0.17 | 0.21 | 0.38 | 1.93 | 2.49 | 2.61 | 0.18 | -0.13 | -0.23 | 1.266 | 0.926 | 81.65 | 15.9 |
| 8.8 | 1.08 | 0.59 | 0.30 | -0.15 | 0.12 | 0.19 | 2.07 | 2.27 | 2.15 | 0.10 | -0.07 | -0.33 | 1.208 | 0.895 | 79.85 | 15.2 |
| 8.9 | 0.64 | 0.40 | 0.36 | -0.10 | 0.10 | 0.35 | 1.91 | 2.21 | 1.87 | 0.13 | -0.13 | -0.46 | 1.122 | 0.891 | 80.39 | 15.2 |
| 9.0 | 0.48 | 0.13 | 0.37 | -0.13 | 0.17 | 0.52 | 1.32 | 1.76 | 1.59 | 0.16 | -0.10 | -0.26 | 0.979 | 0.796 | 72.63 | 14.3 |
| 9.1 | 0.77 | 0.28 | 0.44 | -0.19 | 0.15 | 0.37 | 0.94 | 1.32 | 1.37 | 0.14 | -0.03 | -0.07 | 0.950 | 0.637 | 58.75 | 10.7 |
| 9.2 | 0.95 | 0.49 | 0.45 | -0.17 | 0.08 | 0.22 | 0.90 | 1.11 | 1.07 | 0.07 | -0.03 | -0.18 | 0.958 | 0.535 | 49.91 | 7.8 |
| 9.3 | 0.98 | 0.65 | 0.71 | -0.11 | 0.09 | 0.33 | 0.72 | 1.01 | 0.77 | 0.11 | -0.09 | -0.26 | 0.980 | 0.426 | 40.15 | 5.5 |
| 9.4 | 1.20 | 0.76 | 1.00 | -0.17 | 0.13 | 0.39 | 0.51 | 0.95 | 0.69 | 0.18 | -0.10 | -0.23 | 1.051 | 0.340 | 32.44 | 4.4 |
| 9.5 | 1.52 | 0.80 | 1.21 | -0.27 | 0.17 | 0.49 | 0.47 | 0.86 | 0.74 | 0.14 | -0.09 | -0.22 | 1.127 | 0.305 | 29.40 | 4.8 |
| 9.6 | 1.73 | 0.93 | 1.34 | -0.30 | 0.22 | 0.63 | 0.68 | 0.73 | 0.80 | 0.03 | -0.04 | -0.09 | 1.194 | 0.309 | 30.03 | 5.3 |
| 9.7 | 1.69 | 1.08 | 1.41 | -0.26 | 0.22 | 0.63 | 0.75 | 0.72 | 0.92 | -0.02 | 0.04 | 0.14 | 1.225 | 0.326 | 32.02 | 4.8 |
| 9.8 | 1.87 | 1.11 | 1.33 | -0.27 | 0.19 | 0.47 | 0.86 | 0.78 | 1.02 | -0.07 | 0.08 | 0.32 | 1.250 | 0.355 | 35.22 | 4.6 |
| 9.9 | 1.73 | 1.04 | 1.17 | -0.21 | 0.15 | 0.29 | 1.16 | 0.73 | 1.06 | -0.16 | 0.17 | 0.37 | 1.216 | 0.403 | 40.46 | 4.6 |
| 10.0 | 1.41 | 1.06 | 0.92 | -0.14 | 0.00 | 0.11 | 1.18 | 0.52 | 0.78 | -0.21 | 0.14 | 0.29 | 1.125 | 0.367 | 37.18 | 3.6 |
| 10.1 | 1.12 | 1.23 | 1.13 | 0.03 | 0.02 | 0.11 | 0.91 | 0.39 | 0.39 | -0.20 | 0.04 | 0.19 | 1.107 | 0.254 | 26.03 | 2.0 |
| 10.2 | 1.20 | 1.37 | 1.43 | 0.07 | 0.06 | 0.12 | 0.47 | 0.34 | 0.36 | -0.04 | 0.07 | 0.20 | 1.166 | 0.168 | 17.42 | 1.4 |
| 10.3 | 1.49 | 1.49 | 1.52 | 0.00 | 0.02 | 0.05 | 0.28 | 0.30 | 0.41 | 0.02 | 0.08 | 0.20 | 1.232 | 0.134 | 13.95 | 1.5 |
| 10.4 | 1.73 | 1.67 | 1.59 | -0.03 | -0.01 | 0.01 | 0.29 | 0.24 | 0.30 | 0.00 | 0.04 | 0.12 | 1.294 | 0.106 | 11.22 | 1.9 |
| 10.5 | 1.86 | 1.87 | 1.81 | -0.02 | 0.02 | 0.06 | 0.31 | 0.25 | 0.22 | -0.01 | 0.01 | 0.08 | 1.362 | 0.095 | 10.10 | 2.5 |
| 10.6 | 2.02 | 2.08 | 2.05 | 0.00 | 0.03 | 0.06 | 0.29 | 0.34 | 0.24 | 0.01 | 0.03 | 0.11 | 1.436 | 0.100 | 10.79 | 3.4 |
| 10.7 | 2.23 | 2.24 | 2.30 | 0.01 | 0.03 | 0.04 | 0.37 | 0.51 | 0.35 | 0.03 | 0.04 | 0.09 | 1.508 | 0.135 | 14.61 | 4.4 |
| 10.8 | 2.35 | 2.32 | 2.46 | 0.00 | 0.01 | 0.01 | 0.53 | 0.68 | 0.59 | 0.06 | 0.05 | 0.09 | 1.553 | 0.194 | 21.21 | 5.3 |
| 10.9 | 2.38 | 2.40 | 2.46 | 0.02 | -0.01 | 0.00 | 0.69 | 0.87 | 0.80 | 0.07 | 0.01 | -0.01 | 1.574 | 0.250 | 27.62 | 5.9 |
| 11.0 | 2.34 | 2.37 | 2.45 | 0.03 | 0.03 | 0.16 | 0.81 | 1.19 | 0.94 | 0.16 | -0.01 | -0.04 | 1.575 | 0.312 | 34.76 | 6.4 |
| 11.1 | 2.25 | 2.05 | 2.38 | -0.07 | 0.07 | 0.22 | 0.81 | 1.40 | 1.06 | 0.25 | 0.02 | 0.15 | 1.535 | 0.355 | 39.92 | 6.4 |
| 11.2 | 2.31 | 1.74 | 2.32 | -0.23 | 0.05 | 0.08 | 0.70 | 1.27 | 1.05 | 0.26 | 0.08 | 0.28 | 1.495 | 0.337 | 38.24 | 6.0 |
| 11.3 | 2.53 | 1.66 | 2.50 | -0.38 | -0.02 | -0.13 | 0.63 | 0.96 | 1.05 | 0.15 | 0.09 | 0.22 | 1.521 | 0.289 | 33.07 | 5.9 |
| 11.4 | 2.94 | 1.90 | 2.56 | -0.44 | -0.04 | -0.16 | 0.87 | 0.76 | 1.56 | -0.05 | 0.01 | -0.01 | 1.606 | 0.331 | 38.29 | 7.1 |
| 11.5 | 2.80 | 2.10 | 1.86 | -0.28 | 0.01 | -0.01 | 1.57 | 0.88 | 1.53 | -0.29 | 0.00 | -0.08 | 1.559 | 0.425 | 49.54 | 7.5 |
| 11.6 | 2.18 | 2.11 | 2.04 | -0.03 | 0.00 | 0.04 | 1.41 | 0.97 | 0.95 | -0.19 | 0.02 | -0.07 | 1.499 | 0.370 | 43.49 | 6.1 |
| 11.7 | 2.39 | 2.13 | 2.44 | -0.09 | 0.00 | 0.14 | 1.03 | 0.98 | 1.00 | -0.03 | -0.01 | -0.09 | 1.557 | 0.322 | 38.20 | 6.3 |
| 11.8 | 2.72 | 2.26 | 2.70 | -0.18 | 0.03 | 0.25 | 1.16 | 0.96 | 1.24 | -0.07 | -0.01 | 0.02 | 1.636 | 0.343 | 40.99 | 7.4 |
| 11.9 | 2.81 | 2.37 | 2.73 | -0.18 | 0.06 | 0.23 | 1.45 | 1.15 | 1.66 | -0.13 | 0.00 | 0.16 | 1.678 | 0.424 | 51.10 | 8.7 |
| 12.0 | 2.83 | 2.32 | 2.48 | -0.18 | 0.09 | 0.17 | 1.66 | 1.22 | 1.88 | -0.19 | 0.05 | 0.23 | 1.664 | 0.477 | 58.07 | 9.1 |
| 12.1 | 2.76 | 2.42 | 2.36 | -0.13 | 0.08 | 0.12 | 1.98 | 1.29 | 1.88 | -0.26 | 0.13 | 0.29 | 1.666 | 0.515 | 63.14 | 9.6 |
| 12.2 | 2.57 | 2.45 | 2.39 | -0.04 | -0.02 | 0.06 | 2.09 | 1.47 | 1.99 | -0.26 | 0.16 | 0.37 | 1.667 | 0.555 | 68.60 | 10.2 |
| 12.3 | 2.55 | 2.41 | 2.28 | -0.03 | -0.07 | -0.08 | 2.29 | 1.59 | 2.21 | -0.25 | 0.12 | 0.44 | 1.668 | 0.609 | 75.91 | 11.1 |
| 12.4 | 2.32 | 2.44 | 2.08 | 0.01 | -0.11 | -0.27 | 2.53 | 1.66 | 2.30 | -0.33 | 0.09 | 0.41 | 1.647 | 0.657 | 82.61 | 11.8 |
| 12.5 | 2.08 | 2.53 | 1.99 | 0.19 | -0.13 | -0.44 | 2.69 | 1.90 | 2.33 | -0.34 | 0.04 | 0.30 | 1.641 | 0.703 | 89.08 | 12.7 |
| 12.6 | 1.74 | 2.39 | 1.88 | 0.28 | -0.10 | -0.51 | 2.81 | 2.31 | 2.55 | -0.17 | -0.03 | 0.05 | 1.621 | 0.788 | 100.69 | 13.9 |
| 12.7 | 1.32 | 1.97 | 1.47 | 0.23 | -0.04 | -0.40 | 2.79 | 2.43 | 2.65 | -0.13 | 0.01 | -0.07 | 1.525 | 0.860 | 110.67 | 14.6 |
| 12.8 | 1.00 | 1.78 | 1.22 | 0.30 | -0.12 | -0.39 | 2.56 | 2.37 | 2.46 | -0.07 | 0.04 | -0.15 | 1.437 | 0.857 | 111.13 | 14.4 |
| 12.9 | 0.79 | 1.58 | 1.08 | 0.28 | -0.15 | -0.31 | 2.30 | 2.36 | 2.33 | 0.02 | -0.07 | -0.26 | 1.369 | 0.850 | 111.15 | 14.0 |
| 13.0 | 0.77 | 1.46 | 1.00 | 0.28 | -0.08 | -0.20 | 1.95 | 2.24 | 2.17 | 0.08 | -0.11 | -0.29 | 1.315 | 0.807 | 106.31 | 12.8 |
| 13.1 | 0.90 | 1.46 | 1.02 | 0.24 | -0.05 | -0.13 | 1.79 | 2.25 | 2.07 | 0.17 | -0.11 | -0.29 | 1.315 | 0.775 | 102.96 | 11.9 |
| 13.2 | 0.98 | 1.32 | 1.00 | 0.17 | -0.02 | -0.09 | 1.77 | 2.35 | 2.10 | 0.22 | -0.10 | -0.28 | 1.313 | 0.789 | 105.53 | 12.1 |
| 13.3 | 0.98 | 1.13 | 0.89 | 0.08 | 0.00 | -0.05 | 1.80 | 2.31 | 2.12 | 0.23 | -0.09 | -0.29 | 1.286 | 0.809 | 109.01 | 12.4 |
| 13.4 | 0.89 | 0.99 | 0.71 | 0.05 | 0.02 | 0.02 | 1.77 | 2.25 | 2.07 | 0.20 | -0.07 | -0.29 | 1.238 | 0.820 | 111.33 | 12.8 |
| 13.5 | 0.85 | 0.90 | 0.59 | 0.03 | 0.01 | 0.06 | 1.68 | 2.18 | 1.90 | 0.22 | -0.06 | -0.24 | 1.194 | 0.804 | 110.06 | 12.5 |
| 13.6 | 0.84 | 0.80 | 0.56 | -0.04 | 0.00 | 0.05 | 1.61 | 2.15 | 1.74 | 0.24 | -0.06 | -0.22 | 1.164 | 0.787 | 108.52 | 12.2 |
| 13.7 | 0.88 | 0.65 | 0.61 | -0.11 | 0.00 | 0.06 | 1.56 | 2.10 | 1.62 | 0.20 | -0.06 | -0.23 | 1.143 | 0.770 | 106.91 | 11.8 |
| 13.8 | 0.90 | 0.50 | 0.67 | -0.14 | -0.02 | 0.07 | 1.58 | 1.99 | 1.63 | 0.15 | -0.08 | -0.25 | 1.131 | 0.768 | 107.37 | 11.9 |
| 13.9 | 0.82 | 0.40 | 0.55 | -0.15 | 0.02 | 0.14 | 1.62 | 1.81 | 1.68 | 0.11 | -0.13 | -0.30 | 1.094 | 0.778 | 109.63 | 12.4 |
| 14.0 | 0.73 | 0.39 | 0.42 | -0.16 | 0.07 | 0.23 | 1.57 | 1.66 | 1.53 | 0.07 | -0.12 | -0.24 | 1.044 | 0.760 | 107.88 | 12.4 |
| 14.1 | 0.67 | 0.39 | 0.42 | -0.16 | 0.09 | 0.24 | 1.50 | 1.55 | 1.37 | 0.02 | -0.10 | -0.20 | 1.012 | 0.727 | 103.96 | 11.9 |
| 14.2 | 0.61 | 0.38 | 0.46 | -0.12 | 0.12 | 0.30 | 1.46 | 1.47 | 1.28 | -0.02 | -0.08 | -0.18 | 0.992 | 0.707 | 101.78 | 11.6 |
| 14.5 | 0.55 | 0.37 | 0.52 | -0.08 | 0.11 | 0.31 | 1.12 | 1.17 | 1.07 | 0.02 | 0.02 | 0.08 | 0.923 | 0.606 | 89.13 | 10.1 |
| 15.0 | 0.91 | 0.59 | 0.72 | -0.12 | 0.06 | 0.16 | 0.84 | 0.82 | 0.91 | 0.02 | 0.06 | 0.22 | 0.967 | 0.442 | 67.21 | 5.4 |
| 15.5 | 0.69 | 0.64 | 0.64 | -0.03 | 0.00 | 0.04 | 0.66 | 0.53 | 0.60 | -0.06 | 0.05 | 0.10 | 0.879 | 0.339 | 53.28 | 3.6 |
| 16.0 | 1.02 | 0.94 | 0.99 | -0.01 | -0.01 | 0.00 | 0.68 | 0.49 | 0.60 | -0.07 | 0.03 | 0.10 | 1.032 | 0.286 | 46.44 | 2.0 |
| 16.5 | 1.15 | 1.17 | 1.13 | 0.01 | 0.03 | -0.02 | 0.52 | 0.48 | 0.51 | -0.03 | 0.01 | 0.04 | 1.097 | 0.229 | 38.37 | 1.4 |
| 17.0 | 1.37 | 1.31 | 1.31 | -0.02 | -0.03 | -0.03 | 0.62 | 0.58 | 0.57 | -0.02 | 0.03 | 0.03 | 1.180 | 0.249 | 42.90 | 2.0 |
| 17.5 | 1.40 | 1.44 | 1.43 | 0.00 | 0.00 | -0.02 | 0.68 | 0.60 | 0.69 | -0.02 | 0.01 | 0.04 | 1.223 | 0.267 | 47.41 | 2.4 |
| 18.0 | 1.54 | 1.58 | 1.54 | 0.01 | -0.03 | -0.04 | 0.83 | 0.81 | 0.78 | 0.00 | 0.01 | 0.03 | 1.286 | 0.312 | 57.00 | 3.4 |
| 18.5 | 1.53 | 1.53 | 1.59 | 0.00 | 0.01 | 0.01 | 0.96 | 1.04 | 1.03 | 0.01 | -0.01 | 0.01 | 1.304 | 0.389 | 72.88 | 4.5 |
| 19.0 | 1.51 | 1.40 | 1.48 | -0.03 | 0.00 | -0.01 | 1.15 | 1.08 | 1.09 | -0.03 | 0.00 | 0.00 | 1.284 | 0.430 | 82.90 | 4.9 |
| 19.5 | 1.51 | 1.38 | 1.32 | -0.03 | -0.02 | -0.01 | 1.25 | 1.05 | 1.27 | -0.08 | 0.04 | 0.03 | 1.274 | 0.467 | 92.28 | 5.5 |
| 20.0 | 1.37 | 1.49 | 1.25 | 0.04 | -0.04 | -0.07 | 1.43 | 1.22 | 1.33 | -0.08 | 0.01 | 0.01 | 1.280 | 0.518 | 105.00 | 6.4 |
| 20.5 | 1.05 | 1.22 | 0.91 | 0.07 | -0.01 | -0.02 | 1.44 | 1.50 | 1.36 | -0.01 | -0.02 | -0.04 | 1.193 | 0.601 | 124.94 | 7.8 |
| 21.0 | 0.93 | 0.97 | 0.90 | 0.03 | 0.01 | 0.02 | 1.40 | 1.46 | 1.27 | 0.05 | -0.04 | -0.08 | 1.139 | 0.604 | 128.48 | 7.8 |
| 21.5 | 0.76 | 0.78 | 0.73 | -0.01 | 0.03 | 0.05 | 1.28 | 1.36 | 1.19 | 0.01 | -0.02 | -0.02 | 1.058 | 0.601 | 131.06 | 7.9 |
| 22.0 | 0.71 | 0.69 | 0.80 | 0.00 | 0.02 | 0.03 | 1.25 | 1.22 | 1.09 | -0.01 | 0.00 | -0.02 | 1.031 | 0.576 | 128.50 | 7.5 |
| 22.5 | 0.70 | 0.72 | 0.79 | 0.00 | 0.02 | 0.04 | 1.18 | 1.16 | 1.09 | -0.01 | -0.02 | 0.01 | 1.024 | 0.558 | 127.23 | 7.1 |
| 23.0 | 0.60 | 0.66 | 0.71 | 0.03 | 0.00 | 0.02 | 1.15 | 1.12 | 1.10 | -0.03 | 0.01 | 0.05 | 0.989 | 0.569 | 132.76 | 7.6 |
| 23.5 | 0.49 | 0.55 | 0.64 | 0.04 | 0.00 | 0.00 | 1.12 | 1.13 | 1.14 | 0.00 | 0.03 | 0.03 | 0.953 | 0.592 | 141.11 | 8.5 |
| 24.0 | 0.50 | 0.48 | 0.58 | 0.00 | 0.01 | -0.01 | 0.95 | 1.03 | 1.03 | 0.02 | 0.01 | 0.03 | 0.908 | 0.552 | 134.15 | 7.9 |
| 24.5 | 0.50 | 0.50 | 0.51 | -0.01 | -0.02 | -0.07 | 0.90 | 0.92 | 1.02 | 0.00 | -0.01 | -0.03 | 0.887 | 0.533 | 132.47 | 7.8 |
| 25.0 | 0.49 | 0.46 | 0.45 | -0.02 | 0.00 | 0.00 | 0.88 | 0.90 | 0.95 | 0.02 | -0.03 | -0.04 | 0.863 | 0.525 | 133.09 | 7.9 |

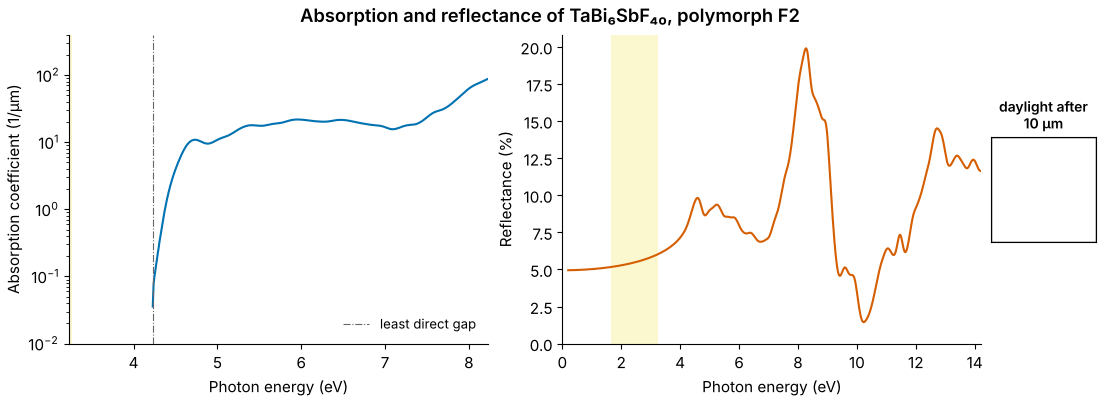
Ordering F2-1 (P1). The absorption coefficient of the mean permittivity (left), and the reflectance face on as a mean over polarisations, smoothed by 0.05 eV (middle), moved up by 1.43 eV to HSE06's gap. Yellow marks the visible range. The square is the colour of daylight after 10 µm of the crystal, with no loss to reflection.

Daylight that has passed 10 µm of the crystal has the CIELAB coordinates L* 100, a* 0, b* 0, which is colourless. With no shift it has L* 100, a* -9, b* 17, which is pale yellow-green. Daylight and the eye are the CIE's standards, D65 and the observer of 1931. Excitons, which are left out, absorb below the gap, and so could colour it.

These are the most prominent peaks of the mean ε₂ between bands below 14 eV, after smoothing by 0.1 eV. The shares are those of the transitions within 0.25 eV of each, by the shells on which they start and end.

| Energy (eV) | ε₂ | Largest shares |
| --- | --- | --- |
| 5.90 | 1.20 | F p → F p 55% and F p → Bi s 36% |
| 8.22 | 3.62 | F p → F p 46% and F p → Bi s 28% |
| 9.86 | 0.89 | F p → Ta d 40%, F p → F p 30% and F p → Bi s 10% |
| 12.68 | 2.53 | F p → Bi p 47% and F p → F p 26% |

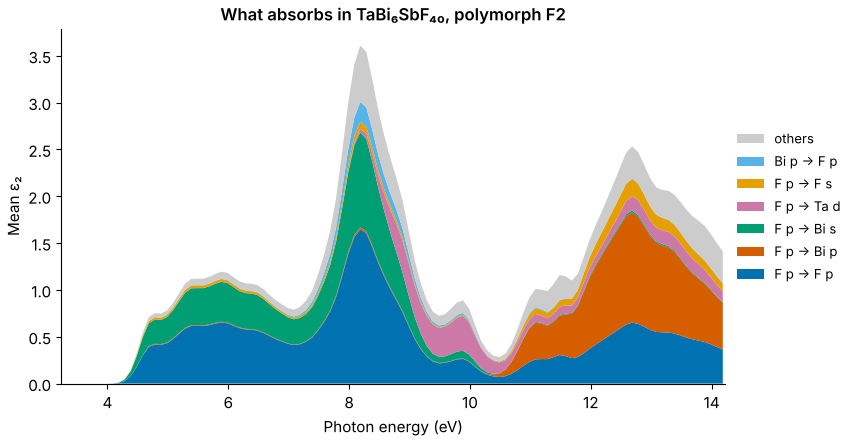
Ordering F2-1 (P1). The mean ε₂, moved up by 1.43 eV to HSE06's gap, smoothed by 0.1 eV and split by the shells on which its transitions start and end. The shares are those at the coarser mesh's points, by the states' weights in the atoms' spheres.

#### Energy loss and films

A fast electron loses energy in proportion to −Im(1/ε), which peaks at a plasmon, where ε₁ passes through zero. A peak at which ε₁ stays far from zero comes from transitions between bands, and the main plasmon can lie above the range shown. Local fields, which are left out, move such peaks, and transitions above 30 eV count here only by their static part. The curve is highest near the end of its range, and isn't reliable there, since local fields can damp such a rise strongly and the calculated bands are running out.

A free-standing film of thickness d passes the share |(1 − r²) e^(iδ) / (1 − r² e^(2iδ))|² of the light, with r = (√ε − 1)/(√ε + 1) and δ = 2π √ε d/λ. The table gives it in %, for the mean permittivity.

| Wavelength (nm) | 50 nm | 200 nm | 1000 nm |
| --- | --- | --- | --- |
| 193 | 32.2 | 1.2 | 0.0 |
| 248 | 50.0 | 9.8 | 0.0 |
| 355 | 77.9 | 96.3 | 79.3 |
| 405 | 80.5 | 81.3 | 97.8 |
| 486 | 84.4 | 84.6 | 83.3 |
| 589 | 88.1 | 98.3 | 81.6 |
| 656 | 90.0 | 99.8 | 95.8 |
| 1064 | 95.7 | 83.0 | 99.8 |
| 1550 | 97.9 | 83.1 | 99.8 |
| 2500 | 99.2 | 90.0 | 89.6 |

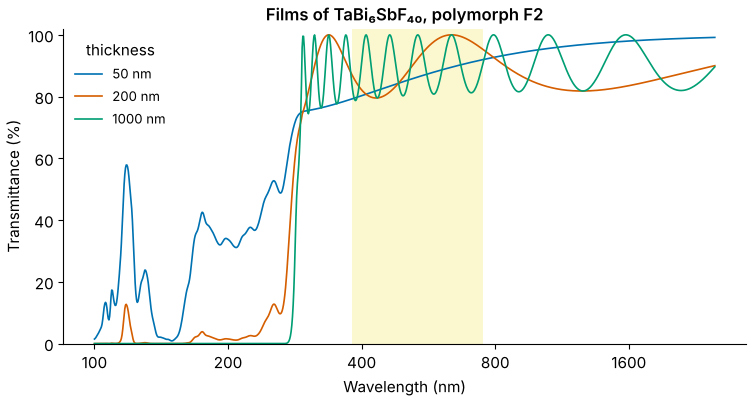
Ordering F2-1 (P1). The transmittance of free-standing films of fine grains, with their interference fringes, moved up by 1.43 eV to HSE06's gap. Yellow marks the visible range.

#### Refractive index

Under the gap the principal indices are the roots of the tensor's eigenvalues, and the birefringence is the greatest less the least. The lattice's part, which lowers the index in the infrared, is left out.

| Wavelength (nm) | Least | Middle | Greatest | Mean | Birefringence |
| --- | --- | --- | --- | --- | --- |
| 355 | 1.642 | 1.661 | 1.703 | 1.669 | 0.061 |
| 405 | 1.612 | 1.633 | 1.672 | 1.639 | 0.059 |
| 486 | 1.589 | 1.609 | 1.646 | 1.614 | 0.057 |
| 589 | 1.574 | 1.594 | 1.629 | 1.599 | 0.055 |
| 656 | 1.568 | 1.588 | 1.623 | 1.593 | 0.055 |
| 1064 | 1.555 | 1.575 | 1.608 | 1.579 | 0.053 |
| 1550 | 1.551 | 1.571 | 1.604 | 1.575 | 0.053 |
| 2500 | 1.549 | 1.568 | 1.601 | 1.573 | 0.052 |
| 5000 | 1.548 | 1.567 | 1.600 | 1.572 | 0.052 |

The Abbe number is (n₅₈₉ − 1)/(n₄₈₆ − n₆₅₆) = 0.5991/0.02105 = 28. Infrared phonons and excitons, which are missing, would both lower it.

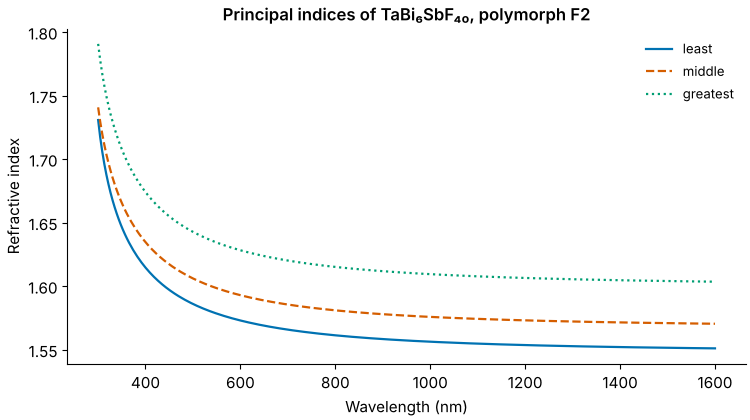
Ordering F2-1 (P1). The three principal refractive indices where the crystal doesn't absorb by direct transitions, moved up by 1.43 eV to HSE06's gap. The lattice's part is left out.

Up to 3.17 eV the mean permittivity fits Sellmeier's form n² = 1.8033 + 0.6672 λ²/(λ² − 0.04012), with λ in µm, and misses by 1.6e-04 as a root mean square. From it come the group index, n − λ dn/dλ, and the dispersion of the group velocity, λ³/(2πc²) d²n/dλ². The lattice's part, which turns the dispersion negative in the infrared, is left out.

| Wavelength (nm) | Index | Group index | Dispersion (fs²/mm) |
| --- | --- | --- | --- |
| 405 | 1.639 | 1.814 | 524 |
| 486 | 1.615 | 1.716 | 329 |
| 589 | 1.599 | 1.661 | 224 |
| 656 | 1.593 | 1.641 | 186 |
| 1064 | 1.580 | 1.596 | 95 |
| 1550 | 1.575 | 1.583 | 61 |
| 2500 | 1.573 | 1.576 | 37 |

#### Excitons

The gap is indirect, so this is the exciton between the two band edges, and not the one that light makes directly. The band structure's run gave the edges' curvatures along x, y and z, as inverse masses in units of the free electron's: 0.031, 0.058, 0.063 for holes and 0.966, 0.808, 0.987 for electrons. Their means are 0.051 and 0.920, so the reduced mass is μ = 1/(0.051 + 0.920) = 1.030. With the electronic permittivity ε = 2.47, the hydrogen model binds an exciton by 13.606 eV × μ/ε² = 2296 meV, at a radius of 0.529 Å × ε/μ = 1.3 Å. That radius is under 8 Å, the least at which the model is trusted here, so the number only says that the exciton is tightly bound.

#### Error bars

Each value was found again from the coarser mesh's spectrum, and with the gap raised by its own error bar. Its error bar is the root of the sum of the two changes' squares. That covers the sampling of the Brillouin zone alone. The last column has each value with r²SCAN+rVV10's own gap, and so shows how much it hangs on the functional. Neither covers excitons, local fields or the lattice's motion.

|  | Finer mesh | Coarser mesh | Gap raised by its error bar | ± | With no shift |
| --- | --- | --- | --- | --- | --- |
| Mean electronic permittivity after the shift | 2.470 | 2.471 | 2.470 | 0.001 | 2.721 |
| Least principal permittivity | 2.396 | 2.396 | 2.396 | 0.000 | 2.632 |
| Greatest principal permittivity | 2.559 | 2.560 | 2.559 | 0.001 | 2.830 |
| Mean index at 589 nm | 1.5991 | 1.5994 | 1.5991 | 0.0003 | 1.7126 |
| Birefringence at 589 nm without local fields | 0.0554 | 0.0555 | 0.0554 | 0.0001 | 0.0657 |
| Abbe number | 28.5 | 28.4 | 28.5 | 0.1 | 11.1 |
| Energy at which absorption first reaches 1 per µm (eV) | 4.374 | 4.330 | 4.374 | 0.044 | 2.969 |
| Absorption 0.5 eV above the least direct gap (1/µm) | 10.87 | 10.07 | 10.87 | 0.80 | 7.47 |
| Absorption 1 eV above the least direct gap (1/µm) | 14.89 | 14.12 | 14.89 | 0.78 | 10.65 |
| Reflectance at 589 nm (%) | 5.32 | 5.32 | 5.32 | 0.00 | 6.90 |

The error bar of HSE06's gaps is the 0.0002 eV between its two meshes, and covers the mesh alone.

### Ordering F2-6 (P1)

#### Set-up

The cell has 48 atoms, and these vectors in Å, which fix the axes x, y and z and all fractional coordinates: a₁ = (7.5807, -0.0267, 0.0121); a₂ = (3.2107, 9.2711, 0.0464); a₃ = (1.0443, 3.0209, 9.4859). The ground state is that of r²SCAN+rVV10 in VASP, at 600 eV on a 3×2×2 mesh, with 410 valence electrons.

```
       N       E                     dE             d eps       ncg     rms          rms(c)
DAV:   1    -0.641713457615E+03   -0.64171E+03   -0.71150E+00  6840   0.278E+01    0.399E+01
DAV:   2    -0.641544752293E+03    0.16871E+00   -0.95058E-01  7832   0.109E+01    0.256E+01
DAV:   3    -0.641563520522E+03   -0.18768E-01   -0.26690E-01  7944   0.585E+00    0.107E+00
DAV:   4    -0.641554349791E+03    0.91707E-02   -0.75502E-02  8032   0.337E+00    0.759E-01
DAV:   5    -0.641554821656E+03   -0.47186E-03   -0.11323E-02  7760   0.796E-01    0.314E-01
DAV:   6    -0.641554825028E+03   -0.33726E-05   -0.19665E-03  7256   0.548E-01    0.148E-01
DAV:   7    -0.641554811152E+03    0.13877E-04   -0.15320E-04  4728   0.192E-01    0.425E-02
DAV:   8    -0.641554810048E+03    0.11041E-05   -0.84908E-05  4904   0.860E-02
   1 F= -.64155481E+03 E0= -.64155481E+03  d E =-.529033E-27
```

Its density was then held while many empty bands were found on other meshes. ε₂ is the sum of the squared dipoles of all the vertical transitions at each energy, broadened by Gaussians of 0.1 eV, since tetrahedra need too much memory in so large a cell. This treats electrons and holes as independent, so it has no excitons, no local fields and no transitions that need a phonon. These are the optical run's main settings.

```
ENCUT = 600
NBANDS = 398
ISMEAR = 0
SIGMA = 0.1
METAGGA = R2SCAN
LUSE_VDW = True
BPARAM = 11.95
CPARAM = 0.0093
ICHARG = 11
LOPTICS = True
OMEGAMAX = 120
NEDOS = 12001
CSHIFT = 1e-06
```

#### Convergence

On the 3×2×2 mesh VASP's real part begins with the static tensor:

```
  frequency dependent      REAL DIELECTRIC FUNCTION (independent particle, no local field effects) density-density
     E(ev)        X           Y           Z
    0.000000    2.655539    2.779647    2.756210
```

On the 4×3×3 mesh VASP's real part begins with the static tensor:

```
  frequency dependent      REAL DIELECTRIC FUNCTION (independent particle, no local field effects) density-density
     E(ev)        X           Y           Z
    0.000000    2.655051    2.778447    2.755186
```

| Mesh | Distinct points | Bands | Complete to (eV) | Least direct gap (eV) | ε₁(0) along x | Along y | Along z | Mean |
| --- | --- | --- | --- | --- | --- | --- | --- | --- |
| 3×2×2 | 8 | 400 | 29.71 | 2.764 | 2.655 | 2.779 | 2.756 | 2.730 |
| 4×3×3 | 19 | 400 | 29.83 | 2.764 | 2.655 | 2.778 | 2.755 | 2.729 |

A run is complete up to its top band's lowest level, measured from the valence top. VASP rounds the number of bands up to suit its processors, so two meshes can have unlike numbers. The finer mesh is the one used from here on. As a check, the static limit was also summed directly from the dipoles at the mesh's points, as ε = 1 + (8π e²/V) Σ w r²/ΔE, where r² is the squared dipole as a mean over x, y and z, with e² = 14.400 eV Å, V = 666.44 Å³ and w each point's weight with its spins. That gives 2.729, against 2.730 from VASP. Up to 27 eV, where both runs are complete, this sum is 2.641 on the coarser mesh and 2.640 on the finer. The table shows how this sum and the oscillator strengths build up with the transitions' energy.

| Up to (eV) | ε₁(0) so far | Electrons' worth of strength |
| --- | --- | --- |
| 3 | 1.002 | 0.01 |
| 4 | 1.144 | 0.86 |
| 5 | 1.315 | 2.52 |
| 6 | 1.415 | 3.97 |
| 7 | 1.661 | 9.14 |
| 8 | 1.817 | 13.26 |
| 9 | 1.868 | 14.99 |
| 10 | 1.919 | 17.29 |
| 12 | 2.130 | 29.88 |
| 14 | 2.257 | 39.93 |
| 16 | 2.304 | 45.11 |
| 18 | 2.374 | 54.95 |
| 20 | 2.466 | 71.02 |
| 22 | 2.535 | 85.79 |
| 24 | 2.591 | 99.93 |
| 26 | 2.628 | 110.92 |
| 28 | 2.653 | 119.94 |
| 30 | 2.673 | 127.87 |
| all | 2.729 | 172.31 |

A complete set of bands would give about the cell's 410 electrons, so 238 are missing, all in transitions above 29.83 eV. One electron's strength at the energy ΔE adds (4π e² ħ²/mV)/ΔE² = 2.07 eV²/ΔE² to the static permittivity. So the permittivity here is too low, by at most 238 × 2.07/29.83² = 0.55, and by less as far as those transitions lie higher.

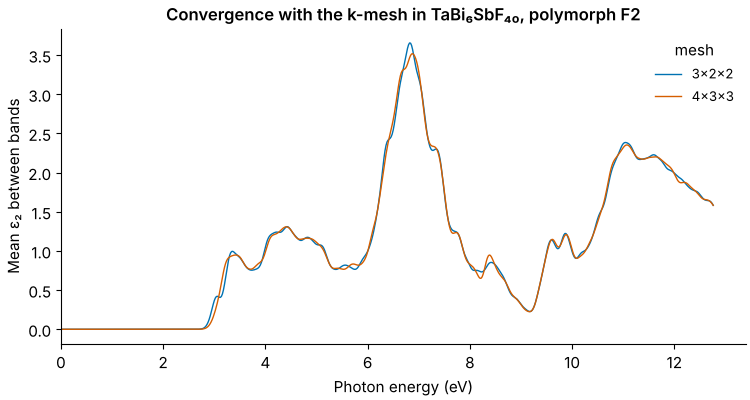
Ordering F2-6 (P1). The mean ε₂ of transitions between bands on each k-mesh, as calculated, with no shift and no further smoothing.

#### The gap

The band edges were sought on the finer mesh and in a further run at the held density, at Γ and at the band edges' own points. These are VASP's levels in eV round the gap, where the edges and the least direct gap lie.

```
 k-point     3 :       0.5000    0.0000    0.0000
  band No.  band energies     occupation
    204      -2.6443      2.00000
    205      -2.5750      2.00000
    206       0.5890      0.00000
    207       0.6455      0.00000
 k-point     1 :       0.0000    0.0000    0.0000
  band No.  band energies     occupation
    204      -2.6365      2.00000
    205      -2.5876      2.00000
    206       0.1764      0.00000
    207       0.7403      0.00000
```

So r²SCAN+rVV10 has the valence top at (0.5, 0, 0) and the conduction bottom at Γ, and its gap is 0.1764 − (-2.5750) = 2.751 eV. The least direct gap is 2.764 eV, at Γ.

A semilocal functional tends to make gaps too narrow, so the levels were calculated again in the hybrid HSE06. A gap needs fewer k-points than a spectrum does. It was run at 500 eV on a 3×2×2 mesh, with the band edges' own points added at no weight where the mesh lacks them. r²SCAN was run first with the same settings and no rVV10, to give the starting orbitals and a gap to compare with.

```
 k-point     9 :      -0.3333    0.0000    0.3333
  band No.  band energies     occupation
    204      -2.6240      2.00000
    205      -2.5721      2.00000
    206       0.5453      0.00000
    207       0.6971      0.00000
 k-point     1 :       0.0000    0.0000    0.0000
  band No.  band energies     occupation
    204      -2.6303      2.00000
    205      -2.5814      2.00000
    206       0.1909      0.00000
    207       0.7442      0.00000
```

Its gap is 0.1909 − (-2.5721) = 2.763 eV, and its least direct gap among these few points 2.772 eV. The hybrid then took these settings and cycles.

```
ENCUT = 500
NBANDS = 216
GGA = PE
LHFCALC = True
HFSCREEN = 0.20787
PRECFOCK = Fast
```

```
       N       E                     dE             d eps       ncg     rms          rms(c)
DAV:   1    -0.276579036870E+03   -0.27658E+03   -0.50204E+00  6984   0.121E+01    0.666E+01
DAV:   2    -0.276665899697E+03   -0.86863E-01   -0.64617E-01  7552   0.497E+00    0.861E+01
DAV:   3    -0.276665074865E+03    0.82483E-03   -0.67632E-02  6568   0.116E+00    0.830E+01
DAV:   4    -0.276663125241E+03    0.19496E-02   -0.11953E-02  5064   0.605E-01    0.698E+01
DAV:   5    -0.276662421290E+03    0.70395E-03   -0.34866E-03  3312   0.425E-01    0.562E+01
DAV:   6    -0.276662223076E+03    0.19821E-03   -0.16155E-03  2496   0.406E-01    0.436E+01
DAV:   7    -0.276662247061E+03   -0.23985E-04   -0.12498E-03  2376   0.391E-01
   1 F= -.27666225E+03 E0= -.27666225E+03  d E =-.409603E-54
```

These are its levels at every point that was run.

```
 k-point     1 :       0.0000    0.0000    0.0000
  band No.  band energies     occupation
    204      -3.7587      2.00000
    205      -3.7349      2.00000
    206       0.4676      0.00000
    207       1.0626      0.00000
 k-point     2 :       0.3333    0.0000    0.0000
  band No.  band energies     occupation
    204      -3.7601      2.00000
    205      -3.7253      2.00000
    206       0.7232      0.00000
    207       1.0381      0.00000
 k-point     3 :       0.0000    0.5000    0.0000
  band No.  band energies     occupation
    204      -3.8012      2.00000
    205      -3.7486      2.00000
    206       0.7084      0.00000
    207       0.8869      0.00000
 k-point     4 :       0.3333    0.5000    0.0000
  band No.  band energies     occupation
    204      -3.7784      2.00000
    205      -3.7391      2.00000
    206       0.7998      0.00000
    207       1.0089      0.00000
 k-point     5 :       0.0000    0.0000    0.5000
  band No.  band energies     occupation
    204      -3.7641      2.00000
    205      -3.7200      2.00000
    206       0.7724      0.00000
    207       0.8371      0.00000
 k-point     6 :       0.3333    0.0000    0.5000
  band No.  band energies     occupation
    204      -3.7619      2.00000
    205      -3.7165      2.00000
    206       0.9075      0.00000
    207       0.9669      0.00000
 k-point     7 :       0.0000    0.5000    0.5000
  band No.  band energies     occupation
    204      -3.7795      2.00000
    205      -3.7551      2.00000
    206       0.7925      0.00000
    207       0.9506      0.00000
 k-point     8 :       0.3333    0.5000    0.5000
  band No.  band energies     occupation
    204      -3.7783      2.00000
    205      -3.7430      2.00000
    206       0.8903      0.00000
    207       1.0203      0.00000
 k-point     9 :      -0.3333    0.0000    0.3333
  band No.  band energies     occupation
    204      -3.7566      2.00000
    205      -3.7176      2.00000
    206       0.8363      0.00000
    207       1.0103      0.00000
```

The valence top lies at (0.333, 0, 0.5) and the conduction bottom at Γ, so the gap is 0.4676 − (-3.7165) = 4.184 eV. Among these points the least direct gap is 4.202 eV, at Γ. At the same settings the hybrid thus changes the gap by +1.421 eV. Those settings, with no rVV10, a lower cutoff and fewer points, take the gap from r²SCAN+rVV10's 2.751 to 2.763 eV, which no error bar here covers. Against the gap of the spectrum's own bands, HSE06's lies 4.1841 − 2.7514 = 1.4327 eV higher. Moving all their empty levels up by that puts their least direct gap at 2.764 + 1.433 = 4.20 eV.

For an error bar both were run again on a 2×2×2 mesh. First r²SCAN, then HSE06:

```
 k-point     2 :       0.5000    0.0000    0.0000
  band No.  band energies     occupation
    204      -2.6383      2.00000
    205      -2.5690      2.00000
    206       0.5966      0.00000
    207       0.6511      0.00000
 k-point     1 :       0.0000    0.0000    0.0000
  band No.  band energies     occupation
    204      -2.6303      2.00000
    205      -2.5815      2.00000
    206       0.1909      0.00000
    207       0.7442      0.00000
```

```
 k-point     6 :       0.5000    0.0000    0.5000
  band No.  band energies     occupation
    204      -3.7632      2.00000
    205      -3.7149      2.00000
    206       0.9593      0.00000
    207       1.0185      0.00000
 k-point     1 :       0.0000    0.0000    0.0000
  band No.  band energies     occupation
    204      -3.7586      2.00000
    205      -3.7348      2.00000
    206       0.4678      0.00000
    207       1.0627      0.00000
```

Here the gaps are 0.1909 − (-2.5690) = 2.760 eV and 0.4678 − (-3.7149) = 4.183 eV, so the hybrid's change is +1.423 eV. HSE06's gaps on the two meshes differ by |4.1841 − 4.1827| = 0.0014 eV.

Spin–orbit coupling was left out, since no p, d or f shell of arsenic or a heavier element makes up 5% of either band edge.

#### Which transitions are allowed

A transition's oscillator strength along an axis is f = ΔE |r|² / (ħ²/2m), with r the dipole between its two states, read from VASP's file WAVEDER. It is added up over degenerate levels, for one spin. ħ²/2m is 3.810 eV Å². Here and below, physical constants are CODATA's. V1 is the highest filled band and C1 the lowest empty one. Here a transition counts as allowed if f reaches 0.05 along some axis, as forbidden if it stays under 0.001, and as weak in between. These are the lowest at the points of the further run, among those from at most the 11 highest filled bands to at most the 7 lowest empty ones, with r²SCAN+rVV10's own energies.

At Γ:

| ΔE (eV) | From | To | r² along x, y, z (Å²) | f along x | f along y | f along z | Kind |
| --- | --- | --- | --- | --- | --- | --- | --- |
| 2.764 | V1 (F p 99%) | C1 (F p 56% and Bi s 35%) | 0.0001, 0.0014, 0.0003 | 0.0001 | 0.0010 | 0.0002 | weak |
| 2.813 | V2 (F p 99%) | C1 (F p 56% and Bi s 35%) | 0.0069, 0.0000, 0.0004 | 0.0051 | 0.0000 | 0.0003 | weak |
| 2.865 | V3 (F p 99%) | C1 (F p 56% and Bi s 35%) | 0.0015, 0.0016, 0.0002 | 0.0011 | 0.0012 | 0.0001 | weak |
| 2.905 | V4 (F p 99%) | C1 (F p 56% and Bi s 35%) | 0.0247, 0.0008, 0.0002 | 0.0188 | 0.0006 | 0.0001 | weak |
| 2.929 | V5 (F p 98%) | C1 (F p 56% and Bi s 35%) | 0.0662, 0.0396, 0.0022 | 0.0509 | 0.0304 | 0.0017 | allowed |
| 2.934 | V6 (F p 98%) | C1 (F p 56% and Bi s 35%) | 0.0030, 0.0010, 0.0000 | 0.0023 | 0.0007 | 0.0000 | weak |
| 2.955 | V7 (F p 98%) | C1 (F p 56% and Bi s 35%) | 0.0138, 0.1128, 0.0190 | 0.0107 | 0.0875 | 0.0147 | allowed |
| 2.971 | V8 (F p 98%) | C1 (F p 56% and Bi s 35%) | 0.0359, 0.0455, 0.0064 | 0.0280 | 0.0355 | 0.0050 | weak |
| 2.996 | V9 (F p 97%) | C1 (F p 56% and Bi s 35%) | 0.0044, 0.0282, 0.0025 | 0.0035 | 0.0221 | 0.0019 | weak |
| 3.016 | V10 (F p 98%) | C1 (F p 56% and Bi s 35%) | 0.0264, 0.0104, 0.0441 | 0.0209 | 0.0082 | 0.0349 | weak |
| 3.027 | V11 (F p 97%) | C1 (F p 56% and Bi s 35%) | 0.1361, 0.0049, 0.0751 | 0.1081 | 0.0039 | 0.0596 | allowed |
| 3.328 | V1 (F p 99%) | C2 (F p 57% and Bi s 36%) | 0.0052, 0.0002, 0.0006 | 0.0046 | 0.0002 | 0.0005 | weak |

At (-0.333, 0, 0.333):

| ΔE (eV) | From | To | r² along x, y, z (Å²) | f along x | f along y | f along z | Kind |
| --- | --- | --- | --- | --- | --- | --- | --- |
| 3.115 | V1 (F p 99%) | C1 (F p 57% and Bi s 35%) | 0.0007, 0.0005, 0.0003 | 0.0006 | 0.0004 | 0.0002 | forbidden |
| 3.167 | V2 (F p 99%) | C1 (F p 57% and Bi s 35%) | 0.0005, 0.0078, 0.0002 | 0.0004 | 0.0065 | 0.0002 | weak |
| 3.222 | V3 (F p 99%) | C1 (F p 57% and Bi s 35%) | 0.0010, 0.0226, 0.0004 | 0.0009 | 0.0191 | 0.0003 | weak |
| 3.261 | V4 (F p 98%) | C1 (F p 57% and Bi s 35%) | 0.0014, 0.0052, 0.0019 | 0.0012 | 0.0045 | 0.0016 | weak |
| 3.270 | V1 (F p 99%) | C2 (F p 57% and Bi s 36%) | 0.0009, 0.0009, 0.0004 | 0.0008 | 0.0008 | 0.0003 | forbidden |
| 3.316 | V5 (F p 98%) | C1 (F p 57% and Bi s 35%) | 0.0093, 0.0044, 0.0028 | 0.0081 | 0.0038 | 0.0025 | weak |
| 3.322 | V2 (F p 99%) | C2 (F p 57% and Bi s 36%) | 0.0000, 0.0002, 0.0002 | 0.0000 | 0.0002 | 0.0002 | forbidden |
| 3.329 | V6 (F p 98%) | C1 (F p 57% and Bi s 35%) | 0.0001, 0.0194, 0.0082 | 0.0001 | 0.0169 | 0.0072 | weak |
| 3.336 | V7 (F p 98%) | C1 (F p 57% and Bi s 35%) | 0.0147, 0.0138, 0.0074 | 0.0129 | 0.0121 | 0.0065 | weak |
| 3.357 | V8 (F p 98%) | C1 (F p 57% and Bi s 35%) | 0.0215, 0.0002, 0.0044 | 0.0189 | 0.0002 | 0.0039 | weak |
| 3.361 | V9 (F p 98%) | C1 (F p 57% and Bi s 35%) | 0.0017, 0.0089, 0.0010 | 0.0015 | 0.0078 | 0.0009 | weak |
| 3.377 | V3 (F p 99%) | C2 (F p 57% and Bi s 36%) | 0.0010, 0.0008, 0.0001 | 0.0009 | 0.0007 | 0.0001 | forbidden |

The lowest transition, at Γ, goes from F p 99% to F p 56% and Bi s 35%. It is weak, with f = 0.001 along y. The lowest allowed one at the points listed lies 0.165 eV higher, at Γ.

#### The spectrum

These are rows of VASP's imaginary part, every 0.1 eV and then every 0.5, on the 4×3×3 mesh, from just under the gap, before any shift.

```
  frequency dependent IMAGINARY DIELECTRIC FUNCTION (independent particle, no local field effects) density-density
     E(ev)      X         Y         Z
    2.500000    0.000000    0.000000    0.000000
    2.600000    0.000023    0.000026    0.000007
    2.700000    0.000808    0.000427    0.000118
    2.800000    0.010379    0.007880    0.001798
    2.900000    0.064926    0.069548    0.023776
    3.000000    0.249040    0.223642    0.120391
    3.100000    0.586967    0.479984    0.301624
    3.200000    0.958495    0.831266    0.577660
    3.300000    1.111842    0.946039    0.725774
    3.400000    1.139671    0.850246    0.839695
    3.500000    1.019797    0.809969    0.940521
    3.600000    0.806420    0.747819    0.896161
    3.700000    0.635542    0.782800    0.872375
    3.800000    0.658035    0.926109    0.819635
    3.900000    0.768690    1.007191    0.791931
    4.000000    0.923104    1.096575    0.939830
    4.100000    1.054891    1.272107    1.196038
    4.200000    1.100992    1.260906    1.292580
    4.300000    1.106428    1.253178    1.412752
    4.400000    1.137097    1.263382    1.518089
    4.500000    1.130373    1.255890    1.416284
    4.600000    1.027777    1.254618    1.243707
    4.700000    0.976792    1.211353    1.260615
    4.800000    1.060433    1.185213    1.249870
    4.900000    1.058334    1.166444    1.238018
    5.000000    1.005138    1.161612    1.157884
    5.100000    0.965586    1.159729    1.010538
    5.200000    0.887033    1.000501    0.862361
    5.300000    0.839085    0.831322    0.684795
    5.400000    0.812210    0.864212    0.653983
    5.500000    0.702039    0.897991    0.708270
    5.600000    0.629079    0.895852    0.842958
    5.700000    0.630949    0.962588    0.912087
    5.800000    0.621805    0.917524    0.916963
    5.900000    0.649260    0.953918    0.923570
    6.000000    0.829732    1.153371    0.987484
    6.100000    1.039630    1.539306    1.219633
    6.200000    1.217337    1.910328    1.500873
    6.300000    1.545599    2.371527    2.024792
    6.400000    1.888942    2.885582    2.376805
    6.500000    2.176639    3.307351    2.524380
    6.600000    2.671577    3.613587    2.942907
    6.700000    2.878683    3.692707    3.392905
    6.800000    2.903899    3.550094    3.842856
    6.900000    2.864895    3.792778    3.840911
    7.000000    2.572388    3.769083    3.510554
    7.100000    2.277789    2.858339    3.224177
    7.200000    1.961332    2.297173    2.943228
    7.300000    1.985156    2.328138    2.681735
    7.400000    2.029295    2.280541    2.286198
    7.500000    1.706511    1.911589    1.643385
    7.600000    1.352194    1.481696    1.118511
    7.700000    1.294519    1.365435    1.034593
    7.800000    1.139626    1.252811    1.120676
    7.900000    0.683803    1.035285    1.116709
    8.000000    0.572471    0.901896    1.027490
    8.100000    0.572820    0.771743    0.922870
    8.200000    0.433872    0.658050    0.860433
    8.300000    0.629861    0.756216    1.054103
    8.400000    1.003144    0.788653    1.016454
    8.500000    1.192072    0.631324    0.578889
    8.600000    1.080822    0.563989    0.409108
    8.700000    0.898578    0.501002    0.411156
    8.800000    0.563496    0.344184    0.504920
    8.900000    0.374391    0.273983    0.536142
    9.000000    0.289675    0.216647    0.437503
    9.100000    0.274084    0.164641    0.284705
    9.200000    0.268996    0.211796    0.216669
    9.300000    0.354578    0.418172    0.368261
    9.400000    0.561018    0.738963    0.701698
    9.500000    0.761584    1.067591    1.038873
    9.600000    0.929943    1.216369    1.281964
    9.700000    0.864412    1.139160    1.220735
    9.800000    0.837736    1.359773    1.155685
    9.900000    0.986833    1.440561    1.169835
   10.000000    0.884077    1.074951    1.074293
   10.100000    0.846214    0.997239    0.881686
   10.200000    0.986075    0.981646    0.895649
   10.300000    1.066345    0.997889    1.088469
   10.400000    1.191334    1.021441    1.346796
   10.500000    1.464849    1.002121    1.656899
   10.600000    1.804207    1.091847    1.815862
   10.700000    2.337526    1.275023    1.979960
   10.800000    2.519735    1.523813    2.351685
   10.900000    2.461417    1.671136    2.538906
   11.000000    2.637434    1.848268    2.487981
   11.100000    2.732814    1.999824    2.279612
   11.200000    2.528966    2.080939    2.158806
   11.300000    2.246319    2.078196    2.238603
   11.400000    2.085357    2.177650    2.251809
   11.500000    2.012264    2.286324    2.280278
   11.600000    1.967815    2.298857    2.331556
   11.700000    1.942600    2.309791    2.305863
   11.800000    1.930389    2.284015    2.175436
   11.900000    1.825294    2.331356    2.062951
   12.000000    1.733131    2.308898    1.910651
   12.100000    1.623006    2.206785    1.805650
   12.200000    1.592178    2.175663    1.844155
   12.300000    1.584853    2.048938    1.854613
   12.400000    1.620451    1.912378    1.791631
   12.500000    1.641619    1.816280    1.646109
   12.600000    1.673584    1.746861    1.536541
   12.700000    1.700441    1.689117    1.506080
   13.000000    1.266856    1.162750    1.147672
   13.500000    0.813012    0.838512    0.836854
   14.000000    0.725042    0.678971    0.568506
   14.500000    0.608459    0.477816    0.558251
   15.000000    0.609876    0.470334    0.560494
   15.500000    0.575302    0.536075    0.571309
   16.000000    0.636109    0.546384    0.627820
   16.500000    0.849068    0.738493    0.744934
   17.000000    0.947687    1.012364    1.020865
   17.500000    1.158016    1.066740    1.162140
   18.000000    1.150727    1.092873    1.214411
   18.500000    1.324593    1.189637    1.263070
   19.000000    1.494274    1.405312    1.451990
   19.500000    1.422913    1.532771    1.458823
   20.000000    1.411073    1.445441    1.219979
   20.500000    1.276643    1.259071    1.073528
   21.000000    1.185948    1.158515    1.059230
   21.500000    1.083566    1.096919    1.051570
   22.000000    1.049865    1.054213    1.032721
   22.500000    1.005562    1.046170    1.068144
   23.000000    0.932740    0.975210    1.060708
   23.500000    0.919192    0.960728    1.006750
```

Every transition under 30 eV was moved up by the 1.433 eV that brings the gap to HSE06's, with its dipole kept, and ε₁ was found again. That takes the mean static permittivity from 2.73 to 2.48, with principal values from 2.40 to 2.56.

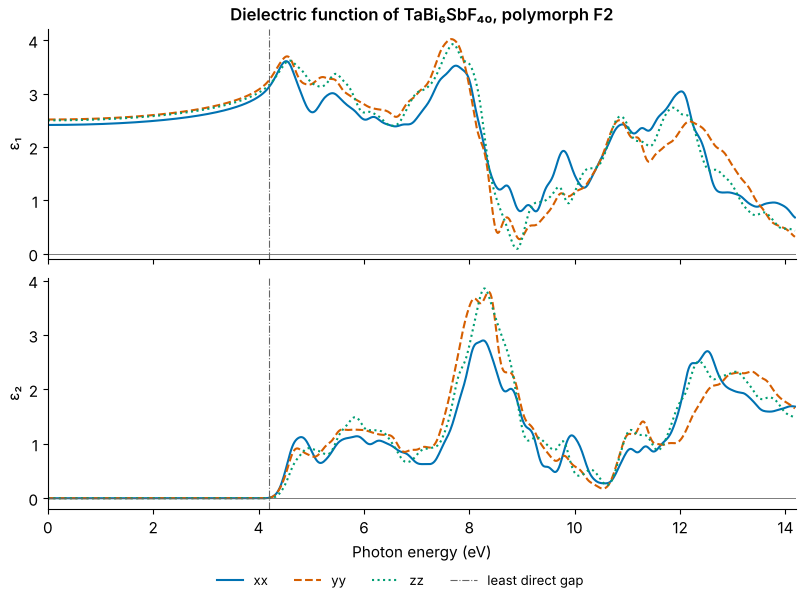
Ordering F2-6 (P1). The real (top) and imaginary (bottom) diagonal parts of the dielectric tensor from independent transitions in r²SCAN+rVV10, moved up by 1.43 eV to HSE06's gap, smoothed by 0.05 eV.

The table gives the tensor that results, in the axes above, each value as a mean over 0.02 eV. The complex index is n + ik = √ε, the absorption coefficient is α = 4πk/λ, and the reflectance face on is |(√ε − 1)/(√ε + 1)|². In the table n, k and α are those of the mean of the tensor's diagonal, and R is the mean over its three principal polarisations.

| Energy (eV) | ε₁ xx | ε₁ yy | ε₁ zz | ε₁ xy | ε₁ xz | ε₁ yz | ε₂ xx | ε₂ yy | ε₂ zz | ε₂ xy | ε₂ xz | ε₂ yz | n | k | α (1/µm) | R (%) |
| --- | --- | --- | --- | --- | --- | --- | --- | --- | --- | --- | --- | --- | --- | --- | --- | --- |
| 0.0 | 2.41 | 2.52 | 2.50 | 0.04 | -0.01 | -0.04 | 0.00 | 0.00 | 0.00 | 0.00 | 0.00 | 0.00 | 1.574 | 0.000 | 0.00 | 5.0 |
| 0.5 | 2.42 | 2.52 | 2.50 | 0.04 | -0.01 | -0.04 | 0.00 | 0.00 | 0.00 | 0.00 | 0.00 | 0.00 | 1.575 | 0.000 | 0.00 | 5.0 |
| 1.0 | 2.43 | 2.54 | 2.52 | 0.04 | -0.01 | -0.04 | 0.00 | 0.00 | 0.00 | 0.00 | 0.00 | 0.00 | 1.580 | 0.000 | 0.00 | 5.0 |
| 1.5 | 2.45 | 2.56 | 2.54 | 0.04 | -0.01 | -0.04 | 0.00 | 0.00 | 0.00 | 0.00 | 0.00 | 0.00 | 1.587 | 0.000 | 0.00 | 5.2 |
| 2.0 | 2.49 | 2.60 | 2.58 | 0.04 | -0.01 | -0.05 | 0.00 | 0.00 | 0.00 | 0.00 | 0.00 | 0.00 | 1.599 | 0.000 | 0.00 | 5.3 |
| 2.5 | 2.54 | 2.65 | 2.63 | 0.05 | -0.02 | -0.05 | 0.00 | 0.00 | 0.00 | 0.00 | 0.00 | 0.00 | 1.615 | 0.000 | 0.00 | 5.5 |
| 3.0 | 2.61 | 2.73 | 2.71 | 0.05 | -0.02 | -0.05 | 0.00 | 0.00 | 0.00 | 0.00 | 0.00 | 0.00 | 1.639 | 0.000 | 0.00 | 5.9 |
| 3.2 | 2.65 | 2.78 | 2.75 | 0.05 | -0.02 | -0.06 | 0.00 | 0.00 | 0.00 | 0.00 | 0.00 | 0.00 | 1.651 | 0.000 | 0.00 | 6.0 |
| 3.3 | 2.68 | 2.80 | 2.77 | 0.05 | -0.02 | -0.06 | 0.00 | 0.00 | 0.00 | 0.00 | 0.00 | 0.00 | 1.658 | 0.000 | 0.00 | 6.1 |
| 3.4 | 2.70 | 2.83 | 2.79 | 0.05 | -0.02 | -0.06 | 0.00 | 0.00 | 0.00 | 0.00 | 0.00 | 0.00 | 1.665 | 0.000 | 0.00 | 6.2 |
| 3.5 | 2.73 | 2.86 | 2.82 | 0.05 | -0.02 | -0.06 | 0.00 | 0.00 | 0.00 | 0.00 | 0.00 | 0.00 | 1.674 | 0.000 | 0.00 | 6.3 |
| 3.6 | 2.76 | 2.89 | 2.85 | 0.05 | -0.02 | -0.06 | 0.00 | 0.00 | 0.00 | 0.00 | 0.00 | 0.00 | 1.683 | 0.000 | 0.00 | 6.5 |
| 3.7 | 2.79 | 2.92 | 2.88 | 0.05 | -0.02 | -0.06 | 0.00 | 0.00 | 0.00 | 0.00 | 0.00 | 0.00 | 1.693 | 0.000 | 0.00 | 6.6 |
| 3.8 | 2.83 | 2.97 | 2.92 | 0.05 | -0.02 | -0.06 | 0.00 | 0.00 | 0.00 | 0.00 | 0.00 | 0.00 | 1.705 | 0.000 | 0.00 | 6.8 |
| 3.9 | 2.88 | 3.02 | 2.97 | 0.05 | -0.02 | -0.07 | 0.00 | 0.00 | 0.00 | 0.00 | 0.00 | 0.00 | 1.719 | 0.000 | 0.00 | 7.0 |
| 4.0 | 2.94 | 3.07 | 3.02 | 0.06 | -0.02 | -0.07 | 0.00 | 0.00 | 0.00 | 0.00 | 0.00 | 0.00 | 1.735 | 0.000 | 0.00 | 7.2 |
| 4.1 | 3.02 | 3.15 | 3.08 | 0.06 | -0.02 | -0.07 | 0.00 | 0.00 | 0.00 | 0.00 | 0.00 | 0.00 | 1.755 | 0.000 | 0.00 | 7.5 |
| 4.2 | 3.12 | 3.25 | 3.16 | 0.06 | -0.03 | -0.08 | 0.01 | 0.00 | 0.00 | 0.00 | 0.00 | 0.00 | 1.782 | 0.001 | 0.04 | 7.9 |
| 4.3 | 3.27 | 3.40 | 3.27 | 0.06 | -0.03 | -0.08 | 0.04 | 0.04 | 0.01 | 0.01 | -0.01 | -0.01 | 1.821 | 0.008 | 0.36 | 8.5 |
| 4.4 | 3.48 | 3.57 | 3.43 | 0.04 | -0.03 | -0.07 | 0.17 | 0.16 | 0.08 | 0.01 | -0.02 | -0.02 | 1.869 | 0.037 | 1.63 | 9.2 |
| 4.5 | 3.63 | 3.70 | 3.57 | 0.04 | -0.02 | -0.06 | 0.46 | 0.38 | 0.23 | 0.02 | -0.02 | -0.01 | 1.908 | 0.094 | 4.28 | 9.9 |
| 4.6 | 3.57 | 3.69 | 3.64 | -0.02 | 0.00 | -0.05 | 0.85 | 0.73 | 0.48 | -0.01 | -0.03 | 0.01 | 1.915 | 0.180 | 8.38 | 10.2 |
| 4.7 | 3.28 | 3.43 | 3.54 | 0.00 | 0.02 | -0.09 | 1.08 | 0.94 | 0.69 | -0.10 | 0.00 | 0.02 | 1.864 | 0.242 | 11.53 | 9.8 |
| 4.8 | 3.03 | 3.22 | 3.46 | 0.10 | 0.02 | -0.09 | 1.14 | 0.89 | 0.80 | -0.12 | 0.03 | 0.03 | 1.818 | 0.259 | 12.61 | 9.2 |
| 4.9 | 2.77 | 3.18 | 3.34 | 0.14 | 0.00 | -0.15 | 1.08 | 0.82 | 0.92 | -0.07 | 0.05 | 0.04 | 1.779 | 0.264 | 13.12 | 8.7 |
| 5.0 | 2.63 | 3.16 | 3.20 | 0.15 | -0.03 | -0.18 | 0.88 | 0.77 | 0.91 | -0.05 | 0.07 | -0.02 | 1.749 | 0.244 | 12.38 | 8.2 |
| 5.1 | 2.69 | 3.25 | 3.15 | 0.17 | -0.09 | -0.16 | 0.68 | 0.76 | 0.89 | -0.04 | 0.07 | -0.06 | 1.755 | 0.221 | 11.41 | 8.1 |
| 5.2 | 2.86 | 3.33 | 3.12 | 0.20 | -0.12 | -0.15 | 0.63 | 0.87 | 0.84 | 0.00 | 0.01 | -0.08 | 1.776 | 0.220 | 11.59 | 8.4 |
| 5.3 | 2.97 | 3.28 | 3.19 | 0.18 | -0.11 | -0.13 | 0.73 | 1.00 | 0.79 | 0.04 | -0.03 | -0.10 | 1.790 | 0.235 | 12.61 | 8.7 |
| 5.4 | 3.02 | 3.28 | 3.35 | 0.18 | -0.09 | -0.13 | 0.86 | 1.05 | 0.86 | 0.05 | -0.05 | -0.10 | 1.812 | 0.255 | 13.96 | 9.1 |
| 5.5 | 2.96 | 3.23 | 3.38 | 0.18 | -0.08 | -0.13 | 1.02 | 1.23 | 1.12 | 0.09 | -0.08 | -0.15 | 1.813 | 0.310 | 17.29 | 9.4 |
| 5.6 | 2.86 | 3.05 | 3.24 | 0.13 | -0.03 | -0.03 | 1.09 | 1.27 | 1.27 | 0.13 | -0.12 | -0.18 | 1.779 | 0.339 | 19.26 | 9.2 |
| 5.7 | 2.77 | 2.99 | 3.16 | 0.09 | 0.04 | 0.02 | 1.11 | 1.25 | 1.37 | 0.12 | -0.08 | -0.10 | 1.760 | 0.353 | 20.40 | 9.1 |
| 5.8 | 2.71 | 2.92 | 2.98 | 0.06 | 0.04 | 0.00 | 1.13 | 1.27 | 1.50 | 0.09 | -0.01 | -0.04 | 1.734 | 0.375 | 22.02 | 8.9 |
| 5.9 | 2.60 | 2.86 | 2.72 | 0.08 | 0.01 | -0.03 | 1.15 | 1.25 | 1.47 | 0.05 | 0.02 | -0.03 | 1.694 | 0.381 | 22.77 | 8.5 |
| 6.0 | 2.50 | 2.80 | 2.63 | 0.12 | -0.03 | -0.06 | 1.07 | 1.26 | 1.28 | 0.08 | 0.01 | 0.00 | 1.666 | 0.361 | 21.94 | 7.9 |
| 6.1 | 2.54 | 2.74 | 2.68 | 0.08 | -0.04 | -0.12 | 0.97 | 1.23 | 1.25 | 0.12 | 0.01 | -0.04 | 1.665 | 0.345 | 21.33 | 7.8 |
| 6.2 | 2.58 | 2.72 | 2.62 | 0.04 | -0.06 | -0.10 | 1.03 | 1.20 | 1.25 | 0.09 | -0.01 | -0.10 | 1.662 | 0.349 | 21.93 | 7.8 |
| 6.3 | 2.50 | 2.70 | 2.57 | 0.05 | -0.06 | -0.06 | 1.07 | 1.17 | 1.24 | 0.06 | -0.05 | -0.11 | 1.647 | 0.352 | 22.47 | 7.6 |
| 6.4 | 2.44 | 2.69 | 2.46 | 0.07 | -0.03 | -0.02 | 1.02 | 1.16 | 1.20 | 0.05 | -0.06 | -0.11 | 1.627 | 0.347 | 22.50 | 7.3 |
| 6.5 | 2.41 | 2.64 | 2.40 | 0.06 | 0.00 | 0.01 | 0.98 | 1.17 | 1.06 | 0.08 | -0.06 | -0.05 | 1.610 | 0.332 | 21.89 | 7.0 |
| 6.6 | 2.38 | 2.54 | 2.40 | 0.01 | 0.03 | -0.01 | 0.92 | 1.06 | 0.92 | 0.02 | -0.03 | -0.02 | 1.591 | 0.304 | 20.32 | 6.5 |
| 6.7 | 2.42 | 2.62 | 2.48 | 0.08 | 0.02 | -0.03 | 0.85 | 0.87 | 0.73 | -0.06 | 0.02 | 0.00 | 1.604 | 0.255 | 17.30 | 6.3 |
| 6.8 | 2.43 | 2.81 | 2.69 | 0.18 | -0.03 | -0.03 | 0.83 | 0.85 | 0.65 | -0.04 | 0.03 | 0.01 | 1.643 | 0.236 | 16.29 | 6.7 |
| 6.9 | 2.43 | 2.89 | 2.88 | 0.22 | -0.03 | -0.06 | 0.74 | 0.90 | 0.68 | 0.02 | 0.00 | 0.08 | 1.669 | 0.232 | 16.21 | 7.0 |
| 7.0 | 2.53 | 2.98 | 3.03 | 0.25 | -0.03 | -0.16 | 0.64 | 0.88 | 0.80 | 0.09 | 0.02 | 0.09 | 1.703 | 0.227 | 16.08 | 7.4 |
| 7.1 | 2.67 | 3.10 | 3.06 | 0.21 | -0.07 | -0.22 | 0.63 | 0.94 | 0.90 | 0.16 | 0.02 | 0.02 | 1.732 | 0.237 | 17.08 | 7.9 |
| 7.2 | 2.79 | 3.16 | 3.11 | 0.18 | -0.07 | -0.20 | 0.63 | 0.94 | 0.91 | 0.18 | 0.00 | 0.00 | 1.754 | 0.236 | 17.19 | 8.2 |
| 7.3 | 2.97 | 3.38 | 3.21 | 0.14 | -0.07 | -0.24 | 0.63 | 0.93 | 0.93 | 0.19 | 0.02 | 0.04 | 1.801 | 0.230 | 17.04 | 8.8 |
| 7.4 | 3.20 | 3.67 | 3.39 | 0.12 | -0.15 | -0.39 | 0.75 | 1.07 | 0.95 | 0.14 | 0.03 | 0.02 | 1.866 | 0.248 | 18.61 | 9.8 |
| 7.5 | 3.32 | 3.90 | 3.65 | 0.19 | -0.18 | -0.49 | 0.98 | 1.41 | 1.12 | 0.12 | -0.07 | -0.15 | 1.927 | 0.304 | 23.12 | 10.9 |
| 7.6 | 3.40 | 4.01 | 3.83 | 0.27 | -0.12 | -0.48 | 1.15 | 1.76 | 1.39 | 0.22 | -0.13 | -0.34 | 1.970 | 0.364 | 28.05 | 11.9 |
| 7.7 | 3.53 | 4.02 | 3.98 | 0.18 | -0.10 | -0.37 | 1.41 | 2.23 | 1.84 | 0.33 | -0.11 | -0.49 | 2.012 | 0.454 | 35.45 | 13.2 |
| 7.8 | 3.51 | 3.93 | 3.77 | 0.15 | -0.12 | -0.25 | 1.78 | 2.70 | 2.31 | 0.33 | -0.18 | -0.61 | 2.013 | 0.562 | 44.46 | 14.2 |
| 7.9 | 3.43 | 3.60 | 3.59 | 0.10 | -0.02 | -0.01 | 2.07 | 3.20 | 2.45 | 0.41 | -0.21 | -0.64 | 1.990 | 0.647 | 51.79 | 15.0 |
| 8.0 | 3.31 | 3.16 | 3.60 | -0.02 | 0.03 | 0.12 | 2.51 | 3.54 | 2.79 | 0.43 | -0.19 | -0.51 | 1.977 | 0.744 | 60.36 | 16.2 |
| 8.1 | 2.78 | 2.54 | 3.33 | -0.11 | 0.09 | 0.15 | 2.87 | 3.73 | 3.26 | 0.33 | -0.09 | -0.37 | 1.905 | 0.863 | 70.83 | 17.1 |
| 8.2 | 2.39 | 2.12 | 2.91 | -0.03 | -0.02 | 0.03 | 2.86 | 3.54 | 3.70 | 0.30 | 0.00 | -0.38 | 1.823 | 0.923 | 76.69 | 17.3 |
| 8.3 | 1.93 | 1.92 | 2.08 | -0.06 | -0.16 | 0.20 | 2.93 | 3.69 | 3.92 | 0.41 | -0.10 | -0.44 | 1.733 | 1.014 | 85.32 | 18.3 |
| 8.4 | 1.49 | 1.15 | 1.44 | -0.24 | -0.10 | 0.12 | 2.68 | 3.88 | 3.62 | 0.42 | -0.34 | -0.26 | 1.584 | 1.071 | 91.17 | 18.8 |
| 8.5 | 1.25 | 0.33 | 1.07 | -0.33 | 0.17 | 0.02 | 2.39 | 3.19 | 3.31 | 0.26 | -0.34 | -0.43 | 1.410 | 1.051 | 90.54 | 18.4 |
| 8.6 | 1.18 | 0.47 | 0.80 | -0.27 | 0.19 | 0.13 | 2.04 | 2.38 | 3.02 | 0.12 | -0.14 | -0.58 | 1.309 | 0.947 | 82.53 | 15.9 |
| 8.7 | 1.32 | 0.73 | 0.55 | -0.17 | 0.15 | 0.41 | 1.93 | 2.30 | 2.78 | 0.16 | -0.21 | -0.68 | 1.297 | 0.902 | 79.50 | 14.9 |
| 8.8 | 1.16 | 0.59 | 0.24 | -0.26 | 0.32 | 0.71 | 2.06 | 2.33 | 2.44 | 0.17 | -0.17 | -0.47 | 1.231 | 0.924 | 82.38 | 16.4 |
| 8.9 | 0.83 | 0.29 | 0.04 | -0.25 | 0.33 | 0.79 | 1.84 | 2.07 | 1.87 | 0.08 | 0.02 | -0.21 | 1.084 | 0.890 | 80.24 | 17.3 |
| 9.0 | 0.78 | 0.27 | 0.25 | -0.22 | 0.24 | 0.79 | 1.44 | 1.59 | 1.25 | 0.06 | 0.10 | 0.06 | 0.982 | 0.727 | 66.28 | 15.5 |
| 9.1 | 0.94 | 0.51 | 0.70 | -0.21 | 0.17 | 0.64 | 1.28 | 1.37 | 1.03 | 0.02 | 0.12 | 0.28 | 1.034 | 0.593 | 54.69 | 11.2 |
| 9.2 | 0.85 | 0.53 | 0.94 | -0.13 | 0.12 | 0.48 | 1.24 | 1.32 | 1.10 | -0.02 | 0.13 | 0.40 | 1.053 | 0.580 | 54.06 | 9.1 |
| 9.3 | 0.76 | 0.55 | 0.97 | -0.06 | 0.07 | 0.26 | 0.84 | 1.09 | 1.13 | 0.07 | 0.13 | 0.45 | 1.007 | 0.506 | 47.68 | 6.5 |
| 9.4 | 1.12 | 0.68 | 0.98 | -0.15 | 0.03 | 0.11 | 0.55 | 0.94 | 1.06 | 0.14 | 0.11 | 0.37 | 1.044 | 0.407 | 38.81 | 4.4 |
| 9.5 | 1.31 | 0.78 | 1.03 | -0.18 | 0.02 | 0.05 | 0.60 | 0.82 | 0.95 | 0.09 | 0.09 | 0.29 | 1.084 | 0.364 | 35.07 | 3.6 |
| 9.6 | 1.46 | 0.92 | 1.14 | -0.19 | 0.01 | 0.04 | 0.47 | 0.69 | 0.87 | 0.11 | 0.08 | 0.25 | 1.123 | 0.301 | 29.31 | 2.8 |
| 9.7 | 1.83 | 1.14 | 1.31 | -0.27 | 0.00 | 0.03 | 0.52 | 0.69 | 0.95 | 0.10 | 0.11 | 0.32 | 1.230 | 0.293 | 28.85 | 3.4 |
| 9.8 | 1.97 | 1.12 | 1.07 | -0.36 | -0.09 | -0.22 | 0.89 | 0.82 | 1.11 | -0.01 | 0.10 | 0.31 | 1.237 | 0.380 | 37.76 | 5.0 |
| 9.9 | 1.75 | 1.06 | 0.90 | -0.31 | -0.08 | -0.26 | 1.17 | 0.68 | 0.71 | -0.21 | -0.02 | 0.05 | 1.170 | 0.366 | 36.68 | 4.2 |
| 10.0 | 1.45 | 1.16 | 1.15 | -0.09 | -0.02 | -0.15 | 1.13 | 0.58 | 0.44 | -0.25 | 0.00 | -0.03 | 1.162 | 0.308 | 31.25 | 2.8 |
| 10.1 | 1.29 | 1.20 | 1.41 | -0.01 | -0.05 | -0.14 | 0.97 | 0.53 | 0.40 | -0.14 | 0.00 | -0.04 | 1.172 | 0.271 | 27.73 | 2.4 |
| 10.2 | 1.21 | 1.25 | 1.58 | -0.01 | -0.03 | -0.11 | 0.67 | 0.39 | 0.47 | -0.09 | -0.05 | -0.12 | 1.181 | 0.217 | 22.38 | 1.8 |
| 10.3 | 1.39 | 1.43 | 1.61 | 0.00 | 0.02 | 0.01 | 0.41 | 0.28 | 0.54 | -0.07 | -0.04 | -0.13 | 1.225 | 0.169 | 17.63 | 1.7 |
| 10.4 | 1.59 | 1.58 | 1.60 | 0.00 | 0.02 | 0.03 | 0.31 | 0.24 | 0.48 | -0.04 | 0.00 | -0.04 | 1.267 | 0.136 | 14.31 | 1.8 |
| 10.5 | 1.79 | 1.77 | 1.70 | 0.00 | -0.01 | -0.01 | 0.27 | 0.17 | 0.33 | -0.04 | 0.01 | -0.02 | 1.327 | 0.098 | 10.42 | 2.2 |
| 10.6 | 1.96 | 2.04 | 1.95 | 0.02 | -0.02 | -0.04 | 0.27 | 0.18 | 0.22 | -0.04 | 0.00 | -0.03 | 1.411 | 0.080 | 8.57 | 3.0 |
| 10.7 | 2.20 | 2.33 | 2.30 | 0.06 | -0.04 | -0.08 | 0.31 | 0.33 | 0.29 | 0.00 | -0.02 | -0.05 | 1.512 | 0.102 | 11.11 | 4.3 |
| 10.8 | 2.38 | 2.50 | 2.55 | 0.05 | -0.05 | -0.12 | 0.49 | 0.63 | 0.59 | 0.05 | -0.04 | -0.12 | 1.585 | 0.180 | 19.68 | 5.6 |
| 10.9 | 2.44 | 2.51 | 2.59 | 0.02 | -0.05 | -0.12 | 0.70 | 0.96 | 0.93 | 0.10 | -0.08 | -0.24 | 1.607 | 0.269 | 29.73 | 6.5 |
| 11.0 | 2.39 | 2.29 | 2.43 | -0.03 | 0.00 | 0.02 | 0.89 | 1.21 | 1.23 | 0.11 | -0.15 | -0.39 | 1.580 | 0.352 | 39.21 | 6.9 |
| 11.1 | 2.23 | 2.13 | 2.15 | -0.03 | 0.10 | 0.29 | 0.91 | 1.15 | 1.26 | 0.10 | -0.13 | -0.33 | 1.518 | 0.365 | 41.03 | 6.5 |
| 11.2 | 2.30 | 2.23 | 2.11 | -0.02 | 0.11 | 0.32 | 0.81 | 1.25 | 1.15 | 0.16 | -0.04 | -0.08 | 1.528 | 0.350 | 39.69 | 6.4 |
| 11.3 | 2.38 | 1.95 | 2.10 | -0.15 | 0.08 | 0.18 | 0.95 | 1.48 | 1.17 | 0.23 | -0.04 | -0.07 | 1.517 | 0.397 | 45.43 | 6.8 |
| 11.4 | 2.27 | 1.66 | 2.01 | -0.27 | 0.13 | 0.27 | 0.94 | 1.20 | 1.14 | 0.11 | -0.04 | -0.14 | 1.456 | 0.375 | 43.33 | 6.1 |
| 11.5 | 2.41 | 1.84 | 2.05 | -0.22 | 0.14 | 0.34 | 0.83 | 0.99 | 0.93 | 0.02 | 0.04 | 0.03 | 1.481 | 0.308 | 35.94 | 5.4 |
| 11.6 | 2.59 | 1.91 | 2.32 | -0.21 | 0.07 | 0.20 | 0.94 | 1.00 | 0.86 | 0.05 | 0.08 | 0.11 | 1.539 | 0.304 | 35.73 | 5.9 |
| 11.7 | 2.66 | 2.02 | 2.58 | -0.28 | 0.02 | 0.15 | 1.04 | 0.97 | 1.01 | 0.01 | 0.05 | 0.02 | 1.587 | 0.318 | 37.73 | 6.6 |
| 11.8 | 2.80 | 2.07 | 2.72 | -0.29 | 0.03 | 0.24 | 1.14 | 1.02 | 1.26 | -0.07 | 0.00 | -0.01 | 1.629 | 0.350 | 41.85 | 7.4 |
| 11.9 | 2.97 | 2.15 | 2.75 | -0.30 | 0.05 | 0.32 | 1.36 | 1.00 | 1.56 | -0.14 | -0.02 | 0.09 | 1.666 | 0.392 | 47.33 | 8.2 |
| 12.0 | 3.05 | 2.31 | 2.62 | -0.28 | 0.13 | 0.27 | 1.68 | 1.05 | 1.79 | -0.23 | -0.01 | 0.20 | 1.691 | 0.445 | 54.13 | 9.0 |
| 12.1 | 3.02 | 2.45 | 2.60 | -0.22 | 0.16 | 0.26 | 2.16 | 1.21 | 1.90 | -0.34 | 0.12 | 0.25 | 1.718 | 0.510 | 62.60 | 10.1 |
| 12.2 | 2.57 | 2.49 | 2.57 | -0.06 | 0.05 | 0.20 | 2.52 | 1.45 | 2.22 | -0.41 | 0.16 | 0.39 | 1.706 | 0.605 | 74.78 | 11.3 |
| 12.3 | 2.26 | 2.43 | 2.23 | 0.08 | 0.01 | 0.03 | 2.45 | 1.62 | 2.51 | -0.33 | 0.14 | 0.47 | 1.658 | 0.663 | 82.62 | 11.8 |
| 12.4 | 2.13 | 2.39 | 1.86 | 0.09 | -0.04 | -0.16 | 2.57 | 1.78 | 2.51 | -0.27 | 0.16 | 0.46 | 1.620 | 0.706 | 88.78 | 12.3 |
| 12.5 | 1.81 | 2.28 | 1.58 | 0.14 | -0.12 | -0.37 | 2.73 | 1.96 | 2.37 | -0.30 | 0.13 | 0.37 | 1.567 | 0.750 | 95.08 | 12.9 |
| 12.6 | 1.36 | 2.11 | 1.55 | 0.28 | -0.14 | -0.50 | 2.64 | 2.07 | 2.17 | -0.25 | 0.04 | 0.11 | 1.502 | 0.763 | 97.49 | 12.9 |
| 12.7 | 1.16 | 1.98 | 1.59 | 0.31 | -0.11 | -0.41 | 2.32 | 2.07 | 2.20 | -0.10 | 0.00 | -0.14 | 1.463 | 0.751 | 96.71 | 12.3 |
| 12.8 | 1.14 | 1.94 | 1.48 | 0.30 | -0.11 | -0.26 | 2.13 | 2.13 | 2.26 | -0.02 | -0.02 | -0.24 | 1.445 | 0.752 | 97.53 | 12.0 |
| 12.9 | 1.16 | 1.81 | 1.40 | 0.29 | -0.11 | -0.14 | 2.02 | 2.26 | 2.27 | 0.07 | -0.06 | -0.26 | 1.428 | 0.765 | 99.98 | 12.0 |
| 13.0 | 1.14 | 1.64 | 1.28 | 0.20 | -0.07 | -0.06 | 1.98 | 2.29 | 2.32 | 0.16 | -0.09 | -0.27 | 1.402 | 0.783 | 103.20 | 12.2 |
| 13.1 | 1.11 | 1.49 | 1.09 | 0.12 | -0.05 | 0.02 | 1.94 | 2.32 | 2.33 | 0.13 | -0.10 | -0.29 | 1.369 | 0.803 | 106.59 | 12.5 |
| 13.2 | 1.04 | 1.36 | 0.90 | 0.13 | -0.01 | 0.13 | 1.94 | 2.29 | 2.22 | 0.11 | -0.14 | -0.26 | 1.327 | 0.810 | 108.42 | 12.6 |
| 13.3 | 0.94 | 1.26 | 0.80 | 0.14 | 0.07 | 0.21 | 1.87 | 2.32 | 2.10 | 0.16 | -0.12 | -0.19 | 1.290 | 0.813 | 109.54 | 12.7 |
| 13.4 | 0.89 | 1.07 | 0.71 | 0.10 | 0.09 | 0.24 | 1.77 | 2.33 | 1.97 | 0.22 | -0.07 | -0.10 | 1.245 | 0.813 | 110.38 | 12.7 |
| 13.5 | 0.88 | 0.91 | 0.74 | 0.03 | 0.10 | 0.22 | 1.65 | 2.23 | 1.82 | 0.25 | -0.06 | -0.03 | 1.209 | 0.785 | 107.46 | 12.0 |
| 13.6 | 0.94 | 0.81 | 0.79 | -0.07 | 0.14 | 0.22 | 1.60 | 2.20 | 1.83 | 0.26 | -0.04 | -0.02 | 1.205 | 0.778 | 107.20 | 11.8 |
| 13.7 | 0.95 | 0.63 | 0.71 | -0.16 | 0.15 | 0.24 | 1.59 | 2.10 | 1.86 | 0.19 | 0.04 | 0.06 | 1.176 | 0.787 | 109.24 | 12.4 |
| 13.8 | 0.97 | 0.55 | 0.58 | -0.16 | 0.10 | 0.20 | 1.60 | 1.94 | 1.82 | 0.11 | 0.10 | 0.12 | 1.145 | 0.781 | 109.27 | 12.5 |
| 13.9 | 0.93 | 0.51 | 0.47 | -0.15 | 0.05 | 0.16 | 1.64 | 1.84 | 1.70 | 0.09 | 0.10 | 0.14 | 1.113 | 0.775 | 109.15 | 12.5 |
| 14.0 | 0.88 | 0.47 | 0.47 | -0.16 | 0.02 | 0.17 | 1.66 | 1.77 | 1.56 | 0.05 | 0.10 | 0.18 | 1.091 | 0.762 | 108.13 | 12.3 |
| 14.1 | 0.77 | 0.40 | 0.47 | -0.14 | 0.00 | 0.11 | 1.70 | 1.72 | 1.52 | 0.01 | 0.09 | 0.30 | 1.068 | 0.771 | 110.11 | 12.6 |
| 14.5 | 0.36 | 0.32 | 0.40 | -0.05 | -0.07 | -0.20 | 1.10 | 1.09 | 1.09 | -0.07 | -0.02 | 0.01 | 0.870 | 0.630 | 92.57 | 11.0 |
| 15.0 | 0.75 | 0.59 | 0.64 | -0.04 | -0.01 | 0.03 | 0.81 | 0.81 | 0.85 | 0.01 | -0.02 | -0.06 | 0.925 | 0.445 | 67.60 | 5.3 |
| 15.5 | 0.80 | 0.63 | 0.74 | -0.04 | 0.01 | 0.04 | 0.67 | 0.62 | 0.53 | -0.02 | -0.02 | -0.02 | 0.912 | 0.333 | 52.27 | 3.2 |
| 16.0 | 1.07 | 0.95 | 1.05 | -0.05 | 0.02 | 0.05 | 0.62 | 0.48 | 0.57 | -0.05 | 0.00 | 0.04 | 1.047 | 0.266 | 43.10 | 1.7 |
| 16.5 | 1.13 | 1.15 | 1.15 | 0.01 | 0.02 | 0.01 | 0.60 | 0.48 | 0.55 | -0.06 | 0.01 | 0.03 | 1.098 | 0.247 | 41.39 | 1.6 |
| 17.0 | 1.34 | 1.27 | 1.26 | -0.01 | -0.01 | 0.01 | 0.60 | 0.53 | 0.56 | -0.03 | 0.00 | 0.02 | 1.162 | 0.242 | 41.68 | 1.8 |
| 17.5 | 1.45 | 1.47 | 1.40 | 0.00 | 0.00 | -0.02 | 0.64 | 0.57 | 0.63 | -0.02 | 0.03 | -0.01 | 1.227 | 0.250 | 44.26 | 2.3 |
| 18.0 | 1.53 | 1.61 | 1.56 | 0.03 | -0.01 | 0.01 | 0.86 | 0.78 | 0.77 | -0.03 | 0.02 | 0.04 | 1.290 | 0.311 | 56.76 | 3.4 |
| 18.5 | 1.55 | 1.50 | 1.54 | -0.03 | -0.02 | -0.04 | 0.97 | 1.02 | 1.04 | 0.02 | 0.00 | -0.01 | 1.296 | 0.390 | 73.20 | 4.4 |
| 19.0 | 1.50 | 1.43 | 1.41 | -0.04 | 0.00 | 0.03 | 1.17 | 1.08 | 1.15 | -0.05 | 0.01 | 0.04 | 1.280 | 0.443 | 85.29 | 5.1 |
| 19.5 | 1.45 | 1.42 | 1.35 | 0.02 | 0.00 | -0.02 | 1.17 | 1.11 | 1.26 | -0.05 | -0.01 | 0.04 | 1.273 | 0.463 | 91.55 | 5.4 |
| 20.0 | 1.46 | 1.43 | 1.22 | -0.02 | -0.01 | -0.04 | 1.40 | 1.23 | 1.24 | -0.04 | -0.02 | 0.01 | 1.276 | 0.505 | 102.46 | 6.1 |
| 20.5 | 1.09 | 1.28 | 1.05 | 0.08 | -0.02 | -0.11 | 1.52 | 1.42 | 1.41 | -0.04 | -0.02 | -0.03 | 1.221 | 0.593 | 123.26 | 7.7 |
| 21.0 | 0.96 | 1.04 | 0.82 | 0.01 | 0.00 | 0.00 | 1.43 | 1.55 | 1.42 | 0.04 | -0.01 | -0.05 | 1.158 | 0.634 | 134.86 | 8.5 |
| 21.5 | 0.74 | 0.72 | 0.64 | 0.00 | 0.01 | 0.04 | 1.37 | 1.41 | 1.17 | 0.02 | -0.04 | -0.05 | 1.046 | 0.630 | 137.22 | 8.7 |
| 22.0 | 0.68 | 0.66 | 0.70 | -0.01 | 0.01 | 0.06 | 1.27 | 1.22 | 1.05 | -0.01 | -0.02 | -0.02 | 1.010 | 0.584 | 130.15 | 7.8 |
| 22.5 | 0.65 | 0.68 | 0.78 | 0.03 | 0.02 | 0.07 | 1.20 | 1.16 | 1.08 | -0.01 | 0.00 | 0.00 | 1.011 | 0.566 | 129.14 | 7.4 |
| 23.0 | 0.57 | 0.61 | 0.70 | 0.01 | 0.00 | 0.04 | 1.06 | 1.08 | 1.05 | 0.00 | 0.00 | 0.03 | 0.965 | 0.550 | 128.26 | 7.3 |
| 23.5 | 0.58 | 0.63 | 0.69 | 0.01 | 0.02 | 0.04 | 1.04 | 1.05 | 1.03 | 0.00 | 0.02 | 0.06 | 0.962 | 0.541 | 128.79 | 7.1 |
| 24.0 | 0.54 | 0.58 | 0.61 | 0.03 | -0.02 | -0.05 | 1.01 | 1.06 | 1.04 | 0.02 | 0.03 | 0.08 | 0.939 | 0.552 | 134.31 | 7.6 |
| 24.5 | 0.51 | 0.50 | 0.53 | 0.01 | -0.03 | -0.09 | 0.93 | 0.95 | 1.05 | 0.03 | 0.01 | 0.00 | 0.899 | 0.545 | 135.28 | 7.9 |
| 25.0 | 0.49 | 0.47 | 0.51 | -0.02 | 0.00 | -0.02 | 0.92 | 0.95 | 1.02 | 0.01 | 0.00 | -0.03 | 0.887 | 0.544 | 137.85 | 8.0 |

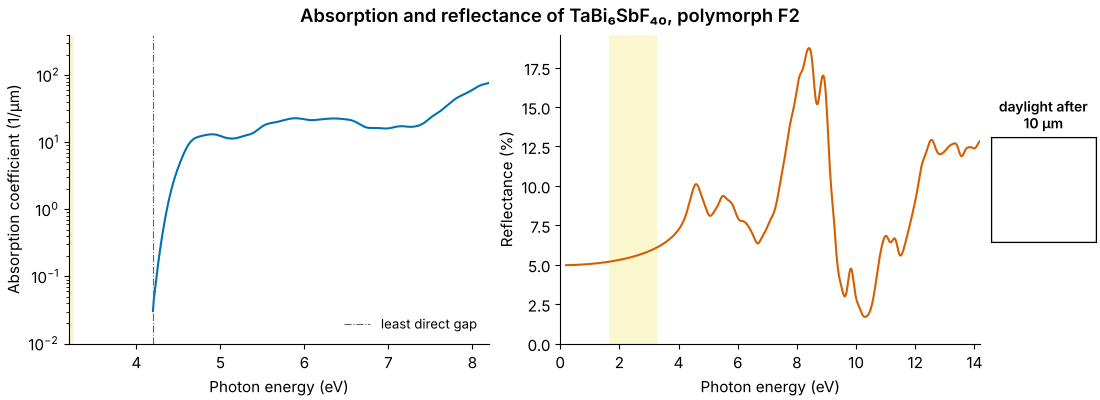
Ordering F2-6 (P1). The absorption coefficient of the mean permittivity (left), and the reflectance face on as a mean over polarisations, smoothed by 0.05 eV (middle), moved up by 1.43 eV to HSE06's gap. Yellow marks the visible range. The square is the colour of daylight after 10 µm of the crystal, with no loss to reflection.

Daylight that has passed 10 µm of the crystal has the CIELAB coordinates L* 100, a* 0, b* 0, which is colourless. With no shift it has L* 100, a* -10, b* 20, which is yellow-green. Daylight and the eye are the CIE's standards, D65 and the observer of 1931. Excitons, which are left out, absorb below the gap, and so could colour it.

These are the most prominent peaks of the mean ε₂ between bands below 14 eV, after smoothing by 0.1 eV. The shares are those of the transitions within 0.25 eV of each, by the shells on which they start and end.

| Energy (eV) | ε₂ | Largest shares |
| --- | --- | --- |
| 5.82 | 1.27 | F p → F p 55% and F p → Bi s 36% |
| 8.28 | 3.40 | F p → F p 45% and F p → Bi s 28% |
| 12.50 | 2.30 | F p → Bi p 47% and F p → F p 26% |

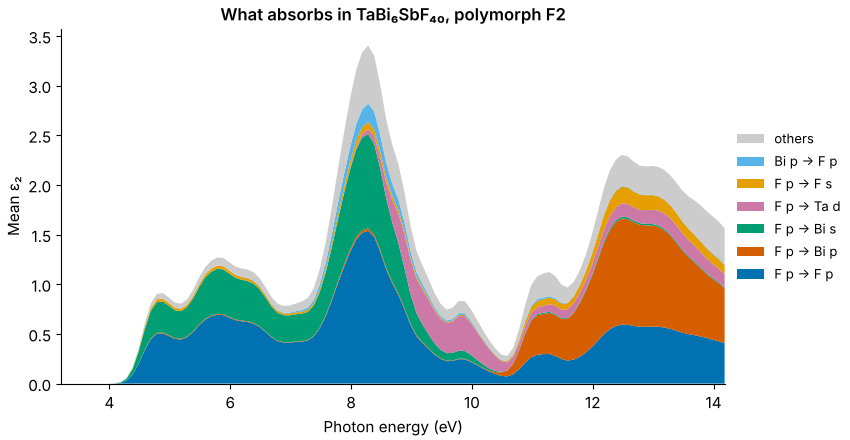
Ordering F2-6 (P1). The mean ε₂, moved up by 1.43 eV to HSE06's gap, smoothed by 0.1 eV and split by the shells on which its transitions start and end. The shares are those at the coarser mesh's points, by the states' weights in the atoms' spheres.

#### Energy loss and films

A fast electron loses energy in proportion to −Im(1/ε), which peaks at a plasmon, where ε₁ passes through zero. A peak at which ε₁ stays far from zero comes from transitions between bands, and the main plasmon can lie above the range shown. Local fields, which are left out, move such peaks, and transitions above 30 eV count here only by their static part.

A free-standing film of thickness d passes the share |(1 − r²) e^(iδ) / (1 − r² e^(2iδ))|² of the light, with r = (√ε − 1)/(√ε + 1) and δ = 2π √ε d/λ. The table gives it in %, for the mean permittivity.

| Wavelength (nm) | 50 nm | 200 nm | 1000 nm |
| --- | --- | --- | --- |
| 193 | 30.8 | 1.0 | 0.0 |
| 248 | 46.9 | 7.3 | 0.0 |
| 355 | 77.7 | 96.5 | 78.5 |
| 405 | 80.4 | 81.3 | 97.0 |
| 486 | 84.3 | 84.3 | 83.7 |
| 589 | 88.0 | 98.3 | 81.3 |
| 656 | 89.9 | 99.8 | 96.2 |
| 1064 | 95.6 | 82.9 | 99.8 |
| 1550 | 97.8 | 83.0 | 99.7 |
| 2500 | 99.2 | 89.9 | 89.5 |

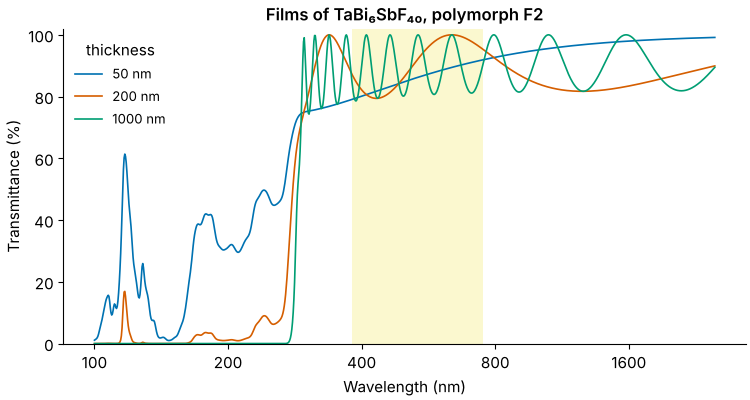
Ordering F2-6 (P1). The transmittance of free-standing films of fine grains, with their interference fringes, moved up by 1.43 eV to HSE06's gap. Yellow marks the visible range.

#### Refractive index

Under the gap the principal indices are the roots of the tensor's eigenvalues, and the birefringence is the greatest less the least. The lattice's part, which lowers the index in the infrared, is left out.

| Wavelength (nm) | Least | Middle | Greatest | Mean | Birefringence |
| --- | --- | --- | --- | --- | --- |
| 355 | 1.646 | 1.667 | 1.706 | 1.673 | 0.061 |
| 405 | 1.615 | 1.637 | 1.674 | 1.642 | 0.059 |
| 486 | 1.591 | 1.613 | 1.647 | 1.617 | 0.057 |
| 589 | 1.576 | 1.598 | 1.631 | 1.602 | 0.055 |
| 656 | 1.570 | 1.592 | 1.624 | 1.596 | 0.054 |
| 1064 | 1.557 | 1.579 | 1.609 | 1.582 | 0.052 |
| 1550 | 1.553 | 1.575 | 1.605 | 1.577 | 0.052 |
| 2500 | 1.551 | 1.572 | 1.602 | 1.575 | 0.052 |
| 5000 | 1.550 | 1.571 | 1.601 | 1.574 | 0.051 |

The Abbe number is (n₅₈₉ − 1)/(n₄₈₆ − n₆₅₆) = 0.6016/0.02137 = 28. Infrared phonons and excitons, which are missing, would both lower it.

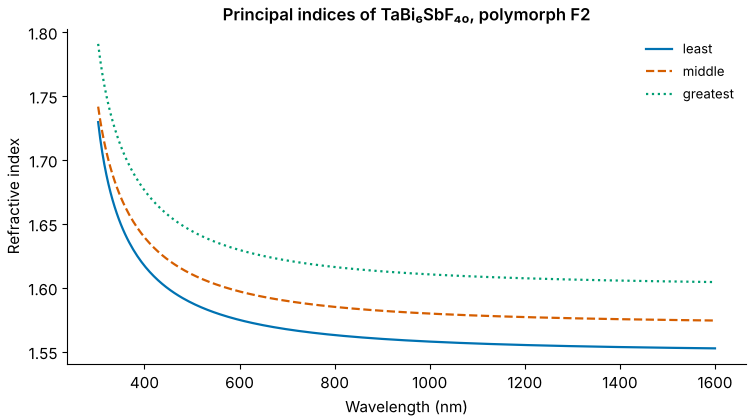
Ordering F2-6 (P1). The three principal refractive indices where the crystal doesn't absorb by direct transitions, moved up by 1.43 eV to HSE06's gap. The lattice's part is left out.

Up to 3.15 eV the mean permittivity fits Sellmeier's form n² = 1.8097 + 0.6673 λ²/(λ² − 0.04063), with λ in µm, and misses by 1.6e-04 as a root mean square. From it come the group index, n − λ dn/dλ, and the dispersion of the group velocity, λ³/(2πc²) d²n/dλ². The lattice's part, which turns the dispersion negative in the infrared, is left out.

| Wavelength (nm) | Index | Group index | Dispersion (fs²/mm) |
| --- | --- | --- | --- |
| 405 | 1.642 | 1.820 | 537 |
| 486 | 1.617 | 1.721 | 336 |
| 589 | 1.602 | 1.664 | 228 |
| 656 | 1.596 | 1.644 | 189 |
| 1064 | 1.582 | 1.598 | 96 |
| 1550 | 1.578 | 1.585 | 62 |
| 2500 | 1.575 | 1.578 | 37 |

#### Excitons

The gap is indirect, so this is the exciton between the two band edges, and not the one that light makes directly. The band structure's run gave the edges' curvatures along x, y and z, as inverse masses in units of the free electron's: 0.016, 0.037, 0.000 for holes and 0.955, 0.871, 1.008 for electrons. Their means are 0.018 and 0.945, so the reduced mass is μ = 1/(0.018 + 0.945) = 1.039. With the electronic permittivity ε = 2.48, the hydrogen model binds an exciton by 13.606 eV × μ/ε² = 2305 meV, at a radius of 0.529 Å × ε/μ = 1.3 Å. That radius is under 8 Å, the least at which the model is trusted here, so the number only says that the exciton is tightly bound.

#### Error bars

Each value was found again from the coarser mesh's spectrum, and with the gap raised by its own error bar. Its error bar is the root of the sum of the two changes' squares. That covers the sampling of the Brillouin zone alone. The last column has each value with r²SCAN+rVV10's own gap, and so shows how much it hangs on the functional. Neither covers excitons, local fields or the lattice's motion.

|  | Finer mesh | Coarser mesh | Gap raised by its error bar | ± | With no shift |
| --- | --- | --- | --- | --- | --- |
| Mean electronic permittivity after the shift | 2.477 | 2.477 | 2.477 | 0.001 | 2.729 |
| Least principal permittivity | 2.400 | 2.401 | 2.400 | 0.000 | 2.638 |
| Greatest principal permittivity | 2.562 | 2.563 | 2.562 | 0.001 | 2.834 |
| Mean index at 589 nm | 1.6016 | 1.6019 | 1.6015 | 0.0003 | 1.7166 |
| Birefringence at 589 nm without local fields | 0.0549 | 0.0550 | 0.0549 | 0.0001 | 0.0655 |
| Abbe number | 28.1 | 28.1 | 28.2 | 0.1 | 10.8 |
| Energy at which absorption first reaches 1 per µm (eV) | 4.363 | 4.307 | 4.364 | 0.056 | 2.961 |
| Absorption 0.5 eV above the least direct gap (1/µm) | 11.47 | 10.40 | 11.48 | 1.06 | 7.86 |
| Absorption 1 eV above the least direct gap (1/µm) | 11.57 | 11.25 | 11.57 | 0.32 | 8.25 |
| Reflectance at 589 nm (%) | 5.35 | 5.35 | 5.35 | 0.00 | 6.96 |

The error bar of HSE06's gaps is the 0.0014 eV between its two meshes, and covers the mesh alone.

### Means over the orderings

The weights are scaled to add to one: 0.766 and 0.234. The spread is the weighted standard deviation, and the error bar is the weighted mean of the orderings' own.

|  | F2-1 (P1) | F2-6 (P1) | Weighted mean | Spread |
| --- | --- | --- | --- | --- |
| Gap in r²SCAN+rVV10 (eV) | 2.78 | 2.75 | 2.77 | 0.01 |
| Least direct gap in r²SCAN+rVV10 (eV) | 2.79 | 2.76 | 2.79 | 0.01 |
| Gap in HSE06 (eV) | 4.21 | 4.18 | 4.21 ± 0.01 | 0.01 |
| Least direct gap after the shift (eV) | 4.23 | 4.20 | 4.22 ± 0.01 | 0.01 |
| Mean electronic permittivity after the shift | 2.47 | 2.48 | 2.47 ± 0.01 | 0.00 |
| Most that the missing bands could add to it, by the sum rule | 0.55 | 0.55 | 0.55 | 0.00 |
| Least principal permittivity | 2.40 | 2.40 | 2.40 ± 0.01 | 0.00 |
| Greatest principal permittivity | 2.56 | 2.56 | 2.56 ± 0.01 | 0.00 |
| Mean permittivity with no shift | 2.72 | 2.73 | 2.72 | 0.00 |
| Mean index at 589 nm | 1.599 | 1.602 | 1.600 ± 0.001 | 0.001 |
| Birefringence at 589 nm without local fields | 0.055 | 0.055 | 0.055 ± 0.001 | 0.000 |
| Abbe number | 28 | 28 | 28 ± 1 | 0 |
| Energy at which absorption first reaches 1 per µm (eV) | 4.37 | 4.36 | 4.37 ± 0.05 | 0.00 |
| Absorption 0.5 eV above the least direct gap (1/µm) | 10.9 | 11.5 | 11.0 ± 0.9 | 0.3 |
| Absorption 1 eV above the least direct gap (1/µm) | 14.9 | 11.6 | 14.1 ± 0.7 | 1.4 |
| Exciton's radius in the hydrogen model (Å) | 1.3 | 1.3 | 1.3 | 0.0 |
| Reflectance at 589 nm (%) | 5.3 | 5.3 | 5.3 ± 0.1 | 0.0 |

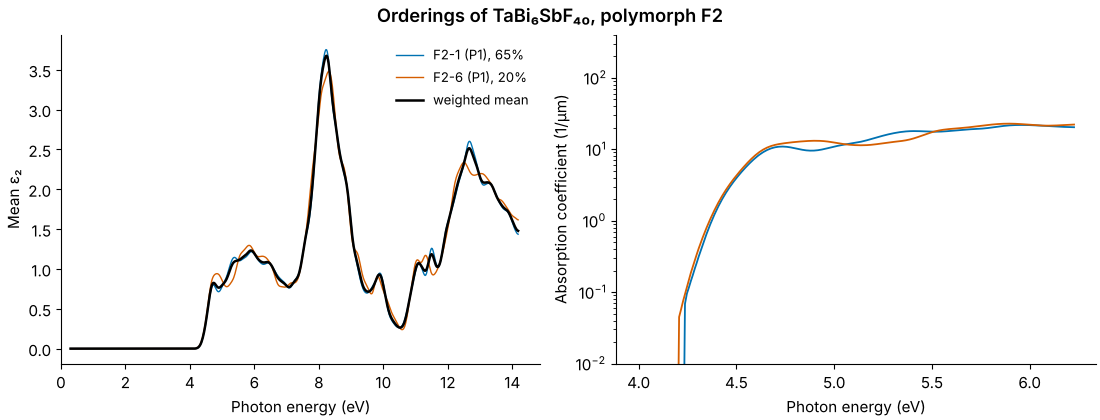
The mean ε₂ of each ordering, with the weight that it stands for at 300 K, and their weighted mean, smoothed by 0.05 eV (left), and each one's absorption near its edge (right). Any shift is each ordering's own.

### Limits

The shift rests on HSE06. Another hybrid can give another gap, which the error bars don't cover.

The exciton's radius is too small for the hydrogen model, so its binding is only a rough size.

Local fields differ between the axes, so they can change the birefringence by far more than its error bar here. A self-consistent response to a field includes them, and this spectrum doesn't.

Gaussians at a few k-points give the absorption just above the edge as separate bumps, and what they spill under the least direct gap is cut from ε₂ but kept in ε₁. So the onset and any thin film's efficiency are rough.



Further known sources of error: the limited number of empty bands.

## Carrier masses of TaBi6SbF40 (F2)

The bands are VASP's, in r²SCAN, with a Hubbard U where the polymorph has one.

The values are those of one ordering, F2-1, which stands for 65% of the polymorph at 300 K. The other orderings are left out, and so is the scattering by disorder.

### The bands

The cell, in Å, is the one relaxed in r²SCAN+rVV10, with 48 atoms. Tensors below are in its Cartesian frame, directions in square brackets are the nearest short multiples of its vectors, within 8°, and k-points are fractions of its reciprocal vectors.

```
    7.5908    -0.0256     0.0105
    3.1988     9.2755     0.0479
    1.0591     3.0786     9.4891
```

The density was found in r²SCAN without spin–orbit coupling, in VASP, with plane waves to 500 eV on a 4×3×3 mesh. rVV10, which serves the forces, is left out.

VASP printed these iterations, with the energy, its change and the residuals:

```
       N       E                     dE             d eps       ncg     rms          rms(c)
DAV:   1    -0.656006225602E+03   -0.65601E+03   -0.67879E+00 15512   0.248E+01    0.306E+01
DAV:   2    -0.655889729321E+03    0.11650E+00   -0.81959E-01 18688   0.943E+00    0.235E+01
DAV:   3    -0.655947672910E+03   -0.57944E-01   -0.43187E-01 18328   0.841E+00    0.110E+01
DAV:   4    -0.655896227538E+03    0.51445E-01   -0.20432E-01 19000   0.653E+00    0.157E+00
DAV:   5    -0.655897733982E+03   -0.15064E-02   -0.30319E-02 17816   0.799E-01    0.246E-01
DAV:   6    -0.655897281179E+03    0.45280E-03   -0.21477E-03 17200   0.522E-01    0.254E-01
DAV:   7    -0.655897577574E+03   -0.29640E-03   -0.12110E-04  7320   0.209E-01    0.134E-01
DAV:   8    -0.655897552702E+03    0.24872E-04   -0.75846E-05  6768   0.942E-02    0.186E-02
DAV:   9    -0.655897536399E+03    0.16304E-04   -0.51163E-05  5904   0.885E-02    0.959E-03
DAV:  10    -0.655897520917E+03    0.15482E-04   -0.25757E-05  5824   0.668E-02    0.689E-03
DAV:  11    -0.655897510563E+03    0.10354E-04   -0.19832E-05  5648   0.639E-02    0.498E-03
DAV:  12    -0.655897508229E+03    0.23345E-05   -0.13707E-05  5592   0.502E-02
   1 F= -.65589751E+03 E0= -.65589751E+03  d E =-.133914E-25
```

Transport needs the bands' slopes within a few kT of each edge, which a uniform mesh smooths over where a valley is narrow. So the levels were found on a 6×6×6 mesh. No band bends sharply enough near an edge to need a finer spacing there. The mesh has 112 distinct k-points. 57 valence and 5 conduction bands come within 1.2 eV of the edges, and BoltzTraP2 fitted each by a Fourier series that reaches 105 Å in real space. The density, the levels and the fit took 6260 s on 16 CPUs (AMD EPYC).

These are the levels in eV that VASP returned at those k-points, beginning with the nearest to either edge. V1 is the highest valence level and C1 the lowest conduction level.

| k | V3 | V2 | V1 | C1 | C2 | C3 |
| --- | --- | --- | --- | --- | --- | --- |
| (0.5, 0.5, 0) | −2.6932 | −2.6347 | −2.6009 | 0.5729 | 0.7873 | 0.9972 |
| (0, 0, 0) | −2.6890 | −2.6582 | −2.6195 | 0.1834 | 0.9356 | 1.0142 |
| (0.333, 0.333, −0.167) | −2.6856 | −2.6388 | −2.6043 | 0.4870 | 0.8250 | 0.9885 |
| (0.5, 0.333, 0) | −2.6885 | −2.6375 | −2.6047 | 0.5661 | 0.7950 | 0.9884 |
| (0.5, 0.5, 0.167) | −2.6799 | −2.6368 | −2.6050 | 0.5804 | 0.7878 | 0.9948 |
| (0.5, 0.333, −0.167) | −2.6834 | −2.6342 | −2.6054 | 0.5832 | 0.7916 | 0.9873 |
| (0.333, 0.5, 0) | −2.6964 | −2.6410 | −2.6065 | 0.4901 | 0.8657 | 0.9585 |
| (0.333, 0.333, 0) | −2.6958 | −2.6460 | −2.6069 | 0.4423 | 0.8624 | 0.9996 |
| (0.333, 0.5, −0.167) | −2.6798 | −2.6388 | −2.6081 | 0.5224 | 0.8308 | 0.9556 |
| (0.333, 0.167, −0.167) | −2.6865 | −2.6420 | −2.6082 | 0.4538 | 0.8296 | 1.0064 |
| (0.333, 0.167, −0.333) | −2.6775 | −2.6347 | −2.6094 | 0.5297 | 0.7540 | 1.0096 |
| (0.333, 0.333, −0.333) | −2.6708 | −2.6365 | −2.6099 | 0.5536 | 0.7503 | 0.9939 |
| (0.167, 0.167, −0.333) | −2.6847 | −2.6392 | −2.6103 | 0.4275 | 0.7099 | 1.0090 |
| (0.5, 0.333, 0.167) | −2.6724 | −2.6437 | −2.6105 | 0.5689 | 0.7937 | 0.9910 |
| (0.333, 0.5, 0.167) | −2.6891 | −2.6475 | −2.6113 | 0.4915 | 0.8467 | 0.9766 |
| (0.167, 0.167, −0.167) | −2.6937 | −2.6474 | −2.6114 | 0.3184 | 0.8498 | 0.9993 |
| (0.5, 0.167, −0.167) | −2.6817 | −2.6374 | −2.6118 | 0.5754 | 0.8002 | 0.9751 |
| (0, 0, 0.5) | −2.6861 | −2.6376 | −2.6120 | 0.4582 | 0.5813 | 1.0422 |
| (0.167, 0, −0.333) | −2.6860 | −2.6412 | −2.6123 | 0.3985 | 0.7296 | 1.0226 |
| (0.333, 0.167, 0) | −2.6844 | −2.6516 | −2.6128 | 0.4126 | 0.8632 | 1.0144 |
| (0.5, 0.167, 0) | −2.6766 | −2.6460 | −2.6128 | 0.5562 | 0.8052 | 0.9730 |
| (0.5, 0.333, −0.333) | −2.6697 | −2.6344 | −2.6131 | 0.6071 | 0.7790 | 0.9960 |
| (0.333, −0.333, 0) | −2.6888 | −2.6384 | −2.6135 | 0.5077 | 0.8699 | 0.9324 |
| (0.167, 0, 0.5) | −2.6829 | −2.6365 | −2.6136 | 0.4961 | 0.6231 | 1.0359 |
| (0, 0, 0.333) | −2.6885 | −2.6412 | −2.6138 | 0.3438 | 0.7080 | 1.0272 |
| (0.167, 0.333, −0.167) | −2.6927 | −2.6472 | −2.6142 | 0.3827 | 0.8442 | 0.9597 |
| (0.167, 0.167, 0.5) | −2.6803 | −2.6378 | −2.6143 | 0.4895 | 0.6295 | 1.0325 |
| (0.333, 0, −0.333) | −2.6799 | −2.6385 | −2.6143 | 0.5218 | 0.7703 | 1.0072 |
| (0.5, 0.5, 0.333) | −2.6627 | −2.6419 | −2.6144 | 0.5997 | 0.7788 | 0.9984 |
| (0.333, −0.333, −0.167) | −2.6715 | −2.6447 | −2.6145 | 0.5229 | 0.8393 | 0.9442 |
| (0.333, 0.5, −0.333) | −2.6631 | −2.6436 | −2.6146 | 0.5701 | 0.7627 | 0.9758 |
| (0.333, 0, −0.167) | −2.6772 | −2.6489 | −2.6147 | 0.4540 | 0.8368 | 0.9967 |
| (0.333, 0.333, 0.167) | −2.6827 | −2.6533 | −2.6147 | 0.4448 | 0.8459 | 1.0097 |
| (0.167, 0, −0.167) | −2.6862 | −2.6514 | −2.6152 | 0.2950 | 0.8563 | 1.0151 |
| (0.167, 0.333, 0) | −2.7034 | −2.6584 | −2.6154 | 0.3265 | 0.9105 | 0.9767 |
| (0.333, −0.333, 0.167) | −2.6890 | −2.6381 | −2.6154 | 0.5228 | 0.8439 | 0.9481 |
| (0.5, 0.167, −0.333) | −2.6764 | −2.6310 | −2.6162 | 0.6062 | 0.7831 | 0.9921 |
| (0.167, 0.167, 0) | −2.6945 | −2.6579 | −2.6164 | 0.2622 | 0.9221 | 1.0083 |
| (0.167, 0.333, −0.333) | −2.6795 | −2.6424 | −2.6164 | 0.4749 | 0.7132 | 0.9759 |
| (0, 0.167, 0.5) | −2.6879 | −2.6403 | −2.6166 | 0.4645 | 0.6037 | 1.0243 |
| (0.5, 0, 0) | −2.6653 | −2.6556 | −2.6168 | 0.5529 | 0.8076 | 0.9667 |
| (0.5, 0.167, 0.167) | −2.6635 | −2.6520 | −2.6169 | 0.5634 | 0.7985 | 0.9815 |
| (0.333, 0.167, 0.5) | −2.6714 | −2.6334 | −2.6170 | 0.5661 | 0.7094 | 1.0260 |
| (0.333, −0.167, −0.167) | −2.6642 | −2.6558 | −2.6171 | 0.4875 | 0.8398 | 0.9681 |
| (0, 0.167, −0.333) | −2.6884 | −2.6412 | −2.6172 | 0.3955 | 0.6937 | 0.9962 |
| (0.5, 0, 0.167) | −2.6717 | −2.6459 | −2.6173 | 0.5671 | 0.8010 | 0.9733 |
| (0, 0, 0.167) | −2.6910 | −2.6509 | −2.6177 | 0.2275 | 0.8615 | 1.0132 |
| (0.333, −0.333, −0.333) | −2.6600 | −2.6516 | −2.6178 | 0.5627 | 0.7766 | 0.9748 |
| (0.167, 0, 0.333) | −2.6829 | −2.6391 | −2.6180 | 0.3982 | 0.7294 | 1.0224 |
| (0.167, −0.167, −0.333) | −2.6844 | −2.6486 | −2.6180 | 0.4139 | 0.7519 | 1.0073 |
| (0.333, 0.5, 0.333) | −2.6747 | −2.6502 | −2.6180 | 0.5299 | 0.7867 | 1.0058 |
| (0.333, 0, 0) | −2.6697 | −2.6576 | −2.6181 | 0.4271 | 0.8620 | 0.9968 |
| (0.333, 0, 0.5) | −2.6776 | −2.6330 | −2.6181 | 0.5760 | 0.7162 | 1.0201 |
| (0.333, −0.167, −0.333) | −2.6718 | −2.6454 | −2.6181 | 0.5383 | 0.7809 | 0.9903 |
| (0.5, 0.333, 0.333) | −2.6585 | −2.6473 | −2.6181 | 0.5921 | 0.7804 | 0.9998 |
| (0.333, −0.167, 0) | −2.6764 | −2.6467 | −2.6184 | 0.4739 | 0.8622 | 0.9598 |
| (0, 0.167, 0.333) | −2.6918 | −2.6475 | −2.6187 | 0.3402 | 0.7337 | 1.0254 |
| (0, 0.167, −0.167) | −2.6936 | −2.6497 | −2.6187 | 0.2806 | 0.8444 | 0.9875 |
| (0.333, −0.333, 0.333) | −2.6812 | −2.6402 | −2.6191 | 0.5615 | 0.7824 | 0.9834 |
| (0.167, −0.167, −0.167) | −2.6766 | −2.6608 | −2.6192 | 0.3320 | 0.8539 | 0.9984 |
| (0.333, 0.333, 0.5) | −2.6651 | −2.6397 | −2.6192 | 0.5667 | 0.7211 | 1.0174 |
| (0.167, 0, 0) | −2.6816 | −2.6586 | −2.6195 | 0.2555 | 0.9095 | 1.0239 |
| (0.333, 0.167, 0.167) | −2.6726 | −2.6540 | −2.6195 | 0.4273 | 0.8416 | 1.0175 |
| (0.5, 0, 0.333) | −2.6752 | −2.6347 | −2.6195 | 0.5995 | 0.7836 | 0.9916 |
| (0.5, 0.5, 0.5) | −2.6566 | −2.6449 | −2.6196 | 0.6126 | 0.7683 | 1.0061 |
| (0.167, 0.333, 0.167) | −2.6984 | −2.6635 | −2.6198 | 0.3315 | 0.8721 | 0.9917 |
| (0.167, −0.167, 0.5) | −2.6870 | −2.6400 | −2.6198 | 0.5116 | 0.6511 | 1.0132 |
| (0.5, 0.333, 0.5) | −2.6616 | −2.6391 | −2.6199 | 0.6144 | 0.7682 | 1.0081 |
| (0.167, 0.167, 0.333) | −2.6829 | −2.6442 | −2.6200 | 0.3736 | 0.7486 | 1.0355 |
| (0.333, 0.5, 0.5) | −2.6632 | −2.6481 | −2.6200 | 0.5808 | 0.7338 | 1.0071 |
| (0, 0.167, 0) | −2.6936 | −2.6608 | −2.6202 | 0.2222 | 0.9144 | 1.0116 |
| (0.333, −0.333, 0.5) | −2.6718 | −2.6436 | −2.6205 | 0.5918 | 0.7396 | 1.0032 |
| (0, 0.167, 0.167) | −2.6926 | −2.6592 | −2.6206 | 0.2436 | 0.8667 | 1.0089 |
| (0.5, 0.167, 0.333) | −2.6653 | −2.6415 | −2.6207 | 0.5928 | 0.7814 | 0.9971 |
| (0.167, 0.333, 0.5) | −2.6783 | −2.6450 | −2.6208 | 0.5026 | 0.6579 | 1.0113 |
| (0.167, 0, 0.167) | −2.6836 | −2.6493 | −2.6209 | 0.2947 | 0.8569 | 1.0142 |
| (0.167, 0.167, 0.167) | −2.6878 | −2.6565 | −2.6209 | 0.2821 | 0.8718 | 1.0181 |
| (0.333, −0.167, 0.5) | −2.6788 | −2.6359 | −2.6212 | 0.5873 | 0.7343 | 1.0071 |
| (0.333, 0.333, 0.333) | −2.6695 | −2.6498 | −2.6213 | 0.4965 | 0.7841 | 1.0238 |
| (0.333, −0.167, 0.167) | −2.6829 | −2.6367 | −2.6213 | 0.5028 | 0.8347 | 0.9632 |
| (0.333, 0, 0.167) | −2.6736 | −2.6467 | −2.6214 | 0.4544 | 0.8350 | 0.9974 |
| (0.167, −0.333, −0.333) | −2.6787 | −2.6555 | −2.6216 | 0.4607 | 0.7536 | 0.9753 |
| (0.167, 0.5, 0.167) | −2.7014 | −2.6580 | −2.6218 | 0.4019 | 0.8484 | 0.9612 |
| (0.5, 0.167, 0.5) | −2.6706 | −2.6309 | −2.6218 | 0.6178 | 0.7697 | 1.0093 |
| (0.5, 0, 0.5) | −2.6757 | −2.6292 | −2.6219 | 0.6192 | 0.7714 | 1.0079 |
| (0.167, 0.5, 0) | −2.7016 | −2.6510 | −2.6220 | 0.3928 | 0.8652 | 0.9732 |
| (0.167, −0.167, 0) | −2.6828 | −2.6562 | −2.6220 | 0.3124 | 0.8820 | 1.0121 |
| (0.333, 0, 0.333) | −2.6760 | −2.6352 | −2.6222 | 0.5228 | 0.7677 | 1.0076 |
| (0.167, 0.5, −0.333) | −2.6746 | −2.6513 | −2.6226 | 0.4932 | 0.7349 | 0.9568 |
| (0.333, 0.167, 0.333) | −2.6701 | −2.6412 | −2.6226 | 0.4930 | 0.7748 | 1.0257 |
| (0.167, −0.333, −0.167) | −2.6786 | −2.6583 | −2.6228 | 0.3993 | 0.8405 | 0.9630 |
| (0.167, 0.333, 0.333) | −2.6875 | −2.6538 | −2.6229 | 0.4010 | 0.7629 | 1.0185 |
| (0.167, 0.5, −0.167) | −2.6866 | −2.6474 | −2.6230 | 0.4278 | 0.8367 | 0.9393 |
| (0.167, −0.167, 0.333) | −2.6866 | −2.6372 | −2.6236 | 0.4549 | 0.7242 | 0.9867 |
| (0, 0.333, 0.333) | −2.7011 | −2.6560 | −2.6237 | 0.3881 | 0.7442 | 0.9940 |
| (0.167, 0.5, 0.333) | −2.6967 | −2.6544 | −2.6238 | 0.4572 | 0.7576 | 0.9839 |
| (0.167, −0.333, 0.5) | −2.6914 | −2.6463 | −2.6238 | 0.5305 | 0.6742 | 0.9957 |
| (0, 0.333, 0.167) | −2.6972 | −2.6666 | −2.6239 | 0.3164 | 0.8470 | 0.9826 |
| (0.333, −0.167, 0.333) | −2.6816 | −2.6314 | −2.6240 | 0.5581 | 0.7725 | 0.9840 |
| (0, 0.333, 0.5) | −2.6962 | −2.6470 | −2.6241 | 0.4879 | 0.6375 | 0.9973 |
| (0.167, 0.5, 0.5) | −2.6835 | −2.6501 | −2.6241 | 0.5275 | 0.6745 | 0.9964 |
| (0.167, −0.167, 0.167) | −2.6873 | −2.6434 | −2.6244 | 0.3603 | 0.8378 | 0.9848 |
| (0, 0.333, 0) | −2.6999 | −2.6604 | −2.6258 | 0.3076 | 0.8616 | 1.0072 |
| (0, 0.333, −0.333) | −2.6911 | −2.6449 | −2.6264 | 0.4490 | 0.7039 | 0.9581 |
| (0, 0.5, 0.5) | −2.7069 | −2.6505 | −2.6266 | 0.5053 | 0.6478 | 0.9881 |
| (0.167, −0.333, 0.333) | −2.6951 | −2.6435 | −2.6268 | 0.4872 | 0.7384 | 0.9641 |
| (0, 0.5, 0.333) | −2.7000 | −2.6545 | −2.6272 | 0.4449 | 0.7286 | 0.9579 |
| (0.167, −0.333, 0) | −2.6937 | −2.6469 | −2.6272 | 0.3851 | 0.8529 | 0.9895 |
| (0, 0.333, −0.167) | −2.6952 | −2.6487 | −2.6283 | 0.3592 | 0.8222 | 0.9569 |
| (0.167, −0.333, 0.167) | −2.6950 | −2.6424 | −2.6293 | 0.4191 | 0.8274 | 0.9583 |
| (0, 0.5, 0.167) | −2.6975 | −2.6567 | −2.6307 | 0.3804 | 0.8171 | 0.9573 |
| (0, 0.5, 0) | −2.7030 | −2.6526 | −2.6347 | 0.3573 | 0.8277 | 1.0053 |

BoltzTraP2 returned −2.6009 eV for the valence band's top and 0.1834 eV for the conduction band's bottom. Their difference is a gap of 2.784 eV, against 2.782 eV in the run that relaxed the cell, which had rVV10 and other settings. A semilocal gap is too narrow, and a hybrid functional widens it by mixing in exact exchange. In separate runs in our DFT code, the dielectric-dependent hybrid of r²SCAN made this state's gap 3.803 eV wider than r²SCAN did, so for transport the two sides were moved that much further apart. That matters only for carriers that heat excites across it, and leaves the masses as they are.

A series can swing between its points, so 40 further k-points beside the edges were calculated and kept out of the fit:

| k | V1 calculated | V1 fitted | C1 calculated | C1 fitted |
| --- | --- | --- | --- | --- |
| (0.005, −0.012, −0.007) | −2.6195 | −2.6195 | 0.1838 | 0.1838 |
| (−0.026, −0.009, 0.019) | −2.6193 | −2.6194 | 0.1859 | 0.1861 |
| (−0.016, 0.032, −0.047) | −2.6194 | −2.6194 | 0.1911 | 0.1917 |
| (−0.068, 0.059, 0.038) | −2.6197 | −2.6198 | 0.2062 | 0.2071 |
| (0.005, −0.012, 0.159) | −2.6178 | −2.6178 | 0.2256 | 0.2259 |
| (−0.026, −0.009, 0.185) | −2.6167 | −2.6167 | 0.2404 | 0.2396 |
| (−0.016, 0.032, 0.12) | −2.6187 | −2.6188 | 0.2062 | 0.2071 |
| (−0.068, 0.059, 0.205) | −2.6169 | −2.6171 | 0.2601 | 0.2584 |
| (0.005, 0.155, −0.007) | −2.6199 | −2.6199 | 0.2174 | 0.2174 |
| (−0.026, 0.158, 0.019) | −2.6206 | −2.6206 | 0.2229 | 0.2232 |
| (−0.016, 0.199, −0.047) | −2.6211 | −2.6209 | 0.2500 | 0.2502 |
| (−0.068, 0.226, 0.038) | −2.6228 | −2.6226 | 0.2716 | 0.2722 |
| (0.005, 0.155, 0.159) | −2.6204 | −2.6205 | 0.2366 | 0.2369 |
| (−0.026, 0.158, 0.185) | −2.6200 | −2.6201 | 0.2546 | 0.2538 |
| (−0.016, 0.199, 0.12) | −2.6212 | −2.6212 | 0.2451 | 0.2459 |
| (−0.068, 0.226, 0.205) | −2.6212 | −2.6211 | 0.3035 | 0.3019 |
| (0.171, −0.012, −0.007) | −2.6195 | −2.6195 | 0.2618 | 0.2617 |
| (0.14, −0.009, 0.019) | −2.6197 | −2.6200 | 0.2376 | 0.2381 |
| (0.15, 0.032, −0.047) | −2.6177 | −2.6179 | 0.2436 | 0.2443 |
| (0.099, 0.059, 0.038) | −2.6195 | −2.6196 | 0.2084 | 0.2094 |
| (0.338, 0.322, −0.174) | −2.6043 | −2.6043 | 0.4904 | 0.4907 |
| (0.307, 0.325, −0.148) | −2.6052 | −2.6051 | 0.4575 | 0.4567 |
| (0.317, 0.365, −0.214) | −2.6060 | −2.6060 | 0.5016 | 0.5020 |
| (0.265, 0.392, −0.129) | −2.6082 | −2.6083 | 0.4417 | 0.4406 |
| (−0.495, 0.322, −0.007) | −2.6052 | −2.6052 | 0.5671 | 0.5668 |
| (0.474, 0.325, 0.019) | −2.6053 | −2.6052 | 0.5532 | 0.5549 |
| (0.484, 0.365, −0.047) | −2.6027 | −2.6027 | 0.5664 | 0.5670 |
| (0.432, 0.392, 0.038) | −2.6037 | −2.6038 | 0.5338 | 0.5371 |
| (−0.495, 0.322, −0.174) | −2.6062 | −2.6061 | 0.5845 | 0.5844 |
| (0.474, 0.325, −0.148) | −2.6045 | −2.6044 | 0.5731 | 0.5740 |
| (0.484, 0.365, −0.214) | −2.6061 | −2.6061 | 0.5885 | 0.5884 |
| (0.432, 0.392, −0.129) | −2.6023 | −2.6023 | 0.5563 | 0.5577 |
| (−0.495, 0.488, −0.007) | −2.6010 | −2.6009 | 0.5729 | 0.5729 |
| (0.474, 0.491, 0.019) | −2.6011 | −2.6012 | 0.5688 | 0.5693 |
| (0.484, −0.468, −0.047) | −2.6015 | −2.6016 | 0.5734 | 0.5728 |
| (0.432, −0.441, 0.038) | −2.6029 | −2.6030 | 0.5593 | 0.5599 |
| (−0.495, 0.488, 0.159) | −2.6048 | −2.6048 | 0.5799 | 0.5797 |
| (0.474, 0.491, 0.185) | −2.6067 | −2.6067 | 0.5745 | 0.5754 |
| (0.484, −0.468, 0.12) | −2.6030 | −2.6030 | 0.5760 | 0.5761 |
| (0.432, −0.441, 0.205) | −2.6086 | −2.6083 | 0.5677 | 0.5687 |

Over all the bands, weighted by how near each level is to its edge, the root mean square miss is 0.8 meV. The series doesn't overshoot the calculated edges.

### Valleys and band edges

A valley is a minimum of a band's distance from the gap. Minima with a barrier of under 15 meV between them count as one valley, which is placed at a point of symmetry if it holds one, and its depth is that of its lowest point. These lie within 0.3 eV of their edge. Copies are those that symmetry makes, less any that are joined in that way, and more copies or bands hold more carriers at the same energy.

| Carriers | k | Depth (eV) | Copies | Bands |
| --- | --- | --- | --- | --- |
| holes | (0.5, 0.5, 0) | 0.000 | 1 | 1 |
| holes | (0.5, 0, 0.5) | 0.028 | 1 | 1 |
| holes | (0.5, 0.5, 0.5) | 0.056 | 1 | 1 |
| holes | (0.5, 0.5, 0.5) | 0.106 | 1 | 1 |
| holes | (0, 0, 0) | 0.158 | 1 | 1 |
| holes | (0, 0, 0.5) | 0.168 | 1 | 1 |
| holes | (0, 0, 0) | 0.188 | 1 | 1 |
| holes | (0, 0.5, 0.5) | 0.211 | 1 | 1 |
| holes | (0, 0, 0) | 0.219 | 1 | 2 |
| holes | (0, 0, 0) | 0.250 | 1 | 1 |
| electrons | (0, 0, 0) | 0.000 | 1 | 1 |

The highest valence band is 0.03 eV wide among the calculated points, and the lowest conduction band 0.44 eV.

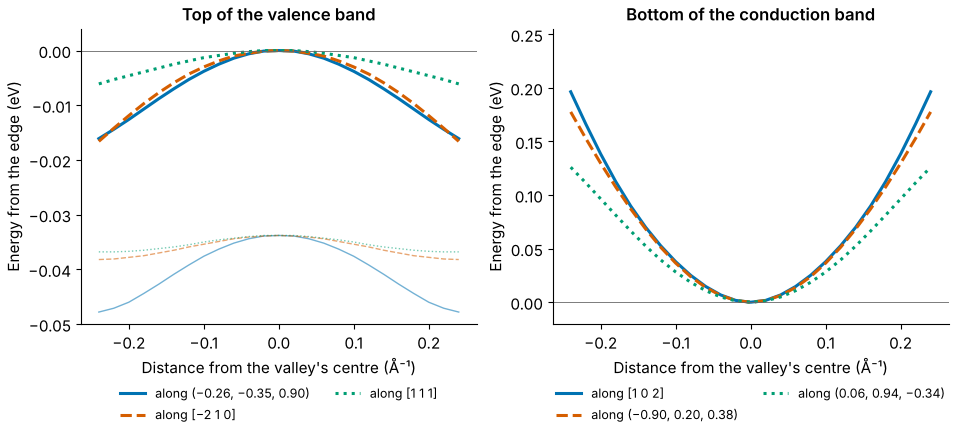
The interpolated bands of TaBi6SbF40 (F2) near each edge, in r²SCAN, along the three principal axes of that side's conductivity. Thick lines are the band at the edge, and thin ones any of the next three that come into view. The two panels have their own scales.

The band at the holes' edge, in eV from that edge, through k = (0.5, 0.5, 0):

| Distance (Å⁻¹) | Along (−0.26, −0.35, 0.90) | Along [−2 1 0] | Along [1 1 1] |
| --- | --- | --- | --- |
| −0.24 | −0.0161 | −0.0166 | −0.0061 |
| −0.22 | −0.0144 | −0.0142 | −0.0053 |
| −0.20 | −0.0126 | −0.0119 | −0.0046 |
| −0.18 | −0.0107 | −0.0097 | −0.0039 |
| −0.16 | −0.0088 | −0.0077 | −0.0032 |
| −0.14 | −0.0070 | −0.0059 | −0.0025 |
| −0.12 | −0.0053 | −0.0043 | −0.0019 |
| −0.10 | −0.0038 | −0.0030 | −0.0013 |
| −0.08 | −0.0025 | −0.0019 | −0.0009 |
| −0.06 | −0.0014 | −0.0010 | −0.0005 |
| −0.04 | −0.0006 | −0.0005 | −0.0002 |
| −0.02 | −0.0001 | −0.0001 | 0.0000 |
| 0.00 | 0.0000 | 0.0000 | 0.0000 |
| 0.02 | −0.0001 | −0.0001 | 0.0000 |
| 0.04 | −0.0006 | −0.0005 | −0.0002 |
| 0.06 | −0.0014 | −0.0010 | −0.0005 |
| 0.08 | −0.0025 | −0.0019 | −0.0009 |
| 0.10 | −0.0038 | −0.0030 | −0.0013 |
| 0.12 | −0.0053 | −0.0043 | −0.0019 |
| 0.14 | −0.0070 | −0.0059 | −0.0025 |
| 0.16 | −0.0088 | −0.0077 | −0.0032 |
| 0.18 | −0.0107 | −0.0097 | −0.0039 |
| 0.20 | −0.0126 | −0.0119 | −0.0046 |
| 0.22 | −0.0144 | −0.0142 | −0.0053 |
| 0.24 | −0.0161 | −0.0166 | −0.0061 |

Its rise is its mean move away from the gap at ±0.04 Å⁻¹, and a parabola has m/mₑ = 3.81 eV Å² × k² over that rise. These masses are the fitted series' at this one point, and the next section's average over all the warm carriers. A rise that is smaller than the fit's miss of 0.8 meV gives only a rough one.

| Along | Rise (meV) | Mass (mₑ) |
| --- | --- | --- |
| (−0.26, −0.35, 0.90) | 0.60 | 10 |
| [−2 1 0] | 0.50 | 12 |
| [1 1 1] | 0.20 | flat |

The band at the electrons' edge, in eV from that edge, through k = (0, 0, 0):

| Distance (Å⁻¹) | Along [1 0 2] | Along (−0.90, 0.20, 0.38) | Along (0.06, 0.94, −0.34) |
| --- | --- | --- | --- |
| −0.24 | 0.1964 | 0.1776 | 0.1260 |
| −0.22 | 0.1665 | 0.1530 | 0.1115 |
| −0.20 | 0.1383 | 0.1296 | 0.0964 |
| −0.18 | 0.1126 | 0.1076 | 0.0813 |
| −0.16 | 0.0898 | 0.0871 | 0.0665 |
| −0.14 | 0.0699 | 0.0683 | 0.0524 |
| −0.12 | 0.0527 | 0.0513 | 0.0395 |
| −0.10 | 0.0378 | 0.0365 | 0.0282 |
| −0.08 | 0.0251 | 0.0239 | 0.0186 |
| −0.06 | 0.0147 | 0.0138 | 0.0108 |
| −0.04 | 0.0068 | 0.0063 | 0.0049 |
| −0.02 | 0.0017 | 0.0016 | 0.0013 |
| 0.00 | 0.0000 | 0.0000 | 0.0000 |
| 0.02 | 0.0017 | 0.0016 | 0.0013 |
| 0.04 | 0.0068 | 0.0063 | 0.0049 |
| 0.06 | 0.0147 | 0.0138 | 0.0108 |
| 0.08 | 0.0251 | 0.0239 | 0.0186 |
| 0.10 | 0.0378 | 0.0365 | 0.0282 |
| 0.12 | 0.0527 | 0.0513 | 0.0395 |
| 0.14 | 0.0699 | 0.0683 | 0.0524 |
| 0.16 | 0.0898 | 0.0871 | 0.0665 |
| 0.18 | 0.1126 | 0.1076 | 0.0813 |
| 0.20 | 0.1383 | 0.1296 | 0.0964 |
| 0.22 | 0.1665 | 0.1530 | 0.1115 |
| 0.24 | 0.1964 | 0.1776 | 0.1260 |

Its rises and masses are found in the same way.

| Along | Rise (meV) | Mass (mₑ) |
| --- | --- | --- |
| [1 0 2] | 6.80 | 0.90 |
| (−0.90, 0.20, 0.38) | 6.30 | 0.97 |
| (0.06, 0.94, −0.34) | 4.90 | 1.2 |

### Effective masses

The mass that counts for conduction averages over every valley and band that the carriers occupy. With one time τ between collisions, σ = ne²τ/m, so the calculated σ/τ and n give the tensor 1/m without any knowledge of τ.

For holes at 300 K, BoltzTraP2 returned these densities and conductivities, with σ/τ in 10¹⁶ S/(m s):

| Fermi level into the band (eV) | Holes per cm³ | xx | xy | xz | yy | yz | zz |
| --- | --- | --- | --- | --- | --- | --- | --- |
| −0.310 | 1.43×10¹⁶ | 0.0003 | −0.0001 | −0.0001 | 0.0003 | −0.0001 | 0.0005 |
| −0.290 | 3.10×10¹⁶ | 0.0007 | −0.0001 | −0.0002 | 0.0007 | −0.0002 | 0.0010 |
| −0.270 | 6.72×10¹⁶ | 0.0015 | −0.0002 | −0.0004 | 0.0016 | −0.0005 | 0.0022 |
| −0.250 | 1.46×10¹⁷ | 0.0032 | −0.0005 | −0.0009 | 0.0034 | −0.0010 | 0.0048 |
| −0.230 | 3.16×10¹⁷ | 0.0070 | −0.0011 | −0.0019 | 0.0073 | −0.0021 | 0.0105 |
| −0.210 | 6.84×10¹⁷ | 0.0151 | −0.0024 | −0.0041 | 0.0158 | −0.0046 | 0.0228 |
| −0.190 | 1.48×10¹⁸ | 0.0328 | −0.0053 | −0.0088 | 0.0343 | −0.0100 | 0.0494 |
| −0.170 | 3.21×10¹⁸ | 0.0711 | −0.0115 | −0.0191 | 0.0743 | −0.0218 | 0.1069 |
| −0.150 | 6.96×10¹⁸ | 0.1539 | −0.0248 | −0.0412 | 0.1608 | −0.0472 | 0.2316 |
| −0.130 | 1.51×10¹⁹ | 0.3327 | −0.0535 | −0.0891 | 0.3477 | −0.1021 | 0.5008 |
| −0.110 | 3.26×10¹⁹ | 0.7174 | −0.1146 | −0.1914 | 0.7492 | −0.2208 | 1.0802 |
| −0.090 | 7.01×10¹⁹ | 1.5371 | −0.2420 | −0.4074 | 1.6033 | −0.4757 | 2.3167 |

Between those rows, the 1.0×10¹⁷ holes per cm³ of a net doping of 10¹⁷ have this σ/τ, in the same unit:

```
    0.002212    -0.000358    -0.000594
   -0.000358     0.002313    -0.000677
   -0.000594    -0.000677     0.003328
```

Dividing by ne²/mₑ = 0.2818, also in that unit, gives 1/m in 1/mₑ:

```
    0.00785    -0.00127    -0.00211
   -0.00127     0.00821    -0.00240
   -0.00211    -0.00240     0.01181
```

Its principal masses are over 30 along (−0.26, −0.35, 0.90), over 30 along [2 −1 0] and over 30 along [1 1 1]. The conductivity mass of grains side by side is their harmonic mean, 108 mₑ, which says only that the band is flat and its carriers are localised. The Fermi level lies 0.260 eV from the edge, inside the gap, where one parabolic band of free electrons would hold 1.09×10¹⁵ per cm³. The density-of-states mass is therefore (1.00×10¹⁷/1.09×10¹⁵)^(2/3) = 20.4 mₑ.

With four different tenths of the k-points left out of the fit, though never the two at the edges, the conductivity mass is 108.6, 107.5, 108.8 and 107.9. Its largest change, 1.1 mₑ, is taken as the error from the sampling.

For electrons at 300 K, BoltzTraP2 returned these densities and conductivities, with σ/τ in 10¹⁶ S/(m s):

| Fermi level into the band (eV) | Electrons per cm³ | xx | xy | xz | yy | yz | zz |
| --- | --- | --- | --- | --- | --- | --- | --- |
| −0.200 | 1.39×10¹⁶ | 0.0333 | −0.0003 | 0.0009 | 0.0253 | 0.0033 | 0.0333 |
| −0.180 | 3.01×10¹⁶ | 0.0722 | −0.0007 | 0.0018 | 0.0549 | 0.0071 | 0.0722 |
| −0.160 | 6.52×10¹⁶ | 0.1563 | −0.0014 | 0.0040 | 0.1189 | 0.0154 | 0.1564 |
| −0.140 | 1.41×10¹⁷ | 0.3386 | −0.0031 | 0.0087 | 0.2575 | 0.0334 | 0.3387 |
| −0.120 | 3.06×10¹⁷ | 0.7327 | −0.0067 | 0.0187 | 0.5570 | 0.0722 | 0.7329 |
| −0.100 | 6.60×10¹⁷ | 1.5820 | −0.0144 | 0.0405 | 1.2025 | 0.1561 | 1.5826 |
| −0.080 | 1.42×10¹⁸ | 3.4009 | −0.0310 | 0.0872 | 2.5841 | 0.3357 | 3.4019 |
| −0.060 | 3.03×10¹⁸ | 7.2439 | −0.0661 | 0.1862 | 5.4997 | 0.7163 | 7.2456 |
| −0.040 | 6.35×10¹⁸ | 15.1482 | −0.1385 | 0.3920 | 11.4816 | 1.5032 | 15.1500 |
| −0.020 | 1.29×10¹⁹ | 30.6187 | −0.2808 | 0.8024 | 23.1297 | 3.0609 | 30.6183 |
| 0.000 | 2.49×10¹⁹ | 58.5678 | −0.5392 | 1.5704 | 43.9661 | 5.9413 | 58.5732 |
| +0.020 | 4.48×10¹⁹ | 103.9510 | −0.9578 | 2.8919 | 77.1983 | 10.8350 | 104.0660 |
| +0.040 | 7.45×10¹⁹ | 169.7260 | −1.5484 | 4.9772 | 123.9250 | 18.5131 | 170.4150 |

Between those rows, the 1.0×10¹⁷ electrons per cm³ of a net doping of 10¹⁷ have this σ/τ, in the same unit:

```
    0.2397    -0.0022     0.0061
   -0.0022     0.1823     0.0236
    0.0061     0.0236     0.2398
```

Dividing by ne²/mₑ = 0.2818, also in that unit, gives 1/m in 1/mₑ:

```
    0.851    -0.008     0.022
   -0.008     0.647     0.084
    0.022     0.084     0.851
```

Its principal masses are 1.1 along [1 0 2], 1.2 along (0.90, −0.20, −0.38) and 1.6 along (0.06, 0.94, −0.34). The conductivity mass of grains side by side is their harmonic mean, 1.28 mₑ. The Fermi level lies 0.149 eV from the edge, inside the gap, where one parabolic band of free electrons would hold 7.89×10¹⁶ per cm³. The density-of-states mass is therefore (1.00×10¹⁷/7.89×10¹⁶)^(2/3) = 1.17 mₑ.

With four different tenths of the k-points left out of the fit, though never the two at the edges, the conductivity mass is 1.276, 1.276, 1.282 and 1.277. Its largest change, 0.0048 mₑ, is taken as the error from the sampling. BoltzTraP2's four fits and sums, for both carriers, took 23 s on 4 CPUs (AMD EPYC).

Hotter carriers reach further from the edge, where a band is no longer a parabola and other valleys begin:

| Carriers | T (K) | Lightest | Middle | Heaviest | Conductivity mass | Density-of-states mass |
| --- | --- | --- | --- | --- | --- | --- |
| holes | 300 | over 30 | over 30 | over 30 | over 30 | 20.4 |
| holes | 600 | over 30 | over 30 | over 30 | over 30 | 16.4 |
| holes | 900 | over 30 | over 30 | over 30 | over 30 | 14.8 |
| electrons | 300 | 1.12 | 1.19 | 1.62 | 1.28 | 1.17 |
| electrons | 600 | 1.30 | 1.39 | 2.33 | 1.56 | 1.30 |
| electrons | 900 | 1.59 | 1.72 | 3.48 | 2.00 | 1.41 |

### The undoped crystal

A band holds carriers as N = 2(m kT/2πħ²)^(3/2) levels at its edge would, with m the density-of-states mass above. Heat then excites nᵢ = √(N_c N_v) exp(−E_g/2kT) of each kind. The gap is 2.784 + 3.803 = 6.587 eV, with the correction from the dielectric-dependent hybrid of r²SCAN, and is kept at its value for atoms at rest. Hybrids differ in how much exact exchange they mix in, and so in the gap. In the calculation of this polymorph's optics, HSE06 widens it by 4.207 − 2.773 = 1.434 eV. That would multiply nᵢ at 300 K by exp((3.803 − 1.434) eV/2kT), which is about 7.9×10¹⁹, and shows how uncertain nᵢ is.

| T (K) | N_c (per cm³) | N_v (per cm³) | E_g/2kT | nᵢ (per cm³) | Fermi level above the valence top (eV) |
| --- | --- | --- | --- | --- | --- |
| 300 | 3.18×10¹⁹ | 2.31×10²¹ | 127.40 | 1.26×10⁻³⁵ | 3.349 |
| 600 | 1.05×10²⁰ | 4.71×10²¹ | 63.70 | 1.52×10⁻⁷ | 3.392 |
| 900 | 2.18×10²⁰ | 7.42×10²¹ | 42.47 | 457 | 3.430 |

### The Hall effect

With one kind of carrier alone, a Hall measurement gives n/r in place of the carriers' density n. With one time between collisions, the factor r is 1 for a single parabolic band, and departs from it where bands are warped or where light and heavy carriers conduct together. The sums were taken on a mesh of 75×55×55. For each carrier, S is the sum of v²(−∂f/∂E) along an axis, in 1/mₑ, and A is that of the slopes times the band's curvature in the plane of two axes, in 1/mₑ². For a field along axis 3, r₃ = A₁₂/(S₁S₂), and likewise for the others. None is given where the carriers would have to move along an axis with a mass over 3, since they would hop. A time that changes with energy would raise r. The fit and these sums took 41 s on 16 CPUs (AMD EPYC).

For electrons, axes 1, 2 and 3 lie along [1 0 2], (−0.90, 0.20, 0.38) and (0.06, 0.94, −0.34).

| T (K) | Per cm³ | S₁ | S₂ | S₃ | A₂₃ | A₁₃ | A₁₂ | r₁ | r₂ | r₃ |
| --- | --- | --- | --- | --- | --- | --- | --- | --- | --- | --- |
| 300 | 10¹⁷ | 0.8895 | 0.8431 | 0.6158 | 0.5275 | 0.5552 | 0.7549 | 1.02 | 1.01 | 1.01 |
| 300 | 10¹⁹ | 0.8829 | 0.8363 | 0.6077 | 0.5165 | 0.5438 | 0.7431 | 1.02 | 1.01 | 1.01 |
| 300 | 10²⁰ | 0.8434 | 0.7884 | 0.5406 | 0.4356 | 0.4641 | 0.6687 | 1.02 | 1.02 | 1.01 |
| 600 | 10¹⁷ | 0.7711 | 0.7168 | 0.4296 | 0.3414 | 0.3670 | 0.5803 | 1.11 | 1.11 | 1.05 |
| 600 | 10¹⁹ | 0.7678 | 0.7132 | 0.4243 | 0.3362 | 0.3617 | 0.5754 | 1.11 | 1.11 | 1.05 |
| 600 | 10²⁰ | 0.7391 | 0.6830 | 0.3791 | 0.2928 | 0.3178 | 0.5350 | 1.13 | 1.13 | 1.06 |
| 900 | 10¹⁷ | 0.6262 | 0.5840 | 0.2880 | 0.2195 | 0.2382 | 0.4303 | 1.31 | 1.32 | 1.18 |
| 900 | 10¹⁹ | 0.6235 | 0.5814 | 0.2849 | 0.2168 | 0.2353 | 0.4272 | 1.31 | 1.32 | 1.18 |
| 900 | 10²⁰ | 0.5987 | 0.5585 | 0.2584 | 0.1936 | 0.2110 | 0.4003 | 1.34 | 1.36 | 1.20 |

### Limits

A mass's error bar is its largest change when a tenth of the k-points is left out of the fit. That covers the sampling alone, and not the functional or the model. No Boltzmann mobility is given for holes. The holes' conductivity mass is over 3 electron masses, so they would go only about an atomic spacing between collisions, and band transport doesn't describe them. No Boltzmann mobility is given for electrons. It would need the static permittivity and the elastic constants of this cell from DFT. Whether the crystal can be doped is a question for its defects.
